# Simulated properties of Cs6KTlZn6Au4Cl24, polymorph F1 (part 2 of 3)

The nominal charges in Cs6KTlZn6Au4Cl24 are Cs +1, K +1, Tl +1, Zn +2, Au +1 and Cl -1. A structure search gave the polymorphs and their orderings their names. “The learned potential” is the interatomic potential of that search. PET-MAD and PET-OMat are open learned potentials, and are named wherever they're used. Our DFT code, like VASP, is a plane-wave DFT code. These logs supplement a report on the compound, whose other calculations supply the inputs that aren't derived here.

F1-1, one ordering of polymorph F1, as relaxed in r²SCAN+rVV10 with no U, in fractional coordinates:
P1; a 9.503, b 9.749, c 14.055, α 81.7, β 77.1, γ 89.6
Cs 0.729 0.016 0.684
Cs 0.783 0.249 0.004
Cs 0.054 0.856 0.946
Cs 0.199 0.986 0.288
Cs 0.965 0.479 0.596
Cs 0.440 0.418 0.365
K 0.416 0.540 0.749
Tl 0.091 0.391 0.139
Zn 0.500 0.850 0.022
Zn 0.842 0.246 0.392
Zn 0.202 0.156 0.681
Zn 0.633 0.895 0.423
Zn 0.367 0.183 0.888
Zn 0.254 0.814 0.580
Au 0.774 0.612 0.893
Au 0.734 0.886 0.174
Au 0.427 0.492 0.042
Au 0.908 0.683 0.282
Cl 0.721 0.657 0.741
Cl 0.239 0.706 0.453
Cl 0.139 0.704 0.727
Cl 0.979 0.167 0.774
Cl 0.834 0.576 0.043
Cl 0.519 0.767 0.179
Cl 0.396 0.696 0.944
Cl 0.705 0.941 0.930
Cl 0.190 0.334 0.910
Cl 0.582 0.286 0.827
Cl 0.442 0.294 0.145
Cl 0.331 0.022 0.031
Cl 0.078 0.310 0.372
Cl 0.693 0.308 0.525
Cl 0.778 0.331 0.253
Cl 0.131 0.685 0.179
Cl 0.514 0.048 0.345
Cl 0.939 0.022 0.151
Cl 0.848 0.998 0.431
Cl 0.694 0.671 0.400
Cl 0.497 0.830 0.585
Cl 0.344 0.032 0.776
Cl 0.173 0.036 0.555
Cl 0.304 0.362 0.615
Cs has 7 to 10 Cl at 3.35–3.94 Å; K has 7 Cl at 3.09–3.36 Å; Tl has 6 Cl at 3.04–3.48 Å; Zn has 4 Cl at 2.18–2.40 Å; Au has 2 Cl at 2.27–2.34 Å.
By those neighbours, the Cs polyhedra share corners, edges and faces with one another and form a three-dimensional network; no two K share an anion; no two Tl share an anion; the Zn polyhedra share corners with one another and form isolated groups; no two Au share an anion. All the bonds between cations and anions together form a three-dimensional network.

A calculation below may use another cell or other axes, or relax the structure again.

## Optical properties of Cs6KTlZn6Au4Cl24 in polymorph F1

Values are for ordering F1-1 (P1) alone. It stands for 100% of this polymorph's weight at 300 K, which includes any orderings that have no DFT of their own.

#### Set-up

The cell has 42 atoms, and these vectors in Å, which fix the axes x, y and z and all fractional coordinates: a₁ = (9.5031, 0.0002, 0.0186); a₂ = (0.0705, 9.7488, 0.0501); a₃ = (3.1053, 1.9381, 13.5701). The ground state is that of r²SCAN+rVV10 in VASP, at 600 eV on a 3×3×2 mesh, with 394 valence electrons.

```
       N       E                     dE             d eps       ncg     rms          rms(c)
DAV:   1    -0.668412291321E+03   -0.66841E+03   -0.87870E+00  7095   0.130E+01    0.792E+00
DAV:   2    -0.668378265065E+03    0.34026E-01   -0.68641E-01  8535   0.105E+01    0.536E+00
DAV:   3    -0.668369914675E+03    0.83504E-02   -0.20121E-01  8550   0.557E+00    0.141E+00
DAV:   4    -0.668372482008E+03   -0.25673E-02   -0.80563E-02  8625   0.246E+00    0.637E-01
DAV:   5    -0.668369716033E+03    0.27660E-02   -0.14463E-02  8595   0.108E+00    0.354E-01
DAV:   6    -0.668370046792E+03   -0.33076E-03   -0.63814E-03  8235   0.528E-01    0.147E-01
DAV:   7    -0.668370108685E+03   -0.61893E-04   -0.66353E-04  8850   0.301E-01    0.723E-02
DAV:   8    -0.668370127833E+03   -0.19148E-04   -0.14136E-04  7335   0.103E-01    0.458E-02
DAV:   9    -0.668370096431E+03    0.31401E-04   -0.50285E-05  5205   0.927E-02    0.171E-02
DAV:  10    -0.668370102904E+03   -0.64724E-05   -0.98412E-05  5220   0.377E-02
   1 F= -.66837010E+03 E0= -.66837010E+03  d E =-.169318E-17
```

Its density was then held while many empty bands were found on other meshes. ε₂ is the sum of the squared dipoles of all the vertical transitions at each energy, integrated by tetrahedra, and ε₁ follows from it by the Kramers–Kronig relation. This treats electrons and holes as independent, so it has no excitons, no local fields and no transitions that need a phonon. These are the optical run's main settings.

```
ENCUT = 600
NBANDS = 543
ISMEAR = -5
SIGMA = 0.03
METAGGA = R2SCAN
LUSE_VDW = True
BPARAM = 11.95
CPARAM = 0.0093
ICHARG = 11
LOPTICS = True
OMEGAMAX = 120
NEDOS = 12001
CSHIFT = 1e-06
```

#### Convergence

On the 2×2×2 mesh VASP's real part begins with the static tensor:

```
  frequency dependent      REAL DIELECTRIC FUNCTION (independent particle, no local field effects) density-density
     E(ev)        X           Y           Z          XY          YZ          ZX
    0.000000    3.258002    3.174622    3.235592    0.006104   -0.063364   -0.017199
```

On the 3×2×2 mesh VASP's real part begins with the static tensor:

```
  frequency dependent      REAL DIELECTRIC FUNCTION (independent particle, no local field effects) density-density
     E(ev)        X           Y           Z          XY          YZ          ZX
    0.000000    3.265379    3.180443    3.241059    0.005443   -0.063279   -0.017311
```

| Mesh | Distinct points | Bands | Complete to (eV) | Least direct gap (eV) | ε₁(0) along x | Along y | Along z | Mean |
| --- | --- | --- | --- | --- | --- | --- | --- | --- |
| 2×2×2 | 8 | 600 | 24.81 | 3.547 | 3.258 | 3.175 | 3.236 | 3.223 |
| 3×2×2 | 8 | 600 | 24.84 | 3.547 | 3.265 | 3.180 | 3.241 | 3.229 |

A run is complete up to its top band's lowest level, measured from the valence top. VASP rounds the number of bands up to suit its processors, so two meshes can have unlike numbers. The finer mesh is the one used from here on. As a check, the static limit was also summed directly from the dipoles at the mesh's points, as ε = 1 + (8π e²/V) Σ w r²/ΔE, where r² is the squared dipole as a mean over x, y and z, with e² = 14.400 eV Å, V = 1255.71 Å³ and w each point's weight with its spins. That gives 3.222, against 3.229 from VASP. Up to 22 eV, where both runs are complete, this sum is 3.169 on the coarser mesh and 3.169 on the finer. The table shows how this sum and the oscillator strengths build up with the transitions' energy.

| Up to (eV) | ε₁(0) so far | Electrons' worth of strength |
| --- | --- | --- |
| 4 | 1.011 | 0.14 |
| 5 | 1.075 | 1.41 |
| 6 | 1.279 | 7.10 |
| 7 | 1.547 | 17.57 |
| 8 | 1.786 | 29.71 |
| 9 | 2.005 | 44.17 |
| 10 | 2.218 | 61.67 |
| 11 | 2.403 | 80.15 |
| 12 | 2.548 | 97.60 |
| 14 | 2.782 | 133.54 |
| 16 | 2.979 | 173.73 |
| 18 | 3.076 | 199.02 |
| 20 | 3.132 | 217.24 |
| 22 | 3.169 | 231.94 |
| 24 | 3.193 | 243.52 |
| 26 | 3.207 | 251.52 |
| 28 | 3.214 | 255.84 |
| 30 | 3.217 | 258.36 |
| all | 3.222 | 265.74 |

A complete set of bands would give about the cell's 394 electrons, so 128 are missing, all in transitions above 24.84 eV. One electron's strength at the energy ΔE adds (4π e² ħ²/mV)/ΔE² = 1.10 eV²/ΔE² to the static permittivity. So the permittivity here is too low, by at most 128 × 1.10/24.84² = 0.23, and by less as far as those transitions lie higher.

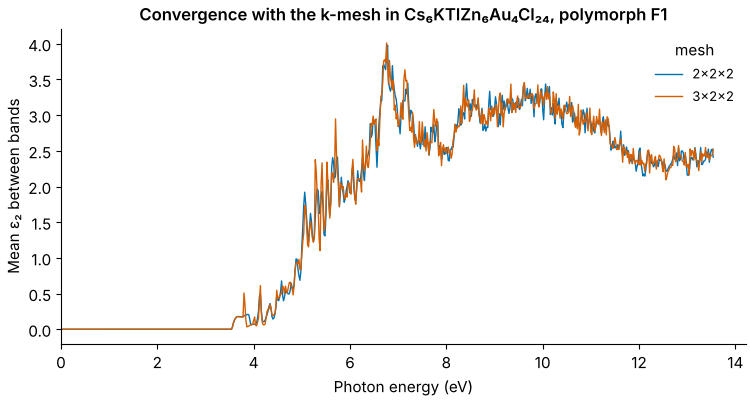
The mean ε₂ of transitions between bands on each k-mesh, as calculated, with no shift and no further smoothing.

#### The gap

The band edges were sought on the finer mesh and in a further run at the held density, at Γ and at the band edges' own points. These are VASP's levels in eV round the gap, where the edges and the least direct gap lie.

```
 k-point     1 :       0.0000    0.5000    0.0000
  band No.  band energies     occupation
    196       0.4612      2.00000
    197       0.7086      2.00000
    198       4.2557      0.00000
    199       4.8941      0.00000
 k-point     3 :       0.0000    0.0000    0.0000
  band No.  band energies     occupation
    196       0.4731      2.00000
    197       0.6799      2.00000
    198       4.2413      0.00000
    199       4.7990      0.00000
```

So r²SCAN+rVV10 has the valence top at (0, 0.5, 0) and the conduction bottom at Γ, and its gap is 4.2413 − 0.7086 = 3.533 eV. The least direct gap is 3.547 eV, at (0, 0.5, 0).

A semilocal functional tends to make gaps too narrow, so the levels were calculated again in the hybrid HSE06. A gap needs fewer k-points than a spectrum does. It was run at 500 eV on a 2×2×1 mesh, with the band edges' own points added at no weight where the mesh lacks them. r²SCAN was run first with the same settings and no rVV10, to give the starting orbitals and a gap to compare with.

```
 k-point     3 :       0.0000    0.5000    0.0000
  band No.  band energies     occupation
    196       0.4761      2.00000
    197       0.7261      2.00000
    198       4.3040      0.00000
    199       4.9349      0.00000
 k-point     1 :       0.0000    0.0000    0.0000
  band No.  band energies     occupation
    196       0.4876      2.00000
    197       0.6984      2.00000
    198       4.2964      0.00000
    199       4.8441      0.00000
```

Its gap is 4.2964 − 0.7261 = 3.570 eV, and its least direct gap among these few points 3.578 eV. The hybrid then took these settings and cycles.

```
ENCUT = 500
NBANDS = 220
GGA = PE
LHFCALC = True
HFSCREEN = 0.20787
PRECFOCK = Fast
```

```
       N       E                     dE             d eps       ncg     rms          rms(c)
DAV:   1    -0.154855569538E+03   -0.15486E+03   -0.54556E+00  3780   0.387E+01    0.295E+01
DAV:   2    -0.154988675151E+03   -0.13311E+00   -0.11873E+00  3610   0.444E+00    0.263E+01
DAV:   3    -0.154985442008E+03    0.32331E-02   -0.91442E-02  4260   0.256E+00    0.210E+01
DAV:   4    -0.154982399250E+03    0.30428E-02   -0.15555E-02  2760   0.126E+00    0.159E+01
DAV:   5    -0.154981851532E+03    0.54772E-03   -0.76626E-03  2300   0.504E-01    0.122E+01
DAV:   6    -0.154981989943E+03   -0.13841E-03   -0.30501E-03  1970   0.236E-01    0.924E+00
DAV:   7    -0.154982119517E+03   -0.12957E-03   -0.74557E-04  1540   0.196E-01
   1 F= -.15498212E+03 E0= -.15498212E+03  d E =-.270549-104
```

These are its levels at every point that was run.

```
 k-point     1 :       0.0000    0.0000    0.0000
  band No.  band energies     occupation
    196       0.0023      2.00000
    197       0.1960      2.00000
    198       4.6485      0.00000
    199       5.2295      0.00000
 k-point     2 :       0.5000    0.0000    0.0000
  band No.  band energies     occupation
    196      -0.0532      2.00000
    197       0.1648      2.00000
    198       4.9615      0.00000
    199       5.2470      0.00000
 k-point     3 :       0.0000    0.5000    0.0000
  band No.  band energies     occupation
    196       0.0027      2.00000
    197       0.2272      2.00000
    198       4.6621      0.00000
    199       5.3513      0.00000
 k-point     4 :       0.5000    0.5000    0.0000
  band No.  band energies     occupation
    196      -0.0473      2.00000
    197       0.1826      2.00000
    198       4.9942      0.00000
    199       5.2600      0.00000
 k-point     5 :       0.0000    0.3333    0.5000
  band No.  band energies     occupation
    196       0.0076      2.00000
    197       0.2201      2.00000
    198       4.7098      0.00000
    199       5.2404      0.00000
```

The valence top lies at (0, 0.5, 0) and the conduction bottom at Γ, so the gap is 4.6485 − 0.2272 = 4.421 eV. Among these points the least direct gap is 4.435 eV, at (0, 0.5, 0). At the same settings the hybrid thus changes the gap by +0.851 eV. Those settings, with no rVV10, a lower cutoff and fewer points, take the gap from r²SCAN+rVV10's 3.533 to 3.570 eV, which no error bar here covers. Against the gap of the spectrum's own bands, HSE06's lies 4.4213 − 3.5327 = 0.8886 eV higher. Moving all their empty levels up by that puts their least direct gap at 3.547 + 0.889 = 4.44 eV.

For an error bar both were run again on a 1×1×1 mesh. First r²SCAN, then HSE06:

```
 k-point     2 :       0.0000    0.3333    0.5000
  band No.  band energies     occupation
    196       0.4895      2.00000
    197       0.7194      2.00000
    198       4.3420      0.00000
    199       4.8633      0.00000
 k-point     1 :       0.0000    0.0000    0.0000
  band No.  band energies     occupation
    196       0.4846      2.00000
    197       0.6985      2.00000
    198       4.2959      0.00000
    199       4.8444      0.00000
```

```
 k-point     2 :       0.0000    0.3333    0.5000
  band No.  band energies     occupation
    196      -0.0045      2.00000
    197       0.2148      2.00000
    198       4.7126      0.00000
    199       5.2423      0.00000
 k-point     1 :       0.0000    0.0000    0.0000
  band No.  band energies     occupation
    196      -0.0114      2.00000
    197       0.1879      2.00000
    198       4.6573      0.00000
    199       5.2360      0.00000
```

Here the gaps are 4.2959 − 0.7194 = 3.576 eV and 4.6573 − 0.2148 = 4.442 eV, so the hybrid's change is +0.866 eV. HSE06's gaps on the two meshes differ by |4.4213 − 4.4425| = 0.0212 eV.

Heavy atoms' orbitals make up part of the band edges, so r²SCAN was also run with spinors and spin–orbit coupling, self-consistently on a 2×2×1 mesh with the band edges' own points added. Without the coupling it gave edges that are already printed above. These are the edges with it, where each level holds one electron.

```
 k-point     5 :       0.0000    0.3333    0.5000
  band No.  band energies     occupation
    391       0.6921      1.00000
    392       0.6990      1.00000
    393       0.8545      1.00000
    394       0.8665      1.00000
    395       4.3066      0.00000
    396       4.3202      0.00000
    397       4.7846      0.00000
    398       4.7982      0.00000
 k-point     3 :       0.0000    0.5000    0.0000
  band No.  band energies     occupation
    391       0.6875      1.00000
    392       0.6875      1.00000
    393       0.8651      1.00000
    394       0.8651      1.00000
    395       4.2732      0.00000
    396       4.2732      0.00000
    397       4.8467      0.00000
    398       4.8467      0.00000
```

The gap goes from 4.2964 − 0.7261 = 3.570 eV to 4.2732 − 0.8665 = 3.407 eV, a change of -0.164 eV. Added to HSE06's gap, that gives 4.26 eV. The spectrum below leaves the coupling out.

#### Which transitions are allowed

A transition's oscillator strength along an axis is f = ΔE |r|² / (ħ²/2m), with r the dipole between its two states, read from VASP's file WAVEDER. It is added up over degenerate levels, for one spin. ħ²/2m is 3.810 eV Å². Here and below, physical constants are CODATA's. V1 is the highest filled band and C1 the lowest empty one. Here a transition counts as allowed if f reaches 0.05 along some axis, as forbidden if it stays under 0.001, and as weak in between. These are the lowest at the points of the further run, among those from at most the 11 highest filled bands to at most the 7 lowest empty ones, with r²SCAN+rVV10's own energies.

At (0, 0.5, 0):

| ΔE (eV) | From | To | r² along x, y, z (Å²) | f along x | f along y | f along z | Kind |
| --- | --- | --- | --- | --- | --- | --- | --- |
| 3.547 | V1 (Au d 66% and Cl p 21%) | C1 (Au d 29%, Cl p 24%, Au s 19% and Cl s 11%) | 0.0684, 0.1631, 0.0617 | 0.0637 | 0.1518 | 0.0574 | allowed |
| 3.795 | V2 (Au d 55%, Cl p 26% and Tl s 10%) | C1 (Au d 29%, Cl p 24%, Au s 19% and Cl s 11%) | 0.0208, 0.0108, 0.0000 | 0.0207 | 0.0107 | 0.0000 | weak |
| 3.857 | V3 (Au d 62% and Cl p 34%) | C1 (Au d 29%, Cl p 24%, Au s 19% and Cl s 11%) | 0.0048, 0.0006, 0.0076 | 0.0048 | 0.0006 | 0.0076 | weak |
| 3.881 | V4 (Au d 62% and Cl p 28%) | C1 (Au d 29%, Cl p 24%, Au s 19% and Cl s 11%) | 0.0026, 0.0054, 0.0049 | 0.0026 | 0.0055 | 0.0050 | weak |
| 4.071 | V5 (Au d 45% and Cl p 38%) | C1 (Au d 29%, Cl p 24%, Au s 19% and Cl s 11%) | 0.0218, 0.0328, 0.0004 | 0.0233 | 0.0351 | 0.0004 | weak |
| 4.120 | V6 (Au d 55% and Cl p 40%) | C1 (Au d 29%, Cl p 24%, Au s 19% and Cl s 11%) | 0.0064, 0.0012, 0.0023 | 0.0069 | 0.0013 | 0.0025 | weak |
| 4.186 | V1 (Au d 66% and Cl p 21%) | C2 (Cl p 29%, Au d 26% and Au s 22%) | 0.0016, 0.0002, 0.0059 | 0.0017 | 0.0003 | 0.0065 | weak |
| 4.228 | V7 (Au d 61% and Cl p 34%) | C1 (Au d 29%, Cl p 24%, Au s 19% and Cl s 11%) | 0.0028, 0.0011, 0.0001 | 0.0031 | 0.0013 | 0.0001 | weak |
| 4.274 | V8 (Au d 56% and Cl p 39%) | C1 (Au d 29%, Cl p 24%, Au s 19% and Cl s 11%) | 0.0026, 0.0311, 0.0173 | 0.0029 | 0.0349 | 0.0194 | weak |
| 4.318 | V9 (Au d 60% and Cl p 33%) | C1 (Au d 29%, Cl p 24%, Au s 19% and Cl s 11%) | 0.0013, 0.0557, 0.0001 | 0.0015 | 0.0631 | 0.0001 | allowed |
| 4.328 | V10 (Au d 59% and Cl p 36%) | C1 (Au d 29%, Cl p 24%, Au s 19% and Cl s 11%) | 0.0049, 0.0012, 0.0001 | 0.0056 | 0.0013 | 0.0001 | weak |
| 4.339 | V1 (Au d 66% and Cl p 21%) | C3 (Cl p 22%, Tl p 20%, Au d 18% and Au s 15%) | 0.0196, 0.0351, 0.0023 | 0.0223 | 0.0400 | 0.0027 | weak |

At (0, 0.333, 0.5):

| ΔE (eV) | From | To | r² along x, y, z (Å²) | f along x | f along y | f along z | Kind |
| --- | --- | --- | --- | --- | --- | --- | --- |
| 3.594 | V1 (Au d 66%, Cl p 21% and Au s 10%) | C1 (Au d 30%, Cl p 25%, Au s 20% and Cl s 11%) | 0.0730, 0.1254, 0.0536 | 0.0689 | 0.1183 | 0.0505 | allowed |
| 3.819 | V2 (Au d 55%, Cl p 28% and Tl s 10%) | C1 (Au d 30%, Cl p 25%, Au s 20% and Cl s 11%) | 0.0174, 0.0161, 0.0021 | 0.0174 | 0.0161 | 0.0021 | weak |
| 3.905 | V3 (Au d 62% and Cl p 35%) | C1 (Au d 30%, Cl p 25%, Au s 20% and Cl s 11%) | 0.0076, 0.0033, 0.0062 | 0.0077 | 0.0034 | 0.0064 | weak |
| 3.933 | V4 (Au d 62% and Cl p 25%) | C1 (Au d 30%, Cl p 25%, Au s 20% and Cl s 11%) | 0.0025, 0.0079, 0.0046 | 0.0026 | 0.0081 | 0.0047 | weak |
| 4.107 | V5 (Au d 44% and Cl p 40%) | C1 (Au d 30%, Cl p 25%, Au s 20% and Cl s 11%) | 0.0176, 0.0265, 0.0011 | 0.0190 | 0.0285 | 0.0012 | weak |
| 4.111 | V1 (Au d 66%, Cl p 21% and Au s 10%) | C2 (Cl p 26%, Au d 24%, Au s 19% and Cl s 10%) | 0.0031, 0.0179, 0.0145 | 0.0033 | 0.0193 | 0.0156 | weak |
| 4.165 | V6 (Au d 55% and Cl p 39%) | C1 (Au d 30%, Cl p 25%, Au s 20% and Cl s 11%) | 0.0123, 0.0024, 0.0012 | 0.0135 | 0.0026 | 0.0013 | weak |
| 4.270 | V7 (Au d 61% and Cl p 35%) | C1 (Au d 30%, Cl p 25%, Au s 20% and Cl s 11%) | 0.0033, 0.0010, 0.0013 | 0.0037 | 0.0011 | 0.0014 | weak |
| 4.333 | V8 (Au d 57% and Cl p 37%) | C1 (Au d 30%, Cl p 25%, Au s 20% and Cl s 11%) | 0.0014, 0.0168, 0.0066 | 0.0016 | 0.0191 | 0.0075 | weak |
| 4.335 | V2 (Au d 55%, Cl p 28% and Tl s 10%) | C2 (Cl p 26%, Au d 24%, Au s 19% and Cl s 10%) | 0.0121, 0.0011, 0.0028 | 0.0138 | 0.0012 | 0.0031 | weak |
| 4.336 | V1 (Au d 66%, Cl p 21% and Au s 10%) | C3 (Cl p 23%, Au d 18%, Tl p 18% and Au s 17%) | 0.0269, 0.0095, 0.0041 | 0.0306 | 0.0108 | 0.0046 | weak |
| 4.366 | V9 (Au d 61% and Cl p 34%) | C1 (Au d 30%, Cl p 25%, Au s 20% and Cl s 11%) | 0.0021, 0.0210, 0.0008 | 0.0024 | 0.0240 | 0.0009 | weak |

At Γ:

| ΔE (eV) | From | To | r² along x, y, z (Å²) | f along x | f along y | f along z | Kind |
| --- | --- | --- | --- | --- | --- | --- | --- |
| 3.561 | V1 (Au d 70%, Cl p 17% and Au s 11%) | C1 (Au d 29%, Cl p 22%, Au s 16%, Cl s 15% and Zn s 10%) | 0.0480, 0.0197, 0.0393 | 0.0449 | 0.0184 | 0.0367 | weak |
| 3.768 | V2 (Au d 53%, Cl p 31% and Tl s 11%) | C1 (Au d 29%, Cl p 22%, Au s 16%, Cl s 15% and Zn s 10%) | 0.0013, 0.0237, 0.0062 | 0.0013 | 0.0234 | 0.0061 | weak |
| 3.850 | V3 (Au d 62% and Cl p 35%) | C1 (Au d 29%, Cl p 22%, Au s 16%, Cl s 15% and Zn s 10%) | 0.0038, 0.0007, 0.0008 | 0.0038 | 0.0007 | 0.0008 | weak |
| 3.903 | V4 (Au d 62% and Cl p 24%) | C1 (Au d 29%, Cl p 22%, Au s 16%, Cl s 15% and Zn s 10%) | 0.0148, 0.0054, 0.0042 | 0.0152 | 0.0055 | 0.0043 | weak |
| 4.059 | V5 (Au d 42% and Cl p 40%) | C1 (Au d 29%, Cl p 22%, Au s 16%, Cl s 15% and Zn s 10%) | 0.0014, 0.0064, 0.0011 | 0.0015 | 0.0068 | 0.0011 | weak |
| 4.117 | V6 (Au d 59% and Cl p 37%) | C1 (Au d 29%, Cl p 22%, Au s 16%, Cl s 15% and Zn s 10%) | 0.0015, 0.0052, 0.0030 | 0.0016 | 0.0056 | 0.0032 | weak |
| 4.119 | V1 (Au d 70%, Cl p 17% and Au s 11%) | C2 (Cl p 26%, Au d 24% and Au s 22%) | 0.0254, 0.0798, 0.0216 | 0.0275 | 0.0863 | 0.0233 | allowed |
| 4.218 | V7 (Au d 64% and Cl p 33%) | C1 (Au d 29%, Cl p 22%, Au s 16%, Cl s 15% and Zn s 10%) | 0.0012, 0.0083, 0.0000 | 0.0013 | 0.0092 | 0.0001 | weak |
| 4.295 | V8 (Au d 59% and Cl p 35%) | C1 (Au d 29%, Cl p 22%, Au s 16%, Cl s 15% and Zn s 10%) | 0.0032, 0.0031, 0.0018 | 0.0036 | 0.0035 | 0.0020 | weak |
| 4.317 | V9 (Au d 59% and Cl p 38%) | C1 (Au d 29%, Cl p 22%, Au s 16%, Cl s 15% and Zn s 10%) | 0.0008, 0.0014, 0.0068 | 0.0009 | 0.0016 | 0.0078 | weak |
| 4.326 | V2 (Au d 53%, Cl p 31% and Tl s 11%) | C2 (Cl p 26%, Au d 24% and Au s 22%) | 0.0004, 0.0266, 0.0091 | 0.0004 | 0.0301 | 0.0103 | weak |
| 4.340 | V10 (Au d 57% and Cl p 36%) | C1 (Au d 29%, Cl p 22%, Au s 16%, Cl s 15% and Zn s 10%) | 0.0029, 0.0001, 0.0007 | 0.0033 | 0.0001 | 0.0008 | weak |

The lowest transition, at (0, 0.5, 0), goes from Au d 66% and Cl p 21% to Au d 29%, Cl p 24%, Au s 19% and Cl s 11%. It is allowed, with f = 0.152 along y.

#### The spectrum

These are rows of VASP's imaginary part, every 0.1 eV and then every 0.5, on the 3×2×2 mesh, from just under the gap, before any shift.

```
  frequency dependent IMAGINARY DIELECTRIC FUNCTION (independent particle, no local field effects) density-density
     E(ev)      X         Y         Z        XY        YZ        ZX
    3.300000    0.000000    0.000000    0.000000    0.000000    0.000000    0.000000
    3.400000    0.000000    0.000000    0.000000    0.000000    0.000000    0.000000
    3.500000    0.000000    0.000000    0.000000    0.000000    0.000000    0.000000
    3.600000    0.090074    0.186396    0.097913   -0.117204   -0.126521    0.088207
    3.700000    0.110333    0.267831    0.146297   -0.151493   -0.183576    0.115595
    3.800000    0.211141    1.214276    0.633795   -0.432164   -0.798395    0.316565
    3.900000    0.071921    0.044007    0.020212    0.043837   -0.005578    0.010515
    4.000000    0.217518    0.095339    0.047851    0.118411   -0.010281    0.021283
    4.100000    0.147484    0.215575    0.109451    0.038462   -0.078564    0.040056
    4.200000    0.077011    0.087722    0.014081    0.062691    0.009336   -0.009707
    4.300000    0.422738    0.380491    0.111593    0.170477   -0.024759    0.031499
    4.400000    0.213541    0.244616    0.114704    0.029090    0.007973    0.014300
    4.500000    0.636221    0.401728    0.193482   -0.014004    0.012528   -0.141121
    4.600000    1.105077    0.446428    0.273819    0.063606   -0.076160   -0.314396
    4.700000    0.876444    0.455197    0.197871   -0.128944   -0.120735   -0.037409
    4.800000    0.652209    0.798316    0.393719   -0.081000   -0.151940    0.003348
    4.900000    1.201071    0.824418    0.837738    0.115353   -0.056992   -0.111955
    5.000000    1.318544    0.660787    1.235579    0.080825   -0.141441   -0.332671
    5.100000    1.681086    1.404879    1.296354   -0.043546   -0.138903   -0.566250
    5.200000    1.763272    1.145634    1.174870    0.005561   -0.161785   -0.356540
    5.300000    3.004240    1.736974    1.715763    0.086460   -0.298103    0.070773
    5.400000    3.398976    1.561887    1.626157   -0.259391   -0.226589   -0.056646
    5.500000    1.764082    1.237799    1.593256   -0.020478    0.289625   -0.066312
    5.600000    1.923692    1.468552    1.781498   -0.166209    0.004528   -0.115223
    5.700000    3.040463    2.907839    3.050876   -1.561247   -1.180147    1.128732
    5.800000    1.610586    2.429742    2.436495   -0.042038    0.146862   -0.013967
    5.900000    1.794776    1.877734    1.773631    0.117279    0.020597   -0.042099
    6.000000    1.848464    1.746406    2.250324    0.226296   -0.083094    0.055698
    6.100000    1.740809    1.577074    2.146535    0.092916   -0.091726    0.134057
    6.200000    2.051241    1.902132    2.242546    0.312734   -0.138079   -0.042393
    6.300000    2.107448    1.800780    2.724428   -0.188762    0.071508   -0.179960
    6.400000    2.500386    2.198475    2.477083   -0.161162    0.184011   -0.160944
    6.500000    2.838352    2.619058    3.128972    0.176521   -0.011605    0.069599
    6.600000    2.633645    2.269797    2.528301    0.055856    0.194176    0.007241
    6.700000    3.395802    3.833997    4.043585    0.165014   -0.062314    0.032913
    6.800000    3.144342    3.608035    3.208392    0.088924   -0.262961   -0.008645
    6.900000    3.021557    4.450399    3.361093   -0.070623    0.264852   -0.022333
    7.000000    2.811530    2.728707    2.912262   -0.026545   -0.008544    0.241594
    7.100000    2.977313    2.500404    3.158510    0.106840   -0.222927    0.160249
    7.200000    3.444797    2.981846    3.686686    0.093066   -0.411231   -0.123950
    7.300000    2.566918    3.242975    3.870289   -0.081591   -0.617099    0.085226
    7.400000    2.583123    2.125903    2.788044    0.128060   -0.074393   -0.399881
    7.500000    3.080976    2.532012    3.345100    0.005010    0.003872   -0.492468
    7.600000    2.954652    2.678997    2.915659   -0.011986   -0.067297   -0.347491
    7.700000    2.362806    2.457787    2.738859    0.098475   -0.279700   -0.037486
    7.800000    2.626496    2.957614    3.311753   -0.024745    0.093324   -0.213119
    7.900000    2.112395    2.157544    2.417267    0.123073    0.071481   -0.167947
    8.000000    2.446170    2.163773    2.636885    0.204483   -0.133558   -0.069544
    8.100000    2.370179    2.372706    2.178056    0.273841   -0.329731   -0.128321
    8.200000    2.757565    2.771174    2.764195    0.083174   -0.237294   -0.258191
    8.300000    3.347023    3.305309    3.298413    0.011520   -0.449666   -0.618699
    8.400000    3.081560    3.171788    3.163468    0.111442   -0.413802   -0.354994
    8.500000    2.967294    3.051345    2.793161    0.219581   -0.359438    0.047841
    8.600000    2.926639    3.372385    2.744611    0.175296   -0.178850   -0.008867
    8.700000    3.322600    3.109970    2.813464    0.112634   -0.152221   -0.028262
    8.800000    3.326250    2.759108    2.776376    0.137616   -0.030112    0.090114
    8.900000    3.355927    2.940322    2.854161   -0.148349    0.022123    0.021019
    9.000000    3.187034    2.685795    3.032760   -0.093590   -0.297125    0.294871
    9.100000    3.601334    3.025577    3.168057    0.152482   -0.206054    0.130126
    9.200000    2.942003    2.819722    3.358919    0.083833    0.084788    0.092751
    9.300000    2.953455    3.489270    3.336898    0.161577   -0.448535    0.172650
    9.400000    3.189587    2.966710    3.227906   -0.049177   -0.196457    0.244565
    9.500000    3.289963    2.546025    3.420540    0.095588   -0.203838    0.170040
    9.600000    3.835806    3.119474    3.242729   -0.045942    0.102254    0.202565
    9.700000    3.251742    3.284209    3.311852   -0.260068    0.107098    0.041982
    9.800000    3.571982    2.947787    3.506906   -0.083604   -0.056389   -0.000154
    9.900000    3.678795    3.356518    3.467200   -0.276091   -0.113766    0.402519
   10.000000    3.326490    3.252420    3.289273    0.005932    0.152605    0.222947
   10.100000    3.499050    3.476141    3.315542    0.213682    0.246620   -0.001607
   10.200000    2.999311    2.907358    3.218508    0.046078    0.258472    0.062465
   10.300000    2.956874    2.936662    2.699991   -0.013447    0.192104   -0.150654
   10.400000    3.041224    2.749835    3.157481    0.192178    0.003208    0.270527
   10.500000    2.850178    2.994716    2.971789   -0.012150    0.177811    0.164806
   10.600000    3.200531    3.117046    3.233462   -0.019277   -0.086033    0.064786
   10.700000    3.034180    3.024570    3.237403    0.025045    0.126794    0.064848
   10.800000    3.176624    2.883126    3.476694   -0.129977   -0.022943    0.164225
   10.900000    3.119147    2.907823    3.129885    0.180473    0.242922    0.200687
   11.000000    2.790650    2.588850    2.581976   -0.098582    0.125786    0.209846
   11.100000    2.982262    2.779543    2.786280   -0.220603    0.051000   -0.052908
   11.200000    2.840765    2.703451    2.857496    0.021357    0.102407   -0.005440
   11.300000    3.111402    3.447782    2.673753   -0.058802    0.117915   -0.058285
   11.400000    2.585721    2.723428    2.358889   -0.053945    0.040232    0.111733
   11.500000    2.614183    3.220344    2.437503    0.016939    0.054561    0.016387
   11.600000    2.610465    2.746244    2.800340   -0.032715   -0.024864    0.029213
   11.700000    2.397146    2.703674    2.373974    0.025758   -0.113898   -0.059604
   11.800000    2.335493    2.251707    2.296659   -0.025904   -0.031243    0.017451
   11.900000    2.346765    2.371641    2.382699    0.210048    0.009465    0.009189
   12.000000    2.085445    2.363415    2.178130    0.081698   -0.059840   -0.065553
   12.100000    2.238755    2.588319    2.270361    0.017973    0.081359    0.057081
   12.200000    2.479781    2.810300    2.450368    0.249858    0.135449   -0.075824
   12.300000    2.321032    2.380072    2.374794    0.003915    0.000746   -0.032380
   12.400000    2.229898    2.552345    2.285712   -0.001772    0.029793    0.052130
   12.500000    2.037353    2.315703    2.268621   -0.096920    0.050334   -0.000347
   12.600000    2.147727    2.355344    2.199856    0.026085   -0.000193    0.152817
   12.700000    2.223849    2.383775    2.166341    0.016828   -0.110875    0.000409
   12.800000    2.391819    2.295150    2.270716    0.022984    0.086848   -0.109460
   12.900000    2.308207    2.273374    2.308276    0.026891   -0.106876   -0.128558
   13.000000    2.135339    2.410353    2.095953    0.015214   -0.015264   -0.015105
   13.100000    2.523164    2.875898    2.193553   -0.282210   -0.026909   -0.012967
   13.200000    2.447082    2.433117    2.365085   -0.015913   -0.010624    0.110286
   13.300000    2.217131    2.529504    2.218465    0.016214   -0.010592   -0.084613
   13.400000    2.481231    2.653207    2.091835    0.050305    0.022842   -0.114188
   13.500000    2.539048    2.566351    2.279417    0.046498    0.084786   -0.045161
   14.000000    2.615286    2.514489    2.081191    0.099372   -0.068961    0.014911
   14.500000    2.591213    2.574371    2.671911   -0.217239   -0.050899   -0.049144
   15.000000    2.455896    2.322358    2.590421    0.141483    0.017620    0.062925
   15.500000    2.046132    2.143116    2.288507    0.117272    0.144582    0.118313
   16.000000    1.991422    1.782606    1.678720    0.129933    0.063559    0.046814
   16.500000    1.517251    1.637237    1.499810    0.033000    0.054916   -0.061459
   17.000000    1.228854    1.210537    1.218624   -0.030557   -0.009375   -0.008880
   17.500000    0.987324    1.057785    1.104575   -0.034525   -0.034629    0.078393
   18.000000    0.902517    0.984110    1.054521   -0.039914   -0.032312   -0.022445
   18.500000    0.866345    0.881413    0.882720    0.003184    0.026951    0.010346
   19.000000    0.828819    0.826295    0.793626   -0.012373   -0.006689   -0.010028
   19.500000    0.751981    0.805854    0.768111    0.007357    0.021394   -0.035714
   20.000000    0.658194    0.659277    0.663297   -0.015922   -0.016016   -0.008874
   20.500000    0.635066    0.636645    0.650246   -0.015473    0.017613   -0.008879
   21.000000    0.542479    0.551840    0.514743   -0.024492    0.017420   -0.000202
   21.500000    0.591264    0.611728    0.531210    0.011649    0.011385    0.010984
   22.000000    0.532562    0.536784    0.496617    0.012539    0.041587    0.035747
   22.500000    0.472745    0.547481    0.492283   -0.009229    0.031610    0.021786
   23.000000    0.408942    0.448485    0.457655   -0.017589    0.003196    0.004700
   23.500000    0.349570    0.380579    0.360702   -0.006281    0.015296   -0.018144
   24.000000    0.345536    0.334198    0.331043    0.004620    0.011484    0.002516
```

Every transition under 30 eV was moved up by the 0.889 eV that brings the gap to HSE06's, with its dipole kept, and ε₁ was found again. That takes the mean static permittivity from 3.23 to 3.03, with principal values from 2.95 to 3.08.

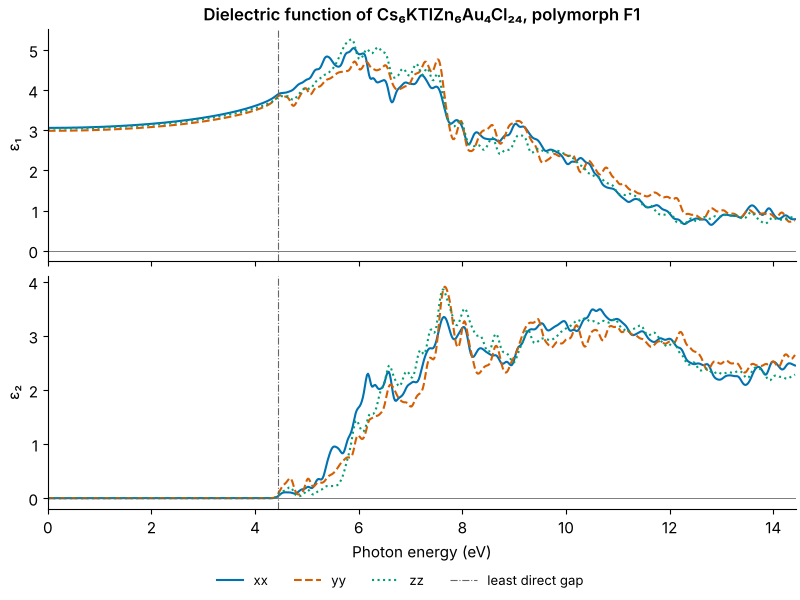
The real (top) and imaginary (bottom) diagonal parts of the dielectric tensor from independent transitions in r²SCAN+rVV10, moved up by 0.89 eV to HSE06's gap, smoothed by 0.05 eV.

The table gives the tensor that results, in the axes above, each value as a mean over 0.02 eV. The complex index is n + ik = √ε, the absorption coefficient is α = 4πk/λ, and the reflectance face on is |(√ε − 1)/(√ε + 1)|². In the table n, k and α are those of the mean of the tensor's diagonal, and R is the mean over its three principal polarisations.

| Energy (eV) | ε₁ xx | ε₁ yy | ε₁ zz | ε₁ xy | ε₁ xz | ε₁ yz | ε₂ xx | ε₂ yy | ε₂ zz | ε₂ xy | ε₂ xz | ε₂ yz | n | k | α (1/µm) | R (%) |
| --- | --- | --- | --- | --- | --- | --- | --- | --- | --- | --- | --- | --- | --- | --- | --- | --- |
| 0.0 | 3.06 | 2.99 | 3.04 | 0.01 | -0.01 | -0.05 | 0.00 | 0.00 | 0.00 | 0.00 | 0.00 | 0.00 | 1.741 | 0.000 | 0.00 | 7.3 |
| 0.5 | 3.07 | 2.99 | 3.05 | 0.01 | -0.01 | -0.05 | 0.00 | 0.00 | 0.00 | 0.00 | 0.00 | 0.00 | 1.742 | 0.000 | 0.00 | 7.3 |
| 1.0 | 3.08 | 3.01 | 3.06 | 0.01 | -0.02 | -0.06 | 0.00 | 0.00 | 0.00 | 0.00 | 0.00 | 0.00 | 1.747 | 0.000 | 0.00 | 7.4 |
| 1.5 | 3.12 | 3.04 | 3.09 | 0.01 | -0.02 | -0.06 | 0.00 | 0.00 | 0.00 | 0.00 | 0.00 | 0.00 | 1.756 | 0.000 | 0.00 | 7.5 |
| 2.0 | 3.16 | 3.08 | 3.14 | 0.00 | -0.02 | -0.06 | 0.00 | 0.00 | 0.00 | 0.00 | 0.00 | 0.00 | 1.768 | 0.000 | 0.00 | 7.7 |
| 2.5 | 3.23 | 3.14 | 3.20 | 0.00 | -0.02 | -0.07 | 0.00 | 0.00 | 0.00 | 0.00 | 0.00 | 0.00 | 1.785 | 0.000 | 0.00 | 8.0 |
| 3.0 | 3.31 | 3.22 | 3.28 | 0.00 | -0.02 | -0.07 | 0.00 | 0.00 | 0.00 | 0.00 | 0.00 | 0.00 | 1.809 | 0.000 | 0.00 | 8.3 |
| 3.5 | 3.43 | 3.33 | 3.39 | 0.00 | -0.02 | -0.08 | 0.00 | 0.00 | 0.00 | 0.00 | 0.00 | 0.00 | 1.840 | 0.000 | 0.00 | 8.7 |
| 3.6 | 3.46 | 3.36 | 3.42 | 0.00 | -0.02 | -0.09 | 0.00 | 0.00 | 0.00 | 0.00 | 0.00 | 0.00 | 1.848 | 0.000 | 0.00 | 8.9 |
| 3.7 | 3.50 | 3.39 | 3.45 | 0.00 | -0.02 | -0.09 | 0.00 | 0.00 | 0.00 | 0.00 | 0.00 | 0.00 | 1.856 | 0.000 | 0.00 | 9.0 |
| 3.8 | 3.53 | 3.42 | 3.48 | 0.00 | -0.02 | -0.10 | 0.00 | 0.00 | 0.00 | 0.00 | 0.00 | 0.00 | 1.865 | 0.000 | 0.00 | 9.1 |
| 3.9 | 3.57 | 3.46 | 3.51 | 0.00 | -0.02 | -0.10 | 0.00 | 0.00 | 0.00 | 0.00 | 0.00 | 0.00 | 1.874 | 0.000 | 0.00 | 9.2 |
| 4.0 | 3.61 | 3.50 | 3.55 | -0.01 | -0.02 | -0.11 | 0.00 | 0.00 | 0.00 | 0.00 | 0.00 | 0.00 | 1.885 | 0.000 | 0.00 | 9.4 |
| 4.1 | 3.65 | 3.54 | 3.59 | -0.01 | -0.02 | -0.12 | 0.00 | 0.00 | 0.00 | 0.00 | 0.00 | 0.00 | 1.896 | 0.000 | 0.00 | 9.6 |
| 4.2 | 3.71 | 3.60 | 3.64 | -0.02 | -0.01 | -0.13 | 0.00 | 0.00 | 0.00 | 0.00 | 0.00 | 0.00 | 1.910 | 0.000 | 0.00 | 9.8 |
| 4.3 | 3.77 | 3.66 | 3.69 | -0.03 | 0.00 | -0.15 | 0.00 | 0.00 | 0.00 | 0.00 | 0.00 | 0.00 | 1.926 | 0.000 | 0.00 | 10.0 |
| 4.4 | 3.85 | 3.78 | 3.77 | -0.06 | 0.02 | -0.20 | 0.00 | 0.00 | 0.00 | 0.00 | 0.00 | 0.00 | 1.949 | 0.000 | 0.00 | 10.4 |
| 4.5 | 3.94 | 3.90 | 3.86 | -0.08 | 0.04 | -0.25 | 0.10 | 0.21 | 0.11 | -0.13 | 0.10 | -0.14 | 1.975 | 0.035 | 1.61 | 10.8 |
| 4.6 | 3.93 | 3.82 | 3.84 | 0.03 | -0.04 | -0.15 | 0.11 | 0.27 | 0.15 | -0.15 | 0.11 | -0.18 | 1.966 | 0.044 | 2.06 | 10.7 |
| 4.7 | 3.97 | 3.55 | 3.72 | 0.21 | -0.15 | 0.07 | 0.15 | 0.71 | 0.39 | -0.24 | 0.19 | -0.47 | 1.939 | 0.107 | 5.10 | 10.6 |
| 4.8 | 4.11 | 3.73 | 3.85 | 0.14 | -0.11 | 0.00 | 0.08 | 0.05 | 0.02 | 0.05 | 0.01 | -0.01 | 1.974 | 0.013 | 0.62 | 10.7 |
| 4.9 | 4.18 | 3.91 | 3.97 | 0.06 | -0.09 | -0.08 | 0.28 | 0.11 | 0.05 | 0.15 | 0.03 | 0.00 | 2.005 | 0.037 | 1.86 | 11.2 |
| 5.0 | 4.38 | 4.32 | 4.17 | -0.02 | -0.07 | -0.27 | 0.20 | 0.47 | 0.20 | -0.03 | 0.08 | -0.23 | 2.073 | 0.070 | 3.55 | 12.3 |
| 5.1 | 4.36 | 3.92 | 4.07 | 0.06 | -0.14 | 0.01 | 0.08 | 0.09 | 0.02 | 0.06 | -0.01 | 0.01 | 2.029 | 0.015 | 0.79 | 11.5 |
| 5.2 | 4.54 | 4.08 | 4.28 | -0.12 | -0.11 | -0.10 | 0.40 | 0.30 | 0.15 | 0.05 | 0.04 | -0.06 | 2.074 | 0.068 | 3.61 | 12.2 |
| 5.3 | 4.64 | 4.13 | 4.36 | -0.01 | -0.26 | -0.06 | 0.23 | 0.25 | 0.13 | 0.04 | 0.01 | 0.01 | 2.093 | 0.048 | 2.56 | 12.5 |
| 5.4 | 4.78 | 4.29 | 4.36 | -0.07 | -0.14 | -0.13 | 0.68 | 0.42 | 0.19 | -0.03 | -0.14 | 0.00 | 2.118 | 0.102 | 5.57 | 12.9 |
| 5.5 | 4.65 | 4.34 | 4.51 | -0.05 | -0.05 | -0.12 | 1.10 | 0.44 | 0.25 | 0.07 | -0.29 | -0.06 | 2.125 | 0.139 | 7.77 | 13.2 |
| 5.6 | 4.62 | 4.49 | 4.77 | -0.02 | -0.05 | -0.16 | 0.93 | 0.53 | 0.22 | -0.16 | -0.03 | -0.13 | 2.155 | 0.129 | 7.33 | 13.6 |
| 5.7 | 4.69 | 4.43 | 5.04 | 0.23 | -0.11 | -0.02 | 0.53 | 0.67 | 0.36 | 0.01 | 0.01 | -0.10 | 2.176 | 0.119 | 6.88 | 13.8 |
| 5.8 | 4.88 | 4.45 | 5.18 | -0.07 | -0.31 | -0.18 | 1.19 | 0.79 | 0.79 | 0.09 | -0.18 | -0.11 | 2.209 | 0.209 | 12.27 | 14.5 |
| 5.9 | 5.23 | 4.81 | 5.42 | 0.01 | -0.24 | -0.18 | 1.39 | 0.73 | 1.32 | 0.09 | -0.33 | -0.21 | 2.284 | 0.251 | 15.01 | 15.8 |
| 6.0 | 4.70 | 4.27 | 4.57 | 0.00 | 0.07 | -0.06 | 1.56 | 1.17 | 1.17 | 0.02 | -0.52 | -0.11 | 2.146 | 0.303 | 18.44 | 14.2 |
| 6.1 | 4.75 | 4.56 | 4.75 | 0.00 | 0.45 | 0.02 | 1.75 | 1.11 | 1.11 | 0.06 | -0.31 | -0.17 | 2.186 | 0.303 | 18.73 | 14.7 |
| 6.2 | 3.60 | 4.64 | 4.89 | -0.26 | 0.17 | -0.05 | 2.59 | 1.76 | 1.72 | 0.02 | -0.02 | -0.30 | 2.144 | 0.471 | 29.62 | 15.4 |
| 6.3 | 4.51 | 4.75 | 5.06 | -0.24 | 0.24 | 0.05 | 2.99 | 1.90 | 1.71 | -0.44 | 0.04 | -0.29 | 2.240 | 0.491 | 31.37 | 16.7 |
| 6.4 | 4.50 | 4.72 | 5.34 | -0.21 | 0.31 | -0.23 | 2.23 | 1.74 | 2.20 | -0.36 | 0.23 | -0.01 | 2.249 | 0.457 | 29.66 | 16.4 |
| 6.5 | 4.49 | 4.79 | 5.15 | -0.43 | 0.32 | -0.47 | 2.17 | 1.74 | 2.08 | -0.43 | 0.06 | -0.32 | 2.238 | 0.446 | 29.41 | 16.1 |
| 6.6 | 3.71 | 4.19 | 4.40 | 0.52 | -0.12 | 0.36 | 2.76 | 2.44 | 2.79 | -1.11 | 0.79 | -0.75 | 2.119 | 0.628 | 42.02 | 17.1 |
| 6.7 | 4.04 | 3.97 | 4.43 | 0.52 | 0.00 | 0.03 | 1.63 | 2.18 | 2.29 | 0.02 | -0.02 | 0.20 | 2.093 | 0.486 | 32.98 | 14.6 |
| 6.8 | 4.08 | 4.02 | 4.52 | 0.34 | 0.04 | -0.10 | 1.83 | 1.90 | 1.88 | 0.17 | -0.05 | -0.07 | 2.099 | 0.445 | 30.69 | 14.3 |
| 6.9 | 4.32 | 4.15 | 4.47 | 0.23 | -0.04 | 0.10 | 1.86 | 1.67 | 2.20 | 0.18 | 0.11 | -0.08 | 2.124 | 0.450 | 31.48 | 14.7 |
| 7.0 | 4.26 | 4.11 | 4.23 | 0.32 | 0.03 | 0.22 | 1.87 | 1.45 | 2.04 | 0.27 | 0.18 | -0.08 | 2.093 | 0.426 | 30.26 | 14.1 |
| 7.1 | 4.07 | 4.35 | 4.65 | -0.18 | -0.12 | 0.40 | 2.07 | 1.92 | 2.28 | 0.27 | -0.01 | -0.01 | 2.143 | 0.488 | 35.09 | 15.3 |
| 7.2 | 4.50 | 4.44 | 4.41 | 0.13 | 0.00 | 0.02 | 2.12 | 1.86 | 2.81 | -0.06 | -0.08 | 0.13 | 2.173 | 0.521 | 38.02 | 16.0 |
| 7.3 | 4.29 | 4.93 | 4.81 | 0.07 | 0.01 | -0.05 | 2.61 | 2.41 | 2.60 | -0.14 | -0.18 | 0.16 | 2.236 | 0.568 | 42.05 | 17.2 |
| 7.4 | 3.90 | 4.39 | 4.32 | -0.01 | 0.06 | -0.13 | 2.78 | 2.64 | 3.28 | 0.16 | 0.10 | 0.00 | 2.157 | 0.672 | 50.39 | 17.2 |
| 7.5 | 4.09 | 4.98 | 4.73 | 0.13 | 0.07 | -0.17 | 2.80 | 2.60 | 2.88 | 0.01 | 0.06 | 0.23 | 2.232 | 0.619 | 47.04 | 17.6 |
| 7.6 | 3.86 | 4.54 | 4.02 | -0.05 | -0.18 | -0.40 | 3.46 | 3.93 | 3.92 | 0.08 | -0.02 | -0.03 | 2.206 | 0.854 | 65.81 | 19.9 |
| 7.7 | 3.35 | 3.40 | 3.43 | 0.05 | 0.15 | 0.00 | 3.42 | 3.89 | 3.55 | 0.11 | 0.15 | -0.11 | 2.043 | 0.886 | 69.16 | 18.6 |
| 7.8 | 3.15 | 2.48 | 3.12 | -0.11 | 0.01 | -0.46 | 2.93 | 3.53 | 3.29 | -0.11 | -0.07 | 0.07 | 1.908 | 0.852 | 67.34 | 17.1 |
| 7.9 | 3.34 | 2.91 | 3.21 | 0.17 | -0.24 | -0.55 | 2.96 | 2.64 | 2.98 | 0.06 | 0.08 | -0.10 | 1.925 | 0.743 | 59.46 | 15.5 |
| 8.0 | 3.23 | 3.75 | 3.31 | -0.18 | 0.04 | -0.64 | 3.19 | 3.22 | 3.38 | 0.12 | 0.18 | -0.58 | 2.020 | 0.808 | 65.48 | 17.2 |
| 8.1 | 2.42 | 2.38 | 2.48 | 0.09 | -0.16 | 0.23 | 3.05 | 2.92 | 3.42 | -0.02 | 0.07 | -0.39 | 1.786 | 0.875 | 71.87 | 16.3 |
| 8.2 | 2.86 | 2.29 | 2.49 | 0.20 | -0.45 | 0.16 | 2.53 | 2.66 | 3.31 | 0.10 | -0.10 | -0.51 | 1.783 | 0.794 | 66.00 | 14.9 |
| 8.3 | 3.01 | 2.85 | 2.76 | 0.07 | -0.21 | 0.00 | 2.77 | 2.16 | 2.92 | 0.16 | -0.38 | -0.19 | 1.839 | 0.711 | 59.84 | 14.1 |
| 8.4 | 2.74 | 3.04 | 2.37 | -0.03 | 0.08 | 0.03 | 2.82 | 2.51 | 3.09 | -0.03 | -0.38 | -0.17 | 1.820 | 0.771 | 65.61 | 14.9 |
| 8.5 | 2.75 | 2.97 | 2.60 | 0.15 | 0.10 | 0.11 | 2.75 | 2.52 | 2.77 | 0.08 | -0.31 | -0.08 | 1.821 | 0.736 | 63.37 | 14.4 |
| 8.6 | 2.84 | 3.35 | 3.01 | -0.01 | 0.07 | -0.02 | 2.50 | 2.78 | 2.98 | 0.09 | -0.15 | -0.31 | 1.896 | 0.726 | 63.26 | 14.9 |
| 8.7 | 2.63 | 2.59 | 2.24 | 0.14 | 0.18 | 0.13 | 2.61 | 2.96 | 3.14 | 0.01 | -0.18 | 0.05 | 1.777 | 0.817 | 72.08 | 15.3 |
| 8.8 | 2.97 | 2.79 | 2.57 | 0.13 | 0.08 | -0.13 | 2.38 | 2.27 | 2.62 | 0.15 | -0.18 | 0.02 | 1.798 | 0.674 | 60.09 | 13.2 |
| 8.9 | 2.81 | 3.21 | 2.52 | 0.09 | 0.00 | -0.16 | 2.51 | 2.32 | 2.67 | 0.24 | -0.12 | -0.11 | 1.822 | 0.687 | 61.93 | 13.7 |
| 9.0 | 3.23 | 3.17 | 2.77 | -0.16 | 0.05 | -0.05 | 2.42 | 2.50 | 2.38 | 0.13 | -0.12 | -0.34 | 1.866 | 0.651 | 59.42 | 13.6 |
| 9.1 | 2.97 | 3.25 | 2.90 | -0.06 | 0.14 | 0.01 | 2.80 | 2.78 | 2.82 | 0.04 | -0.21 | -0.18 | 1.894 | 0.740 | 68.21 | 15.1 |
| 9.2 | 3.12 | 3.07 | 2.86 | 0.24 | 0.27 | -0.02 | 3.02 | 3.10 | 2.85 | 0.16 | -0.34 | -0.29 | 1.905 | 0.784 | 73.09 | 15.9 |
| 9.3 | 2.96 | 2.87 | 2.30 | 0.01 | 0.27 | 0.29 | 3.15 | 3.29 | 3.11 | 0.15 | -0.34 | -0.29 | 1.856 | 0.858 | 80.85 | 16.7 |
| 9.4 | 2.78 | 2.73 | 2.59 | 0.05 | 0.39 | 0.23 | 3.07 | 3.12 | 2.88 | 0.29 | -0.04 | -0.43 | 1.837 | 0.823 | 78.44 | 15.9 |
| 9.5 | 2.69 | 2.03 | 2.58 | -0.16 | 0.39 | 0.26 | 3.14 | 3.25 | 2.87 | 0.23 | 0.10 | -0.14 | 1.785 | 0.866 | 83.35 | 16.3 |
| 9.6 | 2.38 | 2.22 | 2.58 | -0.15 | 0.38 | 0.31 | 3.10 | 2.87 | 2.80 | 0.14 | 0.06 | -0.18 | 1.756 | 0.831 | 80.89 | 15.4 |
| 9.7 | 2.47 | 2.23 | 2.48 | -0.22 | 0.11 | 0.24 | 3.18 | 2.74 | 2.79 | 0.05 | 0.10 | 0.02 | 1.755 | 0.829 | 81.46 | 15.2 |
| 9.8 | 2.35 | 2.47 | 2.49 | 0.00 | 0.21 | -0.11 | 3.20 | 2.90 | 2.81 | 0.09 | 0.00 | -0.05 | 1.772 | 0.838 | 83.22 | 15.5 |
| 9.9 | 2.37 | 2.40 | 2.48 | -0.01 | 0.08 | 0.03 | 3.21 | 2.87 | 3.15 | -0.09 | 0.23 | -0.34 | 1.778 | 0.865 | 86.75 | 16.0 |
| 10.0 | 2.12 | 2.41 | 2.42 | -0.15 | 0.06 | 0.10 | 3.56 | 3.07 | 3.23 | 0.07 | 0.02 | -0.28 | 1.780 | 0.924 | 93.64 | 17.1 |
| 10.1 | 2.35 | 2.44 | 2.37 | -0.15 | 0.13 | 0.15 | 3.02 | 2.91 | 3.28 | 0.04 | 0.11 | -0.03 | 1.771 | 0.866 | 88.69 | 16.0 |
| 10.2 | 2.19 | 2.25 | 2.36 | -0.15 | 0.14 | 0.33 | 2.90 | 3.33 | 3.31 | 0.12 | 0.19 | -0.35 | 1.756 | 0.905 | 93.55 | 16.6 |
| 10.3 | 2.34 | 1.87 | 2.13 | -0.08 | 0.00 | 0.47 | 3.26 | 2.92 | 3.22 | -0.01 | 0.15 | -0.13 | 1.716 | 0.913 | 95.28 | 16.6 |
| 10.4 | 2.04 | 2.32 | 1.87 | -0.08 | 0.01 | 0.41 | 3.23 | 2.74 | 3.36 | 0.08 | 0.15 | -0.11 | 1.705 | 0.912 | 96.14 | 16.5 |
| 10.5 | 1.97 | 2.11 | 2.02 | -0.11 | -0.10 | 0.31 | 3.67 | 3.20 | 3.43 | -0.01 | 0.12 | 0.13 | 1.736 | 0.989 | 105.25 | 18.0 |
| 10.6 | 1.91 | 1.97 | 1.78 | -0.01 | 0.11 | 0.31 | 3.34 | 3.25 | 3.22 | -0.24 | 0.01 | 0.16 | 1.683 | 0.972 | 104.44 | 17.4 |
| 10.7 | 1.48 | 1.92 | 1.77 | -0.03 | 0.13 | 0.23 | 3.37 | 2.80 | 3.34 | -0.05 | 0.01 | -0.07 | 1.633 | 0.971 | 105.27 | 17.1 |
| 10.8 | 1.44 | 2.09 | 1.63 | -0.11 | 0.01 | 0.26 | 3.29 | 3.21 | 3.24 | -0.15 | 0.23 | -0.04 | 1.643 | 0.989 | 108.23 | 17.6 |
| 10.9 | 1.53 | 1.77 | 1.70 | -0.02 | -0.13 | 0.19 | 3.21 | 3.15 | 3.21 | 0.00 | 0.13 | 0.14 | 1.622 | 0.983 | 108.60 | 17.3 |
| 11.0 | 1.39 | 1.74 | 1.37 | 0.02 | 0.09 | 0.11 | 3.30 | 3.40 | 3.20 | 0.18 | 0.04 | 0.16 | 1.601 | 1.031 | 114.95 | 18.2 |
| 11.1 | 1.34 | 1.90 | 1.46 | 0.02 | -0.04 | 0.14 | 3.23 | 3.12 | 3.26 | 0.00 | 0.08 | 0.19 | 1.602 | 1.000 | 112.54 | 17.6 |
| 11.2 | 1.10 | 1.57 | 1.49 | 0.09 | 0.14 | 0.15 | 3.15 | 3.10 | 2.92 | -0.02 | -0.15 | 0.23 | 1.540 | 0.993 | 112.67 | 17.2 |
| 11.3 | 1.24 | 1.59 | 1.37 | -0.07 | 0.02 | 0.18 | 3.02 | 2.91 | 3.02 | 0.15 | 0.18 | 0.09 | 1.533 | 0.973 | 111.43 | 16.7 |
| 11.4 | 1.31 | 1.35 | 1.37 | -0.10 | -0.10 | -0.03 | 3.06 | 2.91 | 3.09 | -0.02 | 0.14 | 0.14 | 1.524 | 0.991 | 114.54 | 17.1 |
| 11.5 | 1.23 | 1.40 | 1.08 | -0.15 | -0.09 | -0.02 | 3.22 | 2.93 | 3.18 | -0.02 | 0.10 | 0.03 | 1.513 | 1.028 | 119.77 | 17.9 |
| 11.6 | 1.17 | 1.39 | 1.15 | 0.00 | 0.02 | 0.12 | 2.88 | 2.80 | 2.96 | 0.04 | 0.04 | 0.15 | 1.478 | 0.974 | 114.51 | 16.6 |
| 11.7 | 1.11 | 1.51 | 0.98 | -0.02 | 0.02 | 0.10 | 2.98 | 2.92 | 3.16 | -0.11 | 0.15 | -0.03 | 1.492 | 1.012 | 119.98 | 17.6 |
| 11.8 | 1.11 | 1.38 | 0.82 | 0.05 | -0.07 | 0.05 | 3.11 | 2.94 | 3.03 | 0.17 | 0.18 | 0.19 | 1.470 | 1.029 | 123.09 | 17.9 |
| 11.9 | 0.99 | 1.29 | 0.85 | -0.14 | -0.21 | -0.14 | 2.84 | 2.67 | 2.72 | -0.03 | 0.14 | 0.05 | 1.410 | 0.973 | 117.31 | 16.6 |
| 12.0 | 0.95 | 1.40 | 0.99 | 0.00 | -0.02 | 0.09 | 3.06 | 2.95 | 2.76 | -0.19 | -0.03 | 0.00 | 1.456 | 1.004 | 122.14 | 17.3 |
| 12.1 | 0.70 | 1.27 | 0.76 | -0.09 | -0.01 | -0.12 | 2.75 | 2.66 | 2.85 | -0.12 | 0.02 | 0.03 | 1.382 | 0.997 | 122.31 | 17.2 |
| 12.2 | 0.78 | 1.14 | 0.81 | 0.05 | 0.16 | 0.08 | 2.80 | 3.10 | 2.55 | -0.05 | 0.07 | 0.10 | 1.391 | 1.012 | 125.10 | 17.5 |
| 12.3 | 0.60 | 0.83 | 0.64 | 0.06 | -0.13 | 0.01 | 2.50 | 2.81 | 2.46 | 0.04 | 0.03 | 0.06 | 1.298 | 0.998 | 124.36 | 17.3 |
| 12.4 | 0.75 | 0.80 | 0.81 | -0.06 | -0.10 | 0.00 | 2.52 | 2.92 | 2.47 | -0.03 | 0.01 | 0.06 | 1.330 | 0.992 | 124.66 | 17.0 |
| 12.5 | 0.84 | 1.01 | 0.63 | 0.09 | -0.03 | -0.02 | 2.50 | 2.82 | 2.63 | -0.04 | 0.02 | 0.05 | 1.343 | 0.987 | 125.09 | 16.9 |
| 12.6 | 0.75 | 0.79 | 0.82 | 0.03 | -0.07 | -0.04 | 2.48 | 2.64 | 2.34 | 0.03 | -0.05 | -0.06 | 1.303 | 0.955 | 122.00 | 16.2 |
| 12.7 | 0.88 | 0.80 | 0.86 | 0.14 | -0.11 | 0.06 | 2.50 | 2.26 | 2.41 | -0.05 | -0.03 | -0.02 | 1.300 | 0.919 | 118.32 | 15.3 |
| 12.8 | 0.53 | 1.10 | 0.74 | -0.03 | -0.08 | 0.00 | 2.36 | 2.38 | 2.30 | 0.20 | -0.03 | -0.03 | 1.278 | 0.918 | 119.14 | 15.4 |
| 12.9 | 0.76 | 0.96 | 0.97 | -0.08 | -0.04 | 0.10 | 2.25 | 2.52 | 2.45 | 0.03 | -0.04 | -0.03 | 1.317 | 0.915 | 119.60 | 15.1 |
| 13.0 | 0.89 | 0.92 | 0.85 | -0.03 | -0.03 | 0.01 | 2.18 | 2.41 | 2.20 | 0.01 | 0.04 | 0.01 | 1.288 | 0.878 | 115.67 | 14.2 |
| 13.1 | 0.84 | 0.83 | 0.84 | -0.09 | -0.01 | -0.02 | 2.26 | 2.51 | 2.21 | 0.19 | -0.07 | 0.04 | 1.287 | 0.904 | 120.09 | 14.9 |
| 13.2 | 0.90 | 0.99 | 0.86 | -0.09 | 0.01 | -0.02 | 2.32 | 2.44 | 2.29 | 0.00 | -0.04 | 0.00 | 1.311 | 0.897 | 120.06 | 14.7 |
| 13.3 | 0.94 | 0.91 | 0.88 | -0.02 | 0.01 | 0.00 | 2.30 | 2.60 | 2.33 | 0.07 | 0.01 | 0.05 | 1.320 | 0.912 | 123.00 | 15.0 |
| 13.4 | 0.84 | 0.86 | 0.85 | -0.06 | 0.04 | -0.02 | 2.14 | 2.39 | 2.41 | -0.06 | 0.03 | 0.03 | 1.286 | 0.898 | 121.97 | 14.7 |
| 13.5 | 1.04 | 1.08 | 0.90 | -0.04 | -0.07 | -0.05 | 2.16 | 2.35 | 2.16 | 0.04 | 0.13 | -0.01 | 1.312 | 0.847 | 115.88 | 13.5 |
| 13.6 | 1.21 | 1.00 | 1.09 | -0.10 | -0.15 | -0.03 | 2.36 | 2.56 | 2.42 | 0.01 | -0.05 | -0.15 | 1.376 | 0.889 | 122.60 | 14.5 |
| 13.7 | 0.99 | 0.97 | 0.90 | -0.06 | -0.02 | 0.05 | 2.48 | 2.47 | 2.51 | 0.03 | -0.07 | 0.11 | 1.345 | 0.925 | 128.48 | 15.3 |
| 13.8 | 0.79 | 0.94 | 0.72 | -0.05 | 0.07 | -0.10 | 2.33 | 2.34 | 2.38 | 0.03 | -0.05 | -0.11 | 1.286 | 0.914 | 127.80 | 15.2 |
| 13.9 | 1.17 | 0.75 | 0.69 | -0.09 | -0.03 | 0.04 | 2.32 | 2.38 | 2.19 | -0.04 | -0.01 | -0.03 | 1.289 | 0.890 | 125.45 | 14.7 |
| 14.0 | 0.85 | 0.77 | 0.91 | -0.02 | -0.05 | -0.04 | 2.53 | 2.67 | 2.27 | -0.19 | -0.02 | -0.04 | 1.318 | 0.946 | 134.19 | 15.9 |
| 14.1 | 0.76 | 0.78 | 0.74 | 0.02 | -0.14 | 0.03 | 2.45 | 2.32 | 2.26 | -0.06 | 0.07 | -0.03 | 1.269 | 0.924 | 131.98 | 15.4 |
| 14.2 | 0.88 | 0.98 | 0.72 | 0.03 | -0.14 | 0.04 | 2.30 | 2.69 | 2.24 | -0.05 | -0.11 | -0.04 | 1.307 | 0.921 | 132.62 | 15.3 |
| 14.3 | 0.80 | 0.63 | 0.87 | -0.04 | -0.12 | 0.05 | 2.50 | 2.61 | 2.13 | 0.07 | -0.16 | -0.07 | 1.285 | 0.939 | 136.07 | 15.8 |
| 14.4 | 0.76 | 0.80 | 0.86 | 0.00 | 0.07 | 0.05 | 2.44 | 2.65 | 2.23 | 0.09 | -0.05 | 0.11 | 1.299 | 0.939 | 137.01 | 15.7 |
| 14.5 | 0.66 | 0.69 | 0.72 | -0.06 | -0.06 | 0.10 | 2.56 | 2.41 | 2.19 | 0.01 | -0.01 | 0.05 | 1.260 | 0.948 | 139.30 | 16.1 |
| 15.0 | 0.44 | 0.34 | 0.74 | -0.01 | 0.00 | 0.04 | 2.67 | 2.48 | 2.65 | -0.07 | -0.03 | 0.04 | 1.256 | 1.035 | 157.42 | 18.5 |
| 15.5 | 0.20 | 0.44 | 0.44 | 0.09 | 0.05 | 0.06 | 2.51 | 2.56 | 2.58 | -0.05 | 0.00 | -0.04 | 1.212 | 1.052 | 165.28 | 19.2 |
| 16.0 | 0.01 | 0.04 | -0.02 | 0.08 | 0.09 | 0.04 | 2.33 | 2.28 | 2.58 | -0.08 | -0.18 | 0.19 | 1.097 | 1.093 | 177.19 | 21.5 |
| 16.5 | -0.31 | -0.30 | -0.63 | 0.06 | -0.05 | -0.06 | 2.07 | 2.19 | 2.07 | -0.03 | 0.12 | 0.10 | 0.932 | 1.131 | 189.11 | 25.6 |
| 17.0 | -0.55 | -0.45 | -0.70 | -0.04 | -0.08 | 0.00 | 1.78 | 1.88 | 1.95 | 0.04 | 0.06 | 0.07 | 0.832 | 1.123 | 193.44 | 27.9 |
| 17.5 | -0.45 | -0.51 | -0.49 | -0.03 | 0.00 | -0.05 | 1.41 | 1.45 | 1.25 | 0.00 | -0.01 | -0.01 | 0.695 | 0.984 | 174.50 | 27.7 |
| 18.0 | -0.29 | -0.29 | -0.31 | -0.01 | 0.00 | -0.04 | 1.15 | 1.25 | 1.10 | 0.03 | -0.02 | 0.01 | 0.673 | 0.866 | 157.94 | 24.2 |
| 18.5 | -0.19 | -0.16 | -0.18 | -0.03 | -0.01 | 0.01 | 1.05 | 1.09 | 1.16 | -0.03 | 0.03 | -0.03 | 0.685 | 0.804 | 150.69 | 21.4 |
| 19.0 | -0.15 | -0.22 | -0.16 | 0.01 | -0.02 | 0.03 | 0.91 | 0.97 | 0.99 | -0.01 | -0.01 | -0.03 | 0.631 | 0.759 | 146.09 | 22.0 |
| 19.5 | -0.10 | -0.07 | -0.14 | -0.02 | -0.01 | 0.03 | 0.89 | 0.90 | 0.89 | 0.04 | -0.02 | 0.01 | 0.630 | 0.709 | 140.05 | 20.2 |
| 20.0 | -0.03 | -0.09 | -0.07 | 0.01 | 0.03 | 0.03 | 0.83 | 0.89 | 0.80 | 0.02 | -0.02 | 0.02 | 0.625 | 0.673 | 136.44 | 19.2 |
| 20.5 | -0.03 | -0.09 | -0.08 | -0.01 | 0.01 | 0.03 | 0.73 | 0.76 | 0.73 | -0.03 | -0.04 | 0.03 | 0.580 | 0.638 | 132.47 | 20.2 |
| 21.0 | 0.04 | 0.01 | 0.00 | -0.01 | 0.00 | 0.02 | 0.64 | 0.70 | 0.65 | -0.03 | 0.00 | 0.05 | 0.584 | 0.567 | 120.64 | 17.6 |
| 21.5 | 0.06 | 0.09 | 0.06 | 0.00 | -0.02 | -0.01 | 0.63 | 0.61 | 0.59 | -0.01 | 0.02 | 0.02 | 0.585 | 0.523 | 113.90 | 16.0 |
| 22.0 | 0.14 | 0.13 | 0.12 | 0.02 | -0.01 | 0.01 | 0.56 | 0.59 | 0.57 | 0.00 | -0.02 | -0.02 | 0.598 | 0.479 | 106.87 | 14.0 |
| 22.5 | 0.14 | 0.13 | 0.11 | 0.03 | 0.03 | 0.01 | 0.56 | 0.60 | 0.57 | -0.01 | -0.04 | 0.02 | 0.597 | 0.480 | 109.37 | 14.1 |
| 23.0 | 0.05 | 0.08 | 0.08 | 0.03 | 0.02 | -0.03 | 0.57 | 0.59 | 0.52 | -0.04 | 0.01 | -0.01 | 0.565 | 0.497 | 115.88 | 16.2 |
| 23.5 | 0.05 | 0.08 | 0.11 | 0.02 | -0.02 | -0.01 | 0.50 | 0.46 | 0.50 | -0.04 | -0.02 | 0.00 | 0.536 | 0.454 | 108.22 | 16.5 |
| 24.0 | 0.12 | 0.13 | 0.12 | 0.02 | -0.01 | 0.00 | 0.43 | 0.44 | 0.44 | 0.00 | -0.02 | 0.02 | 0.537 | 0.404 | 98.26 | 15.0 |
| 24.5 | 0.15 | 0.14 | 0.18 | 0.01 | 0.00 | 0.00 | 0.35 | 0.35 | 0.34 | -0.01 | -0.02 | 0.02 | 0.520 | 0.333 | 82.59 | 14.1 |
| 25.0 | 0.18 | 0.20 | 0.21 | 0.00 | 0.01 | -0.01 | 0.33 | 0.34 | 0.33 | 0.01 | -0.01 | 0.02 | 0.540 | 0.309 | 78.21 | 12.4 |

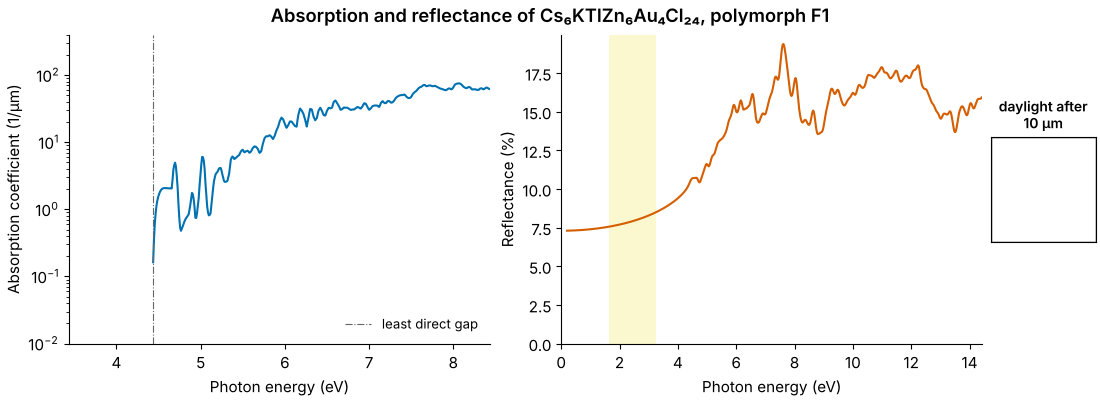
The absorption coefficient of the mean permittivity (left), and the reflectance face on as a mean over polarisations, smoothed by 0.05 eV (middle), moved up by 0.89 eV to HSE06's gap. Yellow marks the visible range. The square is the colour of daylight after 10 µm of the crystal, with no loss to reflection.

Daylight that has passed 10 µm of the crystal has the CIELAB coordinates L* 100, a* 0, b* 0, which is colourless. With no shift it has L* 100, a* 0, b* 0, which is colourless. Daylight and the eye are the CIE's standards, D65 and the observer of 1931. Excitons, which are left out, absorb below the gap, and so could colour it.

These are the most prominent peaks of the mean ε₂ between bands below 14 eV, after smoothing by 0.1 eV. The shares are those of the transitions within 0.25 eV of each, by the shells on which they start and end.

| Energy (eV) | ε₂ | Largest shares |
| --- | --- | --- |
| 7.66 | 3.50 | Cl p → Cl p 12% and Cl p → Zn s 10% |
| 10.58 | 3.26 | Cl p → Cs d 21% and Au d → Cs d 13% |

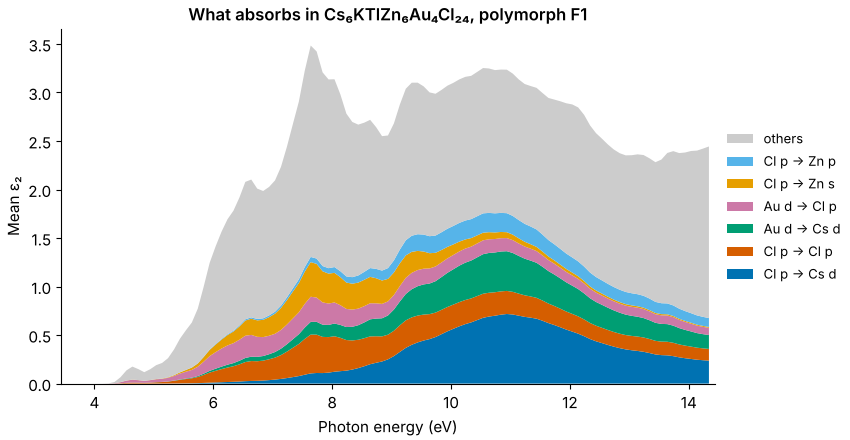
The mean ε₂, moved up by 0.89 eV to HSE06's gap, smoothed by 0.1 eV and split by the shells on which its transitions start and end. The shares are those at the coarser mesh's points, by the states' weights in the atoms' spheres.

#### Energy loss and films

A fast electron loses energy in proportion to −Im(1/ε), which peaks at a plasmon, where ε₁ passes through zero. A peak at which ε₁ stays far from zero comes from transitions between bands, and the main plasmon can lie above the range shown. Local fields, which are left out, move such peaks, and transitions above 30 eV count here only by their static part. The curve is highest near the end of its range, and isn't reliable there, since local fields can damp such a rise strongly and the calculated bands are running out.

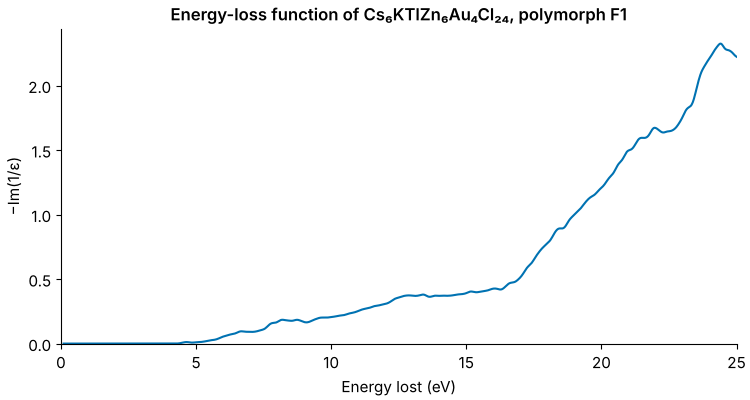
The loss function of the mean permittivity, as fast electrons would see it at small angles, moved up by 0.89 eV to HSE06's gap, smoothed by 0.1 eV.

A free-standing film of thickness d passes the share |(1 − r²) e^(iδ) / (1 − r² e^(2iδ))|² of the light, with r = (√ε − 1)/(√ε + 1) and δ = 2π √ε d/λ. The table gives it in %, for the mean permittivity.

| Wavelength (nm) | 50 nm | 200 nm | 1000 nm |
| --- | --- | --- | --- |
| 193 | 15.3 | 0.1 | 0.0 |
| 248 | 72.7 | 35.6 | 2.4 |
| 355 | 70.5 | 97.9 | 74.3 |
| 405 | 72.1 | 87.0 | 99.0 |
| 486 | 76.0 | 72.8 | 76.6 |
| 589 | 80.7 | 88.6 | 99.9 |
| 656 | 83.3 | 98.0 | 76.2 |
| 1064 | 92.2 | 78.8 | 82.3 |
| 1550 | 96.0 | 74.9 | 85.2 |
| 2500 | 98.4 | 83.2 | 76.7 |

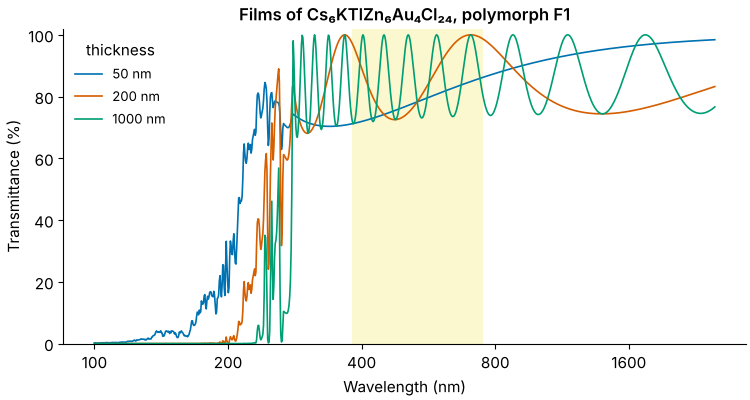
The transmittance of free-standing films of fine grains, with their interference fringes, moved up by 0.89 eV to HSE06's gap. Yellow marks the visible range.

#### Refractive index

Under the gap the principal indices are the roots of the tensor's eigenvalues, and the birefringence is the greatest less the least. The lattice's part, which lowers the index in the infrared, is left out.

| Wavelength (nm) | Least | Middle | Greatest | Mean | Birefringence |
| --- | --- | --- | --- | --- | --- |
| 355 | 1.808 | 1.850 | 1.860 | 1.839 | 0.051 |
| 405 | 1.784 | 1.821 | 1.831 | 1.812 | 0.047 |
| 486 | 1.762 | 1.795 | 1.805 | 1.787 | 0.044 |
| 589 | 1.747 | 1.778 | 1.789 | 1.771 | 0.041 |
| 656 | 1.741 | 1.772 | 1.782 | 1.765 | 0.041 |
| 1064 | 1.727 | 1.756 | 1.766 | 1.750 | 0.039 |
| 1550 | 1.723 | 1.751 | 1.761 | 1.745 | 0.038 |
| 2500 | 1.720 | 1.748 | 1.758 | 1.742 | 0.038 |
| 5000 | 1.719 | 1.747 | 1.757 | 1.741 | 0.038 |

The Abbe number is (n₅₈₉ − 1)/(n₄₈₆ − n₆₅₆) = 0.7713/0.02243 = 34. Infrared phonons and excitons, which are missing, would both lower it.

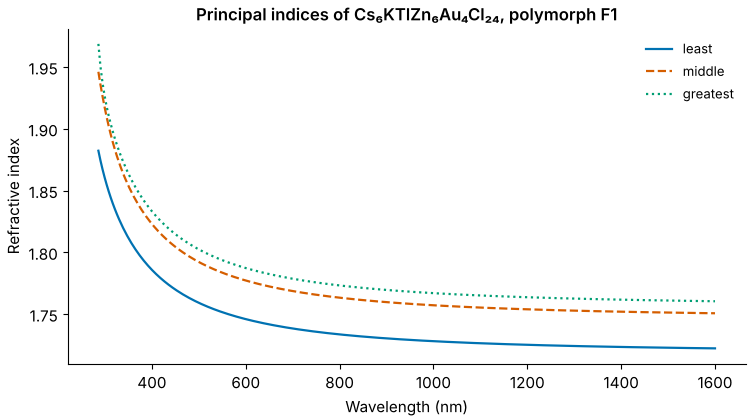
The three principal refractive indices where the crystal doesn't absorb by direct transitions, moved up by 0.89 eV to HSE06's gap. The lattice's part is left out.

Up to 3.33 eV the mean permittivity fits Sellmeier's form n² = 1.8170 + 1.2129 λ²/(λ² − 0.02837), with λ in µm, and misses by 1.3e-04 as a root mean square. From it come the group index, n − λ dn/dλ, and the dispersion of the group velocity, λ³/(2πc²) d²n/dλ². The lattice's part, which turns the dispersion negative in the infrared, is left out.

| Wavelength (nm) | Index | Group index | Dispersion (fs²/mm) |
| --- | --- | --- | --- |
| 405 | 1.812 | 1.981 | 454 |
| 486 | 1.788 | 1.893 | 316 |
| 589 | 1.771 | 1.838 | 230 |
| 656 | 1.765 | 1.817 | 196 |
| 1064 | 1.750 | 1.768 | 106 |
| 1550 | 1.745 | 1.753 | 70 |
| 2500 | 1.742 | 1.745 | 43 |

#### Excitons

The gap is indirect, so this is the exciton between the two band edges, and not the one that light makes directly. The band structure's run gave the edges' curvatures along x, y and z, as inverse masses in units of the free electron's: 0.199, 0.084, 0.016 for holes and 1.333, 0.136, 1.050 for electrons. Their means are 0.100 and 0.840, so the reduced mass is μ = 1/(0.100 + 0.840) = 1.065. With the electronic permittivity ε = 3.03, the hydrogen model binds an exciton by 13.606 eV × μ/ε² = 1578 meV, at a radius of 0.529 Å × ε/μ = 1.5 Å. That radius is under 8 Å, the least at which the model is trusted here, so the number only says that the exciton is tightly bound.

#### Error bars

Each value was found again from the coarser mesh's spectrum, and with the gap raised by its own error bar. Its error bar is the root of the sum of the two changes' squares. That covers the sampling of the Brillouin zone alone, and not along a₂ and a₃, where both meshes have the same count. The last column has each value with r²SCAN+rVV10's own gap, and so shows how much it hangs on the functional. Neither covers excitons, local fields or the lattice's motion.

|  | Finer mesh | Coarser mesh | Gap raised by its error bar | ± | With no shift |
| --- | --- | --- | --- | --- | --- |
| Mean electronic permittivity after the shift | 3.030 | 3.024 | 3.025 | 0.007 | 3.229 |
| Least principal permittivity | 2.954 | 2.949 | 2.950 | 0.006 | 3.140 |
| Greatest principal permittivity | 3.085 | 3.079 | 3.080 | 0.007 | 3.292 |
| Mean index at 589 nm | 1.7713 | 1.7697 | 1.7699 | 0.0022 | 1.8409 |
| Birefringence at 589 nm without local fields | 0.0415 | 0.0415 | 0.0413 | 0.0001 | 0.0486 |
| Abbe number | 34.4 | 34.4 | 34.6 | 0.2 | 24.9 |
| Energy at which absorption first reaches 1 per µm (eV) | 4.470 | 4.470 | 4.491 | 0.021 | 3.592 |
| Absorption 0.5 eV above the least direct gap (1/µm) | 0.79 | 1.00 | 0.77 | 0.21 | 0.55 |
| Absorption 1 eV above the least direct gap (1/µm) | 6.13 | 6.21 | 6.16 | 0.09 | 5.11 |
| Reflectance at 589 nm (%) | 7.75 | 7.72 | 7.73 | 0.03 | 8.76 |

The error bar of HSE06's gaps is the 0.0212 eV between its two meshes, and covers the mesh alone.

#### Limits

The shift rests on HSE06. Another hybrid can give another gap, which the error bars don't cover.

The exciton's radius is too small for the hydrogen model, so its binding is only a rough size.

Local fields differ between the axes, so they can change the birefringence by far more than its error bar here. A self-consistent response to a field includes them, and this spectrum doesn't.



Further known sources of error: the limited number of empty bands.

## The gap against temperature of Cs6KTlZn6Au4Cl24 in polymorph F1

Structure: F1-1 (P1), 42 atoms; these results are for that ordering alone

Atoms move even at 0 K, and that moves the band edges. The shift is found here by freezing the motion. In a supercell every phonon is given its root mean square amplitude at a temperature, with a random sign, and DFT gives the levels of that one arrangement. Each pattern of signs is calculated forward and reversed, which cancels every term that is odd in the displacements, and several patterns show how much is left of the cross terms between modes. The same signs serve at every temperature. Freezing the atoms is sound between levels that lie far more than a phonon's energy apart, and is rough for closer ones.

The levels are from VASP with r²SCAN+rVV10 at a cutoff of 500 eV. The density is summed at the one wave vector (¼, ¼, ¼) of the supercell, which can split degenerate levels a little, and the wave vectors of the band edges are added with no weight. The weighted point alone sets the Fermi level, so the occupations that VASP prints at the others mean nothing, and the edges are found by counting bands. Only differences from the same supercell at rest are used. A single edge's shift is measured from the cell's mean electrostatic potential, and only the gap's is free of that reference.

### The supercells and their phonons

A displaced supercell samples only the phonons whose waves fit it, so it should be wide in every direction. Among the multiples of the cell of its size, the roundest was taken, and a smaller one to show how much the size matters.

| Supercell | Atoms | Rows, in the cell's vectors | Lengths (Å) | Volume (Å³) |
| --- | --- | --- | --- | --- |
| Main | 84 | 1 −1 0; 1 1 0; 0 0 1 | 13.57, 13.66, 14.06 | 2511 |
| Small | 42 | 1 0 0; 0 1 0; 0 0 1 | 9.50, 9.75, 14.06 | 1256 |

The phonons come from PET-MAD, a potential learned from r²SCAN, which is the one meant here unless another is named, by displacements of 0.02 Å at DFT's lattice. Its atoms were first relaxed, and moved by at most 0.097 Å. The modes are then laid on DFT's own positions. All of that took 92 s of wall time on 16 virtual x86-64 CPUs (AMD EPYC), loading included. The main supercell has 249 modes besides the translations, all real. Their frequencies in THz are:

```
0.36 0.38 0.59 0.63 0.64 0.67 0.68 0.69 0.71 0.72 0.74 0.77 0.78 0.79 0.80 0.82
0.83 0.84 0.85 0.90 0.91 0.93 0.94 0.96 0.99 1.00 1.03 1.05 1.05 1.07 1.10 1.10
1.11 1.15 1.19 1.19 1.20 1.22 1.23 1.26 1.27 1.29 1.30 1.34 1.35 1.35 1.37 1.37
1.40 1.43 1.44 1.46 1.46 1.48 1.48 1.52 1.52 1.55 1.59 1.59 1.60 1.60 1.62 1.67
1.68 1.72 1.74 1.76 1.78 1.78 1.79 1.83 1.84 1.88 1.90 1.90 1.92 1.94 1.96 1.99
2.00 2.03 2.04 2.05 2.09 2.12 2.13 2.17 2.19 2.23 2.25 2.25 2.31 2.32 2.34 2.36
2.38 2.45 2.46 2.48 2.51 2.53 2.56 2.58 2.58 2.61 2.61 2.65 2.65 2.70 2.71 2.72
2.74 2.75 2.82 2.83 2.85 2.89 2.90 2.93 2.93 2.99 3.00 3.06 3.09 3.12 3.16 3.16
3.18 3.21 3.22 3.25 3.28 3.29 3.33 3.33 3.36 3.40 3.42 3.43 3.48 3.53 3.58 3.59
3.61 3.62 3.65 3.71 3.75 3.77 3.78 3.80 3.81 3.87 3.88 3.93 3.98 3.99 4.00 4.05
4.07 4.09 4.12 4.15 4.18 4.21 4.23 4.25 4.28 4.31 4.33 4.36 4.38 4.44 4.46 4.46
4.49 4.61 4.62 4.63 4.67 4.84 4.93 4.94 4.96 6.23 6.28 6.68 6.70 6.87 6.89 6.99
7.02 7.17 7.21 7.26 7.28 7.30 7.44 7.55 7.63 7.67 7.71 7.90 7.91 8.09 8.12 8.26
8.26 8.28 8.30 8.32 8.34 8.38 8.47 8.89 8.90 8.99 9.00 9.12 9.13 9.24 9.26 9.28
9.29 9.38 9.38 9.39 9.40 9.44 9.45 9.54 9.55 9.61 9.62 9.67 9.68 9.77 9.84 9.85
9.87 10.11 10.11 10.17 10.18 10.36 10.38 10.57 10.61
```

A mode of angular frequency ω has the mean square amplitude σ² = (ħ/2ω) coth(ħω/2kT), in coordinates weighted by the square root of the mass. Summed over the modes, that gives each element's root mean square displacement along one axis, in pm:

| T (K) | Cl | K | Zn | Cs | Au | Tl |
| --- | --- | --- | --- | --- | --- | --- |
| 0 | 6.7 | 7.0 | 5.4 | 5.3 | 4.7 | 4.8 |
| 75 | 9.8 | 9.8 | 8.0 | 9.6 | 9.2 | 9.3 |
| 150 | 13.2 | 13.1 | 10.9 | 13.3 | 12.9 | 13.1 |
| 300 | 18.3 | 18.3 | 15.2 | 18.8 | 18.2 | 18.4 |
| 600 | 25.8 | 25.8 | 21.4 | 26.5 | 25.8 | 26.0 |

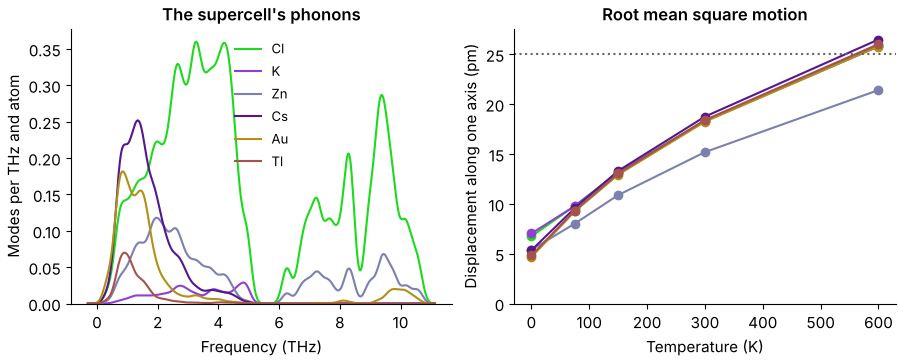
The phonons from which the supercell of 84 atoms is displaced, divided among the elements by their shares of each mode's kinetic energy (left), and each element's harmonic motion (right). Temperatures at which any element passes the dotted line aren't used.

Harmonic motion is taken as a guide only up to 25 pm, and the supercells are displaced as at 0, 150 and 300 K.

### The main supercell, of 84 atoms

At rest its 788 electrons fill 394 bands. VASP's settings, its cycles and its levels round the gap were:

```
ENCUT = 500
EDIFF = 2.52e-05
NBANDS = 470
ISMEAR = 0
SIGMA = 0.02
METAGGA = R2SCAN
LUSE_VDW = True
BPARAM = 11.95
CPARAM = 0.0093
ISYM = -1
```

```
       N       E                     dE             d eps       ncg     rms          rms(c)
DAV:   1    -0.133680647218E+04   -0.13368E+04   -0.18950E+01  4515   0.156E+01    0.101E+01
DAV:   2    -0.133661084522E+04    0.19563E+00   -0.19511E+00  5085   0.154E+01    0.801E+00
DAV:   3    -0.133662387465E+04   -0.13029E-01   -0.45723E-01  5250   0.560E+00    0.349E+00
DAV:   4    -0.133662432305E+04   -0.44840E-03   -0.12819E-01  5085   0.426E+00    0.660E-01
DAV:   5    -0.133662498950E+04   -0.66645E-03   -0.31465E-02  5220   0.163E+00    0.493E-01
DAV:   6    -0.133662547956E+04   -0.49006E-03   -0.89415E-03  4845   0.491E-01    0.308E-01
DAV:   7    -0.133662547965E+04   -0.90440E-07   -0.28175E-03  4905   0.704E-01    0.906E-02
DAV:   8    -0.133662552829E+04   -0.48640E-04   -0.10763E-03  4380   0.329E-01    0.390E-02
DAV:   9    -0.133662554110E+04   -0.12815E-04   -0.17699E-04  2865   0.102E-01    0.231E-02
DAV:  10    -0.133662553132E+04    0.97819E-05   -0.67204E-05  2505   0.435E-02    0.137E-02
DAV:  11    -0.133662551501E+04    0.16310E-04   -0.22901E-05  2160   0.424E-02    0.609E-03
DAV:  12    -0.133662551078E+04    0.42368E-05   -0.17698E-05  1995   0.337E-02
   1 F= -.13366255E+04 E0= -.13366255E+04  d E =-.392486E-62
```

```
 k-point     2 :      -0.3333    0.3333   -0.5000
  band No.  band energies     occupation
    389       0.3915      2.00000
    390       0.3938      2.00000
    391       0.4677      2.00000
    392       0.4778      2.00000
    393       0.6578      2.00000
    394       0.7027      2.00000
    395       4.2975      0.00000
    396       4.5932      0.00000
    397       4.7584      0.00000
    398       4.8137      0.00000
    399       4.9600      0.00000
    400       5.0387      0.00000
 k-point     3 :       0.0000    0.0000    0.0000
  band No.  band energies     occupation
    389       0.3913      2.00000
    390       0.3939      2.00000
    391       0.4496      2.00000
    392       0.4733      2.00000
    393       0.6712      2.00000
    394       0.6804      2.00000
    395       4.2424      0.00000
    396       4.5930      0.00000
    397       4.8001      0.00000
    398       4.8005      0.00000
    399       5.0467      0.00000
    400       5.0543      0.00000
```

In the supercell's zone the valence edge lies at (−0.333, 0.333, −0.5), and the conduction edge at Γ. The gap at rest is 4.2424 − 0.7027 = 3.5397 eV, the energy is −1336.6255 eV, and the root mean square force 0.009 eV/Å.

Vibrations mix levels that are closer than a phonon's energy, which here reaches 44 meV. So each edge is followed as the mean of a group of levels, cut off at the widest spacing that starts within 44 meV of the edge and ends beyond 35 meV. That is one level for the valence edge, at 0.7027 eV, and one level for the conduction edge, at 4.2424 eV. Their separation at rest is 3.5397 eV, and its change is taken as the gap's shift.

#### Main supercell at 0 K

Pattern 1, forward: 12 cycles, energy −1335.5945 eV, root mean square force 0.281 eV/Å.

```
 k-point     2 :      -0.3333    0.3333   -0.5000
  band No.  band energies     occupation
    389       0.4481      2.00000
    390       0.5317      2.00000
    391       0.5444      2.00000
    392       0.5801      2.00000
    393       0.6373      2.00000
    394       0.7464      2.00000
    395       4.2925      0.00000
    396       4.6359      0.00000
    397       4.7489      0.00000
    398       4.8514      0.00000
    399       4.9711      0.00000
    400       5.0987      0.00000
 k-point     3 :       0.0000    0.0000    0.0000
  band No.  band energies     occupation
    389       0.4489      2.00000
    390       0.5115      2.00000
    391       0.5476      2.00000
    392       0.5781      2.00000
    393       0.6260      2.00000
    394       0.7374      2.00000
    395       4.2223      0.00000
    396       4.5998      0.00000
    397       4.8255      0.00000
    398       4.8756      0.00000
    399       5.0304      0.00000
    400       5.1037      0.00000
```

Pattern 1, reversed: 12 cycles, energy −1335.5610 eV, root mean square force 0.295 eV/Å.

```
 k-point     2 :      -0.3333    0.3333   -0.5000
  band No.  band energies     occupation
    389       0.3173      2.00000
    390       0.3509      2.00000
    391       0.3863      2.00000
    392       0.4245      2.00000
    393       0.6446      2.00000
    394       0.7290      2.00000
    395       4.1883      0.00000
    396       4.4860      0.00000
    397       4.6031      0.00000
    398       4.6970      0.00000
    399       4.8640      0.00000
    400       4.9714      0.00000
 k-point     3 :       0.0000    0.0000    0.0000
  band No.  band energies     occupation
    389       0.2960      2.00000
    390       0.3499      2.00000
    391       0.3791      2.00000
    392       0.4146      2.00000
    393       0.6485      2.00000
    394       0.7214      2.00000
    395       4.1562      0.00000
    396       4.4676      0.00000
    397       4.6369      0.00000
    398       4.6909      0.00000
    399       4.9583      0.00000
    400       5.0025      0.00000
```

Pattern 2, forward: 12 cycles, energy −1335.5774 eV, root mean square force 0.289 eV/Å.

```
 k-point     2 :      -0.3333    0.3333   -0.5000
  band No.  band energies     occupation
    389       0.4323      2.00000
    390       0.4705      2.00000
    391       0.4821      2.00000
    392       0.5183      2.00000
    393       0.5707      2.00000
    394       0.7168      2.00000
    395       4.1978      0.00000
    396       4.4858      0.00000
    397       4.7088      0.00000
    398       4.8446      0.00000
    399       4.9647      0.00000
    400       5.0082      0.00000
 k-point     3 :       0.0000    0.0000    0.0000
  band No.  band energies     occupation
    389       0.4127      2.00000
    390       0.4617      2.00000
    391       0.4819      2.00000
    392       0.5273      2.00000
    393       0.5516      2.00000
    394       0.7083      2.00000
    395       4.1646      0.00000
    396       4.4736      0.00000
    397       4.7302      0.00000
    398       4.8354      0.00000
    399       4.9829      0.00000
    400       5.0349      0.00000
```

Pattern 2, reversed: 12 cycles, energy −1335.5756 eV, root mean square force 0.296 eV/Å.

```
 k-point     2 :      -0.3333    0.3333   -0.5000
  band No.  band energies     occupation
    389       0.3296      2.00000
    390       0.3782      2.00000
    391       0.4287      2.00000
    392       0.4566      2.00000
    393       0.6592      2.00000
    394       0.8372      2.00000
    395       4.2915      0.00000
    396       4.5741      0.00000
    397       4.6957      0.00000
    398       4.7429      0.00000
    399       4.9221      0.00000
    400       5.0546      0.00000
 k-point     3 :       0.0000    0.0000    0.0000
  band No.  band energies     occupation
    389       0.3354      2.00000
    390       0.3773      2.00000
    391       0.3985      2.00000
    392       0.4430      2.00000
    393       0.6571      2.00000
    394       0.8345      2.00000
    395       4.2171      0.00000
    396       4.6355      0.00000
    397       4.6551      0.00000
    398       4.7774      0.00000
    399       5.0016      0.00000
    400       5.0633      0.00000
```

Pattern 3, forward: 12 cycles, energy −1335.5889 eV, root mean square force 0.288 eV/Å.

```
 k-point     2 :      -0.3333    0.3333   -0.5000
  band No.  band energies     occupation
    389       0.3415      2.00000
    390       0.4267      2.00000
    391       0.4947      2.00000
    392       0.5402      2.00000
    393       0.5948      2.00000
    394       0.7815      2.00000
    395       4.1938      0.00000
    396       4.4499      0.00000
    397       4.6154      0.00000
    398       4.8053      0.00000
    399       4.8966      0.00000
    400       4.9667      0.00000
 k-point     3 :       0.0000    0.0000    0.0000
  band No.  band energies     occupation
    389       0.3238      2.00000
    390       0.4090      2.00000
    391       0.4968      2.00000
    392       0.5364      2.00000
    393       0.5848      2.00000
    394       0.7772      2.00000
    395       4.1509      0.00000
    396       4.5031      0.00000
    397       4.6082      0.00000
    398       4.7604      0.00000
    399       4.8636      0.00000
    400       5.0194      0.00000
```

Pattern 3, reversed: 12 cycles, energy −1335.5816 eV, root mean square force 0.291 eV/Å.

```
 k-point     2 :      -0.3333    0.3333   -0.5000
  band No.  band energies     occupation
    389       0.3746      2.00000
    390       0.4741      2.00000
    391       0.5148      2.00000
    392       0.5464      2.00000
    393       0.5940      2.00000
    394       0.7680      2.00000
    395       4.1393      0.00000
    396       4.6214      0.00000
    397       4.7043      0.00000
    398       4.7864      0.00000
    399       4.9304      0.00000
    400       5.1163      0.00000
 k-point     3 :       0.0000    0.0000    0.0000
  band No.  band energies     occupation
    389       0.3664      2.00000
    390       0.4654      2.00000
    391       0.5158      2.00000
    392       0.5403      2.00000
    393       0.5853      2.00000
    394       0.7649      2.00000
    395       4.0978      0.00000
    396       4.5539      0.00000
    397       4.7502      0.00000
    398       4.8646      0.00000
    399       5.0274      0.00000
    400       5.0815      0.00000
```

| Pattern | Separation, forward (eV) | Reversed (eV) | Their mean (eV) | Less that at rest (meV) | Valence edge's shift (meV) | Conduction edge's shift (meV) |
| --- | --- | --- | --- | --- | --- | --- |
| 1 | 3.4759 | 3.4272 | 3.4516 | −88.1 | +35.0 | −53.2 |
| 2 | 3.4478 | 3.3799 | 3.4139 | −125.8 | +74.3 | −51.5 |
| 3 | 3.3694 | 3.3298 | 3.3496 | −190.1 | +72.1 | −118.1 |

The mean shift of the gap is −134.7 meV, with a standard error of 29.8 meV over the 3 patterns.

#### Main supercell at 150 K

Pattern 1, forward: 12 cycles, energy −1334.6401 eV, root mean square force 0.316 eV/Å.

```
 k-point     2 :      -0.3333    0.3333   -0.5000
  band No.  band energies     occupation
    389       0.4994      2.00000
    390       0.5643      2.00000
    391       0.5905      2.00000
    392       0.6677      2.00000
    393       0.7078      2.00000
    394       0.8732      2.00000
    395       4.2411      0.00000
    396       4.5688      0.00000
    397       4.6732      0.00000
    398       4.7747      0.00000
    399       4.8999      0.00000
    400       5.0709      0.00000
 k-point     3 :       0.0000    0.0000    0.0000
  band No.  band energies     occupation
    389       0.5056      2.00000
    390       0.5613      2.00000
    391       0.5686      2.00000
    392       0.6687      2.00000
    393       0.6954      2.00000
    394       0.8680      2.00000
    395       4.1571      0.00000
    396       4.5703      0.00000
    397       4.7040      0.00000
    398       4.8171      0.00000
    399       4.9338      0.00000
    400       5.0587      0.00000
```

Pattern 1, reversed: 12 cycles, energy −1334.6185 eV, root mean square force 0.334 eV/Å.

```
 k-point     2 :      -0.3333    0.3333   -0.5000
  band No.  band energies     occupation
    389       0.2749      2.00000
    390       0.3571      2.00000
    391       0.3930      2.00000
    392       0.4334      2.00000
    393       0.5954      2.00000
    394       0.8174      2.00000
    395       4.1309      0.00000
    396       4.3977      0.00000
    397       4.5177      0.00000
    398       4.6317      0.00000
    399       4.7815      0.00000
    400       4.9101      0.00000
 k-point     3 :       0.0000    0.0000    0.0000
  band No.  band energies     occupation
    389       0.2618      2.00000
    390       0.3503      2.00000
    391       0.3846      2.00000
    392       0.4219      2.00000
    393       0.5968      2.00000
    394       0.8154      2.00000
    395       4.0966      0.00000
    396       4.4023      0.00000
    397       4.5357      0.00000
    398       4.6208      0.00000
    399       4.8825      0.00000
    400       4.9305      0.00000
```

Pattern 2, forward: 12 cycles, energy −1334.6028 eV, root mean square force 0.326 eV/Å.

```
 k-point     2 :      -0.3333    0.3333   -0.5000
  band No.  band energies     occupation
    389       0.4694      2.00000
    390       0.5042      2.00000
    391       0.5170      2.00000
    392       0.5410      2.00000
    393       0.5875      2.00000
    394       0.7642      2.00000
    395       4.1311      0.00000
    396       4.3947      0.00000
    397       4.6598      0.00000
    398       4.7879      0.00000
    399       4.8942      0.00000
    400       4.9926      0.00000
 k-point     3 :       0.0000    0.0000    0.0000
  band No.  band energies     occupation
    389       0.4641      2.00000
    390       0.4913      2.00000
    391       0.5143      2.00000
    392       0.5422      2.00000
    393       0.5747      2.00000
    394       0.7583      2.00000
    395       4.1056      0.00000
    396       4.3912      0.00000
    397       4.6789      0.00000
    398       4.7596      0.00000
    399       4.9051      0.00000
    400       4.9802      0.00000
```

Pattern 2, reversed: 12 cycles, energy −1334.6152 eV, root mean square force 0.340 eV/Å.

```
 k-point     2 :      -0.3333    0.3333   -0.5000
  band No.  band energies     occupation
    389       0.3693      2.00000
    390       0.4065      2.00000
    391       0.4612      2.00000
    392       0.4757      2.00000
    393       0.6442      2.00000
    394       0.9367      2.00000
    395       4.2497      0.00000
    396       4.4506      0.00000
    397       4.5969      0.00000
    398       4.7191      0.00000
    399       4.8832      0.00000
    400       5.0595      0.00000
 k-point     3 :       0.0000    0.0000    0.0000
  band No.  band energies     occupation
    389       0.3647      2.00000
    390       0.3844      2.00000
    391       0.4265      2.00000
    392       0.4817      2.00000
    393       0.6389      2.00000
    394       0.9363      2.00000
    395       4.1563      0.00000
    396       4.4898      0.00000
    397       4.6678      0.00000
    398       4.6908      0.00000
    399       4.9307      0.00000
    400       5.0464      0.00000
```

Pattern 3, forward: 12 cycles, energy −1334.5644 eV, root mean square force 0.326 eV/Å.

```
 k-point     2 :      -0.3333    0.3333   -0.5000
  band No.  band energies     occupation
    389       0.3856      2.00000
    390       0.4419      2.00000
    391       0.5368      2.00000
    392       0.5565      2.00000
    393       0.6339      2.00000
    394       0.8506      2.00000
    395       4.1220      0.00000
    396       4.3358      0.00000
    397       4.5245      0.00000
    398       4.7863      0.00000
    399       4.8490      0.00000
    400       4.9125      0.00000
 k-point     3 :       0.0000    0.0000    0.0000
  band No.  band energies     occupation
    389       0.3603      2.00000
    390       0.4255      2.00000
    391       0.5324      2.00000
    392       0.5588      2.00000
    393       0.6231      2.00000
    394       0.8488      2.00000
    395       4.0823      0.00000
    396       4.4097      0.00000
    397       4.4844      0.00000
    398       4.7375      0.00000
    399       4.8197      0.00000
    400       4.9481      0.00000
```

Pattern 3, reversed: 12 cycles, energy −1334.6794 eV, root mean square force 0.334 eV/Å.

```
 k-point     2 :      -0.3333    0.3333   -0.5000
  band No.  band energies     occupation
    389       0.4554      2.00000
    390       0.4843      2.00000
    391       0.5356      2.00000
    392       0.5500      2.00000
    393       0.6037      2.00000
    394       0.8142      2.00000
    395       4.0822      0.00000
    396       4.5285      0.00000
    397       4.5807      0.00000
    398       4.7607      0.00000
    399       4.9264      0.00000
    400       5.1210      0.00000
 k-point     3 :       0.0000    0.0000    0.0000
  band No.  band energies     occupation
    389       0.4636      2.00000
    390       0.4854      2.00000
    391       0.5356      2.00000
    392       0.5456      2.00000
    393       0.5873      2.00000
    394       0.8130      2.00000
    395       4.0405      0.00000
    396       4.5010      0.00000
    397       4.5954      0.00000
    398       4.8299      0.00000
    399       5.0293      0.00000
    400       5.0905      0.00000
```

| Pattern | Separation, forward (eV) | Reversed (eV) | Their mean (eV) | Less that at rest (meV) | Valence edge's shift (meV) | Conduction edge's shift (meV) |
| --- | --- | --- | --- | --- | --- | --- |
| 1 | 3.2839 | 3.2792 | 3.2815 | −258.2 | +142.6 | −115.6 |
| 2 | 3.3414 | 3.2196 | 3.2805 | −259.2 | +147.7 | −111.4 |
| 3 | 3.2317 | 3.2263 | 3.2290 | −310.7 | +129.7 | −181.0 |

The mean shift of the gap is −276.0 meV, with a standard error of 17.3 meV over the 3 patterns.

#### Main supercell at 300 K

Pattern 1, forward: 12 cycles, energy −1333.0302 eV, root mean square force 0.397 eV/Å.

```
 k-point     2 :      -0.3333    0.3333   -0.5000
  band No.  band energies     occupation
    389       0.5249      2.00000
    390       0.5997      2.00000
    391       0.6863      2.00000
    392       0.7626      2.00000
    393       0.7930      2.00000
    394       0.9727      2.00000
    395       4.1597      0.00000
    396       4.4705      0.00000
    397       4.5885      0.00000
    398       4.6615      0.00000
    399       4.8515      0.00000
    400       4.9992      0.00000
 k-point     3 :       0.0000    0.0000    0.0000
  band No.  band energies     occupation
    389       0.5214      2.00000
    390       0.5872      2.00000
    391       0.6808      2.00000
    392       0.7631      2.00000
    393       0.7834      2.00000
    394       0.9685      2.00000
    395       4.0717      0.00000
    396       4.4960      0.00000
    397       4.5848      0.00000
    398       4.7163      0.00000
    399       4.8612      0.00000
    400       4.9894      0.00000
```

Pattern 1, reversed: 12 cycles, energy −1332.9707 eV, root mean square force 0.433 eV/Å.

```
 k-point     2 :      -0.3333    0.3333   -0.5000
  band No.  band energies     occupation
    389       0.2878      2.00000
    390       0.3834      2.00000
    391       0.4363      2.00000
    392       0.4528      2.00000
    393       0.5891      2.00000
    394       0.8651      2.00000
    395       4.0398      0.00000
    396       4.2725      0.00000
    397       4.4184      0.00000
    398       4.5329      0.00000
    399       4.6764      0.00000
    400       4.8131      0.00000
 k-point     3 :       0.0000    0.0000    0.0000
  band No.  band energies     occupation
    389       0.2728      2.00000
    390       0.3804      2.00000
    391       0.4237      2.00000
    392       0.4387      2.00000
    393       0.5921      2.00000
    394       0.8644      2.00000
    395       4.0011      0.00000
    396       4.3008      0.00000
    397       4.4148      0.00000
    398       4.5216      0.00000
    399       4.7684      0.00000
    400       4.8468      0.00000
```

Pattern 2, forward: 12 cycles, energy −1332.9214 eV, root mean square force 0.415 eV/Å.

```
 k-point     2 :      -0.3333    0.3333   -0.5000
  band No.  band energies     occupation
    389       0.5179      2.00000
    390       0.5284      2.00000
    391       0.5686      2.00000
    392       0.6194      2.00000
    393       0.6342      2.00000
    394       0.7964      2.00000
    395       4.0413      0.00000
    396       4.3042      0.00000
    397       4.5747      0.00000
    398       4.7050      0.00000
    399       4.8074      0.00000
    400       4.9139      0.00000
 k-point     3 :       0.0000    0.0000    0.0000
  band No.  band energies     occupation
    389       0.5192      2.00000
    390       0.5194      2.00000
    391       0.5637      2.00000
    392       0.6112      2.00000
    393       0.6310      2.00000
    394       0.7915      2.00000
    395       4.0190      0.00000
    396       4.2994      0.00000
    397       4.6004      0.00000
    398       4.6638      0.00000
    399       4.8229      0.00000
    400       4.9217      0.00000
```

Pattern 2, reversed: 12 cycles, energy −1332.9322 eV, root mean square force 0.441 eV/Å.

```
 k-point     2 :      -0.3333    0.3333   -0.5000
  band No.  band energies     occupation
    389       0.3749      2.00000
    390       0.4307      2.00000
    391       0.5373      2.00000
    392       0.5751      2.00000
    393       0.6761      2.00000
    394       1.0327      2.00000
    395       4.1707      0.00000
    396       4.3084      0.00000
    397       4.4811      0.00000
    398       4.6887      0.00000
    399       4.8287      0.00000
    400       4.9975      0.00000
 k-point     3 :       0.0000    0.0000    0.0000
  band No.  band energies     occupation
    389       0.3696      2.00000
    390       0.4129      2.00000
    391       0.5023      2.00000
    392       0.5876      2.00000
    393       0.6691      2.00000
    394       1.0336      2.00000
    395       4.0721      0.00000
    396       4.3359      0.00000
    397       4.5655      0.00000
    398       4.6532      0.00000
    399       4.8520      0.00000
    400       4.9843      0.00000
```

Pattern 3, forward: 12 cycles, energy −1332.7195 eV, root mean square force 0.447 eV/Å.

```
 k-point     2 :      -0.3333    0.3333   -0.5000
  band No.  band energies     occupation
    389       0.4187      2.00000
    390       0.4927      2.00000
    391       0.5143      2.00000
    392       0.6113      2.00000
    393       0.6956      2.00000
    394       0.9201      2.00000
    395       4.0030      0.00000
    396       4.1930      0.00000
    397       4.3906      0.00000
    398       4.7133      0.00000
    399       4.7816      0.00000
    400       4.8483      0.00000
 k-point     3 :       0.0000    0.0000    0.0000
  band No.  band energies     occupation
    389       0.4083      2.00000
    390       0.4682      2.00000
    391       0.5099      2.00000
    392       0.6140      2.00000
    393       0.6891      2.00000
    394       0.9197      2.00000
    395       3.9628      0.00000
    396       4.2945      0.00000
    397       4.3211      0.00000
    398       4.6853      0.00000
    399       4.7543      0.00000
    400       4.8330      0.00000
```

Pattern 3, reversed: 12 cycles, energy −1333.0742 eV, root mean square force 0.433 eV/Å.

```
 k-point     2 :      -0.3333    0.3333   -0.5000
  band No.  band energies     occupation
    389       0.4896      2.00000
    390       0.5179      2.00000
    391       0.5688      2.00000
    392       0.6208      2.00000
    393       0.6761      2.00000
    394       0.8624      2.00000
    395       3.9917      0.00000
    396       4.3776      0.00000
    397       4.5029      0.00000
    398       4.7101      0.00000
    399       4.8906      0.00000
    400       5.0984      0.00000
 k-point     3 :       0.0000    0.0000    0.0000
  band No.  band energies     occupation
    389       0.4898      2.00000
    390       0.5222      2.00000
    391       0.5683      2.00000
    392       0.6233      2.00000
    393       0.6621      2.00000
    394       0.8621      2.00000
    395       3.9522      0.00000
    396       4.4108      0.00000
    397       4.4568      0.00000
    398       4.7705      0.00000
    399       4.9838      0.00000
    400       5.0471      0.00000
```

| Pattern | Separation, forward (eV) | Reversed (eV) | Their mean (eV) | Less that at rest (meV) | Valence edge's shift (meV) | Conduction edge's shift (meV) |
| --- | --- | --- | --- | --- | --- | --- |
| 1 | 3.0990 | 3.1360 | 3.1175 | −422.2 | +216.2 | −206.0 |
| 2 | 3.2226 | 3.0394 | 3.1310 | −408.7 | +211.8 | −196.8 |
| 3 | 3.0427 | 3.0898 | 3.0663 | −473.4 | +188.6 | −284.9 |

The mean shift of the gap is −434.8 meV, with a standard error of 19.7 meV over the 3 patterns.

### The small supercell, of 42 atoms

At rest its 394 electrons fill 197 bands. VASP's settings, its cycles and its levels round the gap were:

```
ENCUT = 500
EDIFF = 1.26e-05
NBANDS = 235
ISMEAR = 0
SIGMA = 0.02
METAGGA = R2SCAN
LUSE_VDW = True
BPARAM = 11.95
CPARAM = 0.0093
ISYM = -1
```

```
       N       E                     dE             d eps       ncg     rms          rms(c)
DAV:   1    -0.668415320464E+03   -0.66842E+03   -0.94656E+00  2370   0.180E+01    0.853E+00
DAV:   2    -0.668309876173E+03    0.10544E+00   -0.99809E-01  2415   0.164E+01    0.587E+00
DAV:   3    -0.668316181714E+03   -0.63055E-02   -0.18580E-01  2655   0.450E+00    0.143E+00
DAV:   4    -0.668316855260E+03   -0.67355E-03   -0.46741E-02  2625   0.175E+00    0.533E-01
DAV:   5    -0.668316296716E+03    0.55854E-03   -0.10647E-02  2640   0.752E-01    0.341E-01
DAV:   6    -0.668316364105E+03   -0.67390E-04   -0.28119E-03  2550   0.467E-01    0.163E-01
DAV:   7    -0.668316454825E+03   -0.90719E-04   -0.54090E-04  2535   0.267E-01    0.483E-02
DAV:   8    -0.668316456225E+03   -0.14007E-05   -0.93538E-05  1890   0.908E-02    0.308E-02
DAV:   9    -0.668316429784E+03    0.26441E-04   -0.22536E-05  1290   0.718E-02    0.110E-02
DAV:  10    -0.668316433430E+03   -0.36462E-05   -0.74374E-05  1665   0.278E-02    0.869E-03
DAV:  11    -0.668316433807E+03   -0.37673E-06   -0.53847E-06  1050   0.211E-02    0.716E-03
DAV:  12    -0.668316432093E+03    0.17139E-05   -0.27394E-06   990   0.182E-02
   1 F= -.66831643E+03 E0= -.66831643E+03  d E =-.440224E-45
```

```
 k-point     2 :       0.0000    0.3333   -0.5000
  band No.  band energies     occupation
    192       0.1317      2.00000
    193       0.1898      2.00000
    194       0.3632      2.00000
    195       0.3910      2.00000
    196       0.4773      2.00000
    197       0.7021      2.00000
    198       4.2971      0.00000
    199       4.8133      0.00000
    200       5.0383      0.00000
    201       5.2400      0.00000
    202       5.3388      0.00000
    203       5.4661      0.00000
 k-point     3 :       0.0000    0.0000    0.0000
  band No.  band energies     occupation
    192       0.1247      2.00000
    193       0.1829      2.00000
    194       0.3375      2.00000
    195       0.3909      2.00000
    196       0.4729      2.00000
    197       0.6798      2.00000
    198       4.2421      0.00000
    199       4.7996      0.00000
    200       5.0463      0.00000
    201       5.1478      0.00000
    202       5.3030      0.00000
    203       5.4975      0.00000
```

In the supercell's zone the valence edge lies at (0, 0.333, −0.5), and the conduction edge at Γ. The gap at rest is 4.2421 − 0.7021 = 3.5400 eV, the energy is −668.3164 eV, and the root mean square force 0.008 eV/Å.

Vibrations mix levels that are closer than a phonon's energy, which here reaches 44 meV. So each edge is followed as the mean of a group of levels, cut off at the widest spacing that starts within 44 meV of the edge and ends beyond 35 meV. That is one level for the valence edge, at 0.7021 eV, and one level for the conduction edge, at 4.2421 eV. Their separation at rest is 3.5400 eV, and its change is taken as the gap's shift.

#### Small supercell at 300 K

Pattern 1, forward: 12 cycles, energy −666.3732 eV, root mean square force 0.487 eV/Å.

```
 k-point     2 :       0.0000    0.3333   -0.5000
  band No.  band energies     occupation
    192       0.0708      2.00000
    193       0.3192      2.00000
    194       0.4882      2.00000
    195       0.5021      2.00000
    196       0.5783      2.00000
    197       0.6802      2.00000
    198       3.9803      0.00000
    199       4.3415      0.00000
    200       4.9146      0.00000
    201       5.1239      0.00000
    202       5.2720      0.00000
    203       5.4675      0.00000
 k-point     3 :       0.0000    0.0000    0.0000
  band No.  band energies     occupation
    192       0.0694      2.00000
    193       0.3078      2.00000
    194       0.4743      2.00000
    195       0.5094      2.00000
    196       0.5673      2.00000
    197       0.6666      2.00000
    198       3.8899      0.00000
    199       4.3807      0.00000
    200       4.9390      0.00000
    201       5.0466      0.00000
    202       5.2236      0.00000
    203       5.4854      0.00000
```

Pattern 1, reversed: 12 cycles, energy −666.4773 eV, root mean square force 0.373 eV/Å.

```
 k-point     2 :       0.0000    0.3333   -0.5000
  band No.  band energies     occupation
    192       0.2081      2.00000
    193       0.2937      2.00000
    194       0.4171      2.00000
    195       0.4629      2.00000
    196       0.5282      2.00000
    197       0.8845      2.00000
    198       3.9222      0.00000
    199       4.7420      0.00000
    200       4.9888      0.00000
    201       5.0433      0.00000
    202       5.2105      0.00000
    203       5.2882      0.00000
 k-point     3 :       0.0000    0.0000    0.0000
  band No.  band energies     occupation
    192       0.1913      2.00000
    193       0.3096      2.00000
    194       0.4036      2.00000
    195       0.4564      2.00000
    196       0.5392      2.00000
    197       0.8427      2.00000
    198       3.9069      0.00000
    199       4.7227      0.00000
    200       4.9487      0.00000
    201       5.0218      0.00000
    202       5.2133      0.00000
    203       5.3432      0.00000
```

Pattern 2, forward: 12 cycles, energy −666.5553 eV, root mean square force 0.373 eV/Å.

```
 k-point     2 :       0.0000    0.3333   -0.5000
  band No.  band energies     occupation
    192       0.1476      2.00000
    193       0.2273      2.00000
    194       0.2963      2.00000
    195       0.3545      2.00000
    196       0.5201      2.00000
    197       0.7854      2.00000
    198       4.0765      0.00000
    199       4.4994      0.00000
    200       4.8620      0.00000
    201       4.9850      0.00000
    202       5.1347      0.00000
    203       5.2862      0.00000
 k-point     3 :       0.0000    0.0000    0.0000
  band No.  band energies     occupation
    192       0.1248      2.00000
    193       0.2381      2.00000
    194       0.2914      2.00000
    195       0.3358      2.00000
    196       0.5054      2.00000
    197       0.7741      2.00000
    198       4.0232      0.00000
    199       4.5173      0.00000
    200       4.8598      0.00000
    201       4.9790      0.00000
    202       5.0291      0.00000
    203       5.2596      0.00000
```

Pattern 2, reversed: 12 cycles, energy −666.5512 eV, root mean square force 0.427 eV/Å.

```
 k-point     2 :       0.0000    0.3333   -0.5000
  band No.  band energies     occupation
    192       0.1071      2.00000
    193       0.2796      2.00000
    194       0.3683      2.00000
    195       0.5148      2.00000
    196       0.5820      2.00000
    197       0.6972      2.00000
    198       4.2221      0.00000
    199       4.6968      0.00000
    200       4.9615      0.00000
    201       5.1846      0.00000
    202       5.2695      0.00000
    203       5.5799      0.00000
 k-point     3 :       0.0000    0.0000    0.0000
  band No.  band energies     occupation
    192       0.1004      2.00000
    193       0.2625      2.00000
    194       0.3269      2.00000
    195       0.5095      2.00000
    196       0.5751      2.00000
    197       0.6844      2.00000
    198       4.1598      0.00000
    199       4.6537      0.00000
    200       4.9722      0.00000
    201       5.1119      0.00000
    202       5.2975      0.00000
    203       5.5224      0.00000
```

| Pattern | Separation, forward (eV) | Reversed (eV) | Their mean (eV) | Less that at rest (meV) | Valence edge's shift (meV) | Conduction edge's shift (meV) |
| --- | --- | --- | --- | --- | --- | --- |
| 1 | 3.2097 | 3.0224 | 3.1160 | −424.0 | +80.3 | −343.7 |
| 2 | 3.2378 | 3.4626 | 3.3502 | −189.8 | +39.2 | −150.6 |

The mean shift of the gap is −306.9 meV, with a standard error of 117.1 meV over the 2 patterns.

### Wider groups of levels

Displacements also make the edge's levels repel those a little further out. That narrows the gap in the real crystal too, but a supercell holds only a few of those levels, and one that happens to lie close can push far too hard. In a flat band the outermost level is also just that of the site which the displacements favour most. The mean of a wider group, cut off at the widest spacing between 0.15 and 0.35 eV from the edge, has none of these effects among its own levels, real or not, though it keeps those with deeper ones, and may take in other bands that move differently. Its difference from the edge's own shift is counted as an error. In the main supercell the wide groups have 2 and 1 of the valence and conduction levels, whose means lie 3.5621 eV apart at rest. In the small supercell the wide groups have 1 and 1 of the valence and conduction levels, whose means lie 3.5400 eV apart at rest.

| Supercell | T (K) | Pattern | Separation, forward (eV) | Reversed (eV) | Their mean less that at rest (meV) |
| --- | --- | --- | --- | --- | --- |
| Main | 0 | 1 | 3.5304 | 3.4694 | −62.2 |
| Main | 0 | 2 | 3.5209 | 3.4689 | −67.3 |
| Main | 0 | 3 | 3.4627 | 3.4168 | −122.4 |
| Main | 150 | 1 | 3.3666 | 3.3902 | −183.7 |
| Main | 150 | 2 | 3.4297 | 3.3659 | −164.3 |
| Main | 150 | 3 | 3.3400 | 3.3316 | −226.4 |
| Main | 300 | 1 | 3.1888 | 3.2740 | −330.7 |
| Main | 300 | 2 | 3.3037 | 3.2177 | −301.4 |
| Main | 300 | 3 | 3.1550 | 3.1829 | −393.2 |
| Small | 300 | 1 | 3.2097 | 3.0224 | −424.0 |
| Small | 300 | 2 | 3.2378 | 3.4626 | −189.8 |

### The amplitudes against DFT's forces

The displaced supercells also test the amplitudes. DFT's forces F do the work W = −F·u against the displacements u, which for harmonic motion is twice the energy E above rest. So 2E − W/2 is the quadratic part of DFT's energy, which should equal the potential's harmonic energy, and W/2 − E is the quartic part.

| T (K) | Pattern | Potential's harmonic energy (eV) | E, mean of the pair (eV) | W, mean of the pair (eV) | Quadratic part (eV) | Quartic part (eV) |
| --- | --- | --- | --- | --- | --- | --- |
| 0 | 1 | 1.037 | 1.048 | 2.104 | 1.044 | 0.004 |
| 0 | 2 | 1.037 | 1.049 | 2.115 | 1.041 | 0.008 |
| 0 | 3 | 1.037 | 1.040 | 2.098 | 1.032 | 0.009 |
| 150 | 1 | 1.921 | 1.996 | 4.082 | 1.951 | 0.045 |
| 150 | 2 | 1.921 | 2.017 | 4.173 | 1.946 | 0.070 |
| 150 | 3 | 1.921 | 2.004 | 4.178 | 1.918 | 0.085 |
| 300 | 1 | 3.386 | 3.625 | 7.620 | 3.440 | 0.185 |
| 300 | 2 | 3.386 | 3.699 | 7.909 | 3.443 | 0.256 |
| 300 | 3 | 3.386 | 3.729 | 8.217 | 3.349 | 0.380 |

The mean work over twice the potential's mean harmonic energy is r = 1.015 at 0 K, r = 1.079 at 150 K and r = 1.169 at 300 K. A ratio above 1, from either part, means that DFT's own amplitudes would be smaller. Their squares, and with them the shift, go as 1/√r at 0 K and nearer to 1/r when warm.

### Polar waves longer than the supercell

A periodic supercell holds no wave longer than itself, and so misses the long-range field of those longitudinal optical phonons, which binds a free electron and a free hole. That part is added by Fröhlich's model, to lowest order, over a sphere of wave vectors with the volume of the supercell's zone. Its radius is q = (6π²/2511)^(1/3) = 0.2868 Å⁻¹. A phonon of energy ħω and strength s moves an edge of mass m into the gap by s (e²k/π) [(n + 1) arctan(q/k) + (n/2) ln|(q − k)/(q + k)|], where k = √(2mω/ħ), n is its Bose occupation and e² = 14.400 eV Å. The second term, for absorption, works against the first, so this part need not grow on warming. Its singularity at q = k is rounded off over a tenth of k.

The phonons and strengths are the poles of the inverse of the direction-averaged permittivity, from this structure's Born charges, modes at Γ and electronic permittivity, ε∞ = 2.907. Those three are taken from the calculation of the permittivity and Born charges, by perturbation theory and finite displacements. The strengths add up to 0.1814, which is 1/ε∞ less the inverse of the static permittivity. The bands' curvatures are second differences of VASP's r²SCAN levels in the relaxed structure, at each edge and 0.05 Å⁻¹ to either side of it:

| Inverse mass (1/mₑ) | Along x | Along y | Along z |
| --- | --- | --- | --- |
| Holes | 0.199 | 0.084 | 0.016 |
| Electrons | 1.333 | 0.136 | 1.050 |

The masses are the inverses of these, and are capped at 50 electron masses. An inverse mass under 0.1 means that the level moves by under 1 meV over that step, or the wrong way, so it shows little more than that the band is flat there. The formula is averaged over 400 directions d, along each of which the inverse mass is the sum of d²/m over x, y and z.

| Phonon (meV) | Strength s | Hole at 0 K (meV) | Electron at 0 K (meV) | Hole at 150 K (meV) | Electron at 150 K (meV) | Hole at 300 K (meV) | Electron at 300 K (meV) |
| --- | --- | --- | --- | --- | --- | --- | --- |
| 2.03 | 0.0037 | 1.7 | 0.7 | 9.3 | 4.4 | 17.5 | 8.4 |
| 2.61 | 0.0040 | 2.1 | 0.8 | 8.6 | 4.2 | 15.8 | 8.0 |
| 2.84 | 0.0014 | 0.8 | 0.3 | 2.9 | 1.4 | 5.3 | 2.7 |
| 3.00 | 0.0007 | 0.4 | 0.2 | 1.4 | 0.7 | 2.6 | 1.4 |
| 3.08 | 0.0012 | 0.6 | 0.3 | 2.2 | 1.1 | 4.0 | 2.1 |
| 3.24 | 0.0012 | 0.7 | 0.3 | 2.3 | 1.2 | 4.1 | 2.2 |
| 3.33 | 0.0003 | 0.2 | 0.1 | 0.6 | 0.3 | 1.0 | 0.6 |
| 3.39 | 0.0018 | 1.1 | 0.4 | 3.3 | 1.7 | 5.9 | 3.2 |
| 3.49 | 0.0031 | 1.8 | 0.7 | 5.4 | 2.9 | 9.6 | 5.3 |
| 3.88 | 0.0030 | 1.8 | 0.8 | 5.0 | 2.7 | 8.7 | 5.0 |
| 4.08 | 0.0001 | 0.1 | 0.0 | 0.2 | 0.1 | 0.4 | 0.2 |
| 4.24 | 0.0009 | 0.5 | 0.2 | 1.4 | 0.8 | 2.3 | 1.4 |
| 4.35 | 0.0014 | 0.8 | 0.4 | 2.1 | 1.1 | 3.5 | 2.1 |
| 4.45 | 0.0009 | 0.6 | 0.2 | 1.4 | 0.8 | 2.4 | 1.4 |
| 4.49 | 0.0015 | 1.0 | 0.4 | 2.3 | 1.3 | 3.9 | 2.3 |
| 4.85 | 0.0002 | 0.1 | 0.1 | 0.3 | 0.2 | 0.5 | 0.3 |
| 4.96 | 0.0004 | 0.3 | 0.1 | 0.6 | 0.3 | 0.9 | 0.6 |
| 5.10 | 0.0005 | 0.3 | 0.1 | 0.7 | 0.4 | 1.1 | 0.7 |
| 5.33 | 0.0004 | 0.3 | 0.1 | 0.5 | 0.3 | 0.8 | 0.5 |
| 5.47 | 0.0011 | 0.7 | 0.3 | 1.4 | 0.8 | 2.2 | 1.4 |
| 5.56 | 0.0005 | 0.3 | 0.1 | 0.6 | 0.4 | 1.0 | 0.7 |
| 5.63 | 0.0007 | 0.5 | 0.2 | 0.9 | 0.5 | 1.4 | 0.9 |
| 5.71 | 0.0005 | 0.3 | 0.1 | 0.6 | 0.4 | 0.9 | 0.6 |
| 5.97 | 0.0004 | 0.3 | 0.1 | 0.5 | 0.3 | 0.8 | 0.6 |
| 6.08 | 0.0006 | 0.4 | 0.2 | 0.7 | 0.5 | 1.1 | 0.8 |
| 6.16 | 0.0002 | 0.1 | 0.1 | 0.2 | 0.1 | 0.3 | 0.2 |
| 6.38 | 0.0005 | 0.4 | 0.2 | 0.6 | 0.4 | 0.9 | 0.7 |
| 6.75 | 0.0003 | 0.2 | 0.1 | 0.4 | 0.2 | 0.5 | 0.4 |
| 6.81 | 0.0011 | 0.8 | 0.4 | 1.2 | 0.8 | 1.8 | 1.4 |
| 7.11 | 0.0003 | 0.2 | 0.1 | 0.3 | 0.2 | 0.5 | 0.4 |
| 7.20 | 0.0010 | 0.7 | 0.3 | 1.1 | 0.7 | 1.5 | 1.2 |
| 7.33 | 0.0012 | 0.9 | 0.4 | 1.3 | 0.9 | 1.9 | 1.5 |
| 7.48 | 0.0008 | 0.6 | 0.3 | 0.8 | 0.6 | 1.2 | 0.9 |
| 7.64 | 0.0011 | 0.9 | 0.4 | 1.2 | 0.8 | 1.7 | 1.3 |
| 7.76 | 0.0004 | 0.3 | 0.1 | 0.4 | 0.3 | 0.6 | 0.5 |
| 7.87 | 0.0018 | 1.4 | 0.6 | 1.9 | 1.2 | 2.6 | 2.1 |
| 8.34 | 0.0003 | 0.3 | 0.1 | 0.3 | 0.2 | 0.4 | 0.4 |
| 8.46 | 0.0017 | 1.3 | 0.6 | 1.6 | 1.1 | 2.2 | 1.8 |
| 8.85 | 0.0005 | 0.4 | 0.2 | 0.5 | 0.4 | 0.7 | 0.6 |
| 8.92 | 0.0018 | 1.4 | 0.7 | 1.8 | 1.2 | 2.3 | 2.0 |
| 8.98 | 0.0006 | 0.5 | 0.2 | 0.6 | 0.4 | 0.8 | 0.7 |
| 9.32 | 0.0005 | 0.4 | 0.2 | 0.5 | 0.3 | 0.6 | 0.5 |
| 9.70 | 0.0015 | 1.2 | 0.6 | 1.4 | 1.0 | 1.7 | 1.6 |
| 9.83 | 0.0010 | 0.8 | 0.4 | 0.9 | 0.6 | 1.1 | 1.0 |
| 9.97 | 0.0007 | 0.6 | 0.3 | 0.7 | 0.5 | 0.8 | 0.8 |
| 10.23 | 0.0025 | 2.1 | 1.0 | 2.3 | 1.6 | 2.7 | 2.6 |
| 10.44 | 0.0012 | 1.0 | 0.5 | 1.1 | 0.8 | 1.3 | 1.3 |
| 10.58 | 0.0016 | 1.3 | 0.6 | 1.4 | 1.0 | 1.6 | 1.6 |
| 10.71 | 0.0007 | 0.6 | 0.3 | 0.7 | 0.5 | 0.8 | 0.7 |
| 10.86 | 0.0010 | 0.8 | 0.4 | 0.9 | 0.6 | 1.0 | 1.0 |
| 11.15 | 0.0003 | 0.3 | 0.1 | 0.3 | 0.2 | 0.3 | 0.3 |
| 11.17 | 0.0006 | 0.5 | 0.2 | 0.5 | 0.4 | 0.6 | 0.6 |
| 11.30 | 0.0004 | 0.3 | 0.2 | 0.4 | 0.3 | 0.4 | 0.4 |
| 11.45 | 0.0005 | 0.4 | 0.2 | 0.4 | 0.3 | 0.5 | 0.5 |
| 11.74 | 0.0002 | 0.2 | 0.1 | 0.2 | 0.1 | 0.2 | 0.2 |
| 12.09 | 0.0010 | 0.8 | 0.4 | 0.8 | 0.6 | 0.9 | 0.9 |
| 12.18 | 0.0011 | 0.9 | 0.4 | 0.9 | 0.7 | 1.0 | 1.0 |
| 12.61 | 0.0004 | 0.4 | 0.2 | 0.4 | 0.3 | 0.4 | 0.4 |
| 12.70 | 0.0005 | 0.5 | 0.2 | 0.5 | 0.3 | 0.5 | 0.5 |
| 13.20 | 0.0002 | 0.2 | 0.1 | 0.2 | 0.1 | 0.2 | 0.2 |
| 13.33 | 0.0002 | 0.1 | 0.1 | 0.1 | 0.1 | 0.1 | 0.2 |
| 13.52 | 0.0005 | 0.5 | 0.2 | 0.5 | 0.3 | 0.5 | 0.5 |
| 13.67 | 0.0014 | 1.2 | 0.6 | 1.2 | 0.9 | 1.2 | 1.3 |
| 13.77 | 0.0004 | 0.3 | 0.2 | 0.3 | 0.2 | 0.3 | 0.3 |
| 14.20 | 0.0004 | 0.3 | 0.2 | 0.3 | 0.2 | 0.3 | 0.3 |
| 14.42 | 0.0038 | 3.3 | 1.6 | 3.3 | 2.3 | 3.1 | 3.4 |
| 14.71 | 0.0019 | 1.7 | 0.8 | 1.7 | 1.2 | 1.6 | 1.7 |
| 14.87 | 0.0005 | 0.4 | 0.2 | 0.4 | 0.3 | 0.4 | 0.4 |
| 15.07 | 0.0005 | 0.5 | 0.2 | 0.5 | 0.3 | 0.4 | 0.5 |
| 15.22 | 0.0027 | 2.4 | 1.2 | 2.3 | 1.6 | 2.2 | 2.3 |
| 15.71 | 0.0005 | 0.4 | 0.2 | 0.4 | 0.3 | 0.4 | 0.4 |
| 15.82 | 0.0043 | 3.9 | 2.0 | 3.8 | 2.6 | 3.4 | 3.7 |
| 16.01 | 0.0024 | 2.2 | 1.1 | 2.0 | 1.4 | 1.9 | 2.0 |
| 16.50 | 0.0005 | 0.5 | 0.2 | 0.4 | 0.3 | 0.4 | 0.4 |
| 16.69 | 0.0033 | 3.1 | 1.6 | 2.9 | 2.0 | 2.6 | 2.8 |
| 16.90 | 0.0002 | 0.2 | 0.1 | 0.2 | 0.1 | 0.2 | 0.2 |
| 17.04 | 0.0018 | 1.6 | 0.8 | 1.6 | 1.1 | 1.4 | 1.5 |
| 17.26 | 0.0028 | 2.6 | 1.3 | 2.5 | 1.7 | 2.2 | 2.4 |
| 17.46 | 0.0006 | 0.5 | 0.3 | 0.5 | 0.3 | 0.4 | 0.5 |
| 17.61 | 0.0023 | 2.1 | 1.1 | 2.0 | 1.4 | 1.7 | 1.9 |
| 17.92 | 0.0064 | 6.0 | 3.1 | 5.6 | 3.8 | 4.9 | 5.3 |
| 18.30 | 0.0058 | 5.5 | 2.8 | 5.1 | 3.5 | 4.4 | 4.8 |
| 18.56 | 0.0008 | 0.7 | 0.4 | 0.7 | 0.5 | 0.6 | 0.6 |
| 18.65 | 0.0029 | 2.8 | 1.4 | 2.6 | 1.7 | 2.2 | 2.4 |
| 18.86 | 0.0026 | 2.5 | 1.3 | 2.3 | 1.6 | 2.0 | 2.1 |
| 19.25 | 0.0073 | 7.0 | 3.6 | 6.5 | 4.4 | 5.5 | 6.0 |
| 20.15 | 0.0009 | 0.9 | 0.5 | 0.8 | 0.6 | 0.7 | 0.8 |
| 20.44 | 0.0126 | 12.1 | 6.3 | 11.2 | 7.5 | 9.3 | 10.1 |
| 25.27 | 0.0022 | 2.2 | 1.2 | 2.0 | 1.3 | 1.6 | 1.6 |
| 27.84 | 0.0031 | 3.2 | 1.8 | 3.0 | 1.9 | 2.4 | 2.3 |
| 28.26 | 0.0015 | 1.5 | 0.8 | 1.4 | 0.9 | 1.2 | 1.1 |
| 29.26 | 0.0003 | 0.3 | 0.2 | 0.3 | 0.2 | 0.2 | 0.2 |
| 29.79 | 0.0014 | 1.5 | 0.8 | 1.4 | 0.9 | 1.1 | 1.1 |
| 30.24 | 0.0013 | 1.4 | 0.8 | 1.3 | 0.8 | 1.1 | 1.0 |
| 30.38 | 0.0014 | 1.5 | 0.8 | 1.4 | 0.9 | 1.2 | 1.1 |
| 31.54 | 0.0011 | 1.2 | 0.7 | 1.1 | 0.7 | 0.9 | 0.8 |
| 32.08 | 0.0067 | 7.0 | 4.0 | 6.7 | 4.2 | 5.6 | 5.0 |
| 32.84 | 0.0002 | 0.2 | 0.1 | 0.2 | 0.1 | 0.2 | 0.2 |
| 33.68 | 0.0010 | 1.1 | 0.6 | 1.1 | 0.7 | 0.9 | 0.8 |
| 34.06 | 0.0003 | 0.3 | 0.2 | 0.3 | 0.2 | 0.3 | 0.2 |
| 34.35 | 0.0015 | 1.6 | 0.9 | 1.6 | 1.0 | 1.3 | 1.1 |
| 34.43 | 0.0007 | 0.7 | 0.4 | 0.7 | 0.4 | 0.6 | 0.5 |
| 34.60 | 0.0042 | 4.4 | 2.6 | 4.3 | 2.7 | 3.6 | 3.1 |
| 37.01 | 0.0004 | 0.4 | 0.2 | 0.4 | 0.2 | 0.3 | 0.3 |
| 37.57 | 0.0004 | 0.4 | 0.2 | 0.4 | 0.2 | 0.3 | 0.3 |
| 37.71 | 0.0002 | 0.2 | 0.1 | 0.2 | 0.1 | 0.2 | 0.2 |
| 37.79 | 0.0006 | 0.6 | 0.4 | 0.6 | 0.4 | 0.5 | 0.4 |
| 38.76 | 0.0007 | 0.7 | 0.4 | 0.7 | 0.4 | 0.6 | 0.5 |
| 38.99 | 0.0005 | 0.6 | 0.3 | 0.5 | 0.3 | 0.5 | 0.4 |
| 39.20 | 0.0001 | 0.1 | 0.1 | 0.1 | 0.1 | 0.1 | 0.1 |
| 39.61 | 0.0003 | 0.3 | 0.2 | 0.3 | 0.2 | 0.3 | 0.2 |
| 39.83 | 0.0018 | 1.9 | 1.1 | 1.9 | 1.2 | 1.7 | 1.3 |
| 40.15 | 0.0033 | 3.6 | 2.1 | 3.5 | 2.2 | 3.1 | 2.4 |
| 40.52 | 0.0042 | 4.6 | 2.7 | 4.5 | 2.8 | 4.0 | 3.1 |
| 40.89 | 0.0026 | 2.9 | 1.7 | 2.8 | 1.7 | 2.5 | 1.9 |
| 41.78 | 0.0008 | 0.9 | 0.5 | 0.8 | 0.5 | 0.8 | 0.6 |
| 42.13 | 0.0014 | 1.6 | 0.9 | 1.5 | 1.0 | 1.4 | 1.1 |
| 42.41 | 0.0040 | 4.4 | 2.6 | 4.3 | 2.7 | 3.8 | 2.9 |
| 43.62 | 0.0024 | 2.7 | 1.6 | 2.6 | 1.6 | 2.4 | 1.8 |
| Sum | 0.1814 | 160.7 | 82.7 | 197.9 | 123.0 | 232.8 | 181.9 |

Both edges move into the gap, so its shift is minus their sum. A band isn't parabolic over the whole sphere, so the sum is repeated with every mass halved and doubled, and the larger change is its error bar.

| T (K) | Shift of the gap (meV) | With the masses halved | Doubled | Error bar |
| --- | --- | --- | --- | --- |
| 0 | −243.4 | −197.4 | −290.5 | 47.0 |
| 150 | −320.8 | −278.3 | −347.4 | 42.5 |
| 300 | −414.7 | −387.0 | −407.3 | 27.7 |

Fröhlich's coupling constant, the sum of s e²k/2ħω averaged over directions, is 21.03 for holes and 7.22 for electrons with these masses. The carriers' calculation uses its own bands' thermally averaged masses and one effective phonon, so its constants differ.

### Thermal expansion

The supercells keep the static lattice. In the calculation of compression and biaxial strain, VASP's relaxations under pressure changed this polymorph's gap by dE/d ln V = 0.43 eV. The calculation of thermal expansion and heat capacity works to first order in the phonons' Grüneisen tensors, in the structure search's learned potential, which isn't PET-MAD. It gave the volume's expansion coefficient, in 10⁻⁶/K, as 108.8 at 100 K, 120.4 at 200 K and 123.3 at 300 K. That is joined by straight lines from zero at 0 K and integrated. This leaves out the expansion by zero-point motion, and takes the cell to swell in the shape in which it shrinks under pressure.

| T (K) | ΔV/V | Shift of the gap (meV) |
| --- | --- | --- |
| 150 | 0.01103 | 0.43 eV × 0.01103 = +4.8 |
| 300 | 0.02908 | 0.43 eV × 0.02908 = +12.5 |

### Error bars and the sum

The sampling error is the standard error over the patterns. The error from the choice of levels is the difference from the wide groups' mean shifts, of −84.0 meV at 0 K, −191.5 meV at 150 K and −341.8 meV at 300 K. The error from the size is the difference between the two supercells' wide groups at 300 K, |−341.8 − (−306.9)| = 34.9 meV, or that difference's standard error of 120.2 meV if it is more. It includes the smaller supercell's sampling noise and its coarser sum over the electrons' wave vectors, and tests no direction in which the two are equally long. At another temperature it is multiplied by the ratio of the wide groups' shifts, capped at 2. The error from the amplitudes is the shift times |1/√r − 1| at 0 K, and times |1/r − 1| above.

| T (K) | Sampling (meV) | Choice of levels (meV) | Supercell's size, by the wider groups (meV) | Amplitudes (meV) | In quadrature (meV) | DFT's restoring work over the harmonic one |
| --- | --- | --- | --- | --- | --- | --- |
| 0 | 29.8 | 50.7 | 29.5 | 1.0 | 65.8 | 1.01 |
| 150 | 17.3 | 84.5 | 67.3 | 20.1 | 111.3 | 1.08 |
| 300 | 19.7 | 93.0 | 120.2 | 62.8 | 165.6 | 1.17 |

The parts add up as follows, and their bars in quadrature.

| T (K) | In the supercell (meV) | By longer polar waves (meV) | By expansion (meV) | In all (meV) |
| --- | --- | --- | --- | --- |
| 0 | −135 ± 66 | −243 ± 47 | 0 | −378 ± 81 |
| 150 | −276 ± 111 | −321 ± 42 | +5 | −592 ± 119 |
| 300 | −435 ± 166 | −415 ± 28 | +13 | −837 ± 168 |

Between 150 and 300 K the slope is (−837 − (−592))/150 = −1.633 meV/K. The patterns' own slopes in the supercell are −1.094, −0.997 and −1.085 meV/K, with a standard error of 0.031. The errors from the levels, the size and the amplitudes change between those temperatures by 0.056, 0.352 and 0.284 meV/K, and all four in quadrature give ±0.457 meV/K.

If one phonon of energy E did it all, the supercell's shift would be A coth(E/2kT). A least-squares fit to the three temperatures gives A = −144.0 meV and E = 17.2 meV, and misses by at most 29.0 meV. Fitted one at a time, the patterns give 11.4, 17.1 and 22.8 meV, a standard error of 3.3. Fitted in the same way, the wider groups of levels give 13.1. The supercell's mean phonon has 16.7 meV.

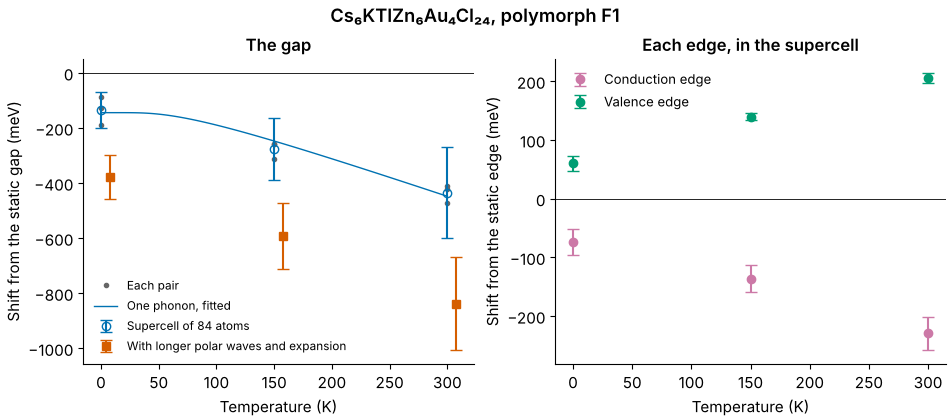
The gap's shift from its value with the atoms at rest, with its error bars (left), and each edge's shift in the main supercell, with its standard error (right). Points of one temperature are set a little apart.

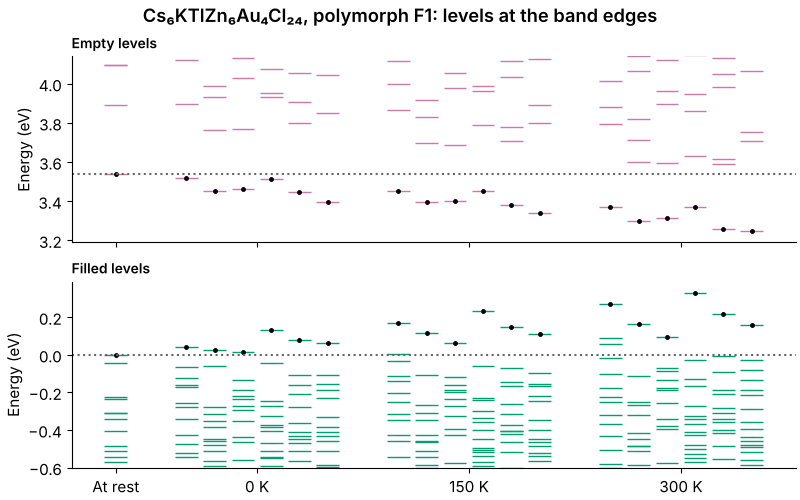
The levels at each band edge's wave vector in the main supercell, at rest and in each displaced arrangement that is used, measured from the highest filled level at rest. Black dots are the means that stand for the edges, and the dotted lines are those at rest.

### Limits

No bar covers the functional's error in the coupling, or the error of the expansion's part. Self-trapping and spin–orbit coupling are left out. Each edge is followed at one wave vector, and another may pass it.

Fröhlich's coupling constant is 21.0 for holes and 7.2 for electrons, from the masses at the very edges and summed over all polar phonons (thermally averaged masses and one effective phonon, as used for mobility, give other values). The longer polar waves are taken only to lowest order, which no bar covers.

The longer polar waves' part is for a free electron and a free hole, and would be smaller for a bound pair. Its bar is from halving and doubling the masses.

The expansion by zero-point motion is left out.

Harmonic motion would pass 25 pm at 600 K, so no harmonic displacements were made above 300 K.

### Wall time and hardware

Phonons by finite displacements in PET-MAD, supercells of 84 and 42 atoms: 92 s of wall time on 16 virtual x86-64 CPUs (AMD EPYC), loading included
VASP, r²SCAN+rVV10, self-consistent supercell of 84 atoms: a median of 22 min of wall time each (13 to 47 over 19 runs, to the nearest minute), on 60 virtual x86-64 CPUs of shared hosts
VASP, r²SCAN+rVV10, self-consistent supercell of 42 atoms: a median of 4 min of wall time each (2 to 14 over 5 runs, to the nearest minute), on 60 virtual x86-64 CPUs of shared hosts

## Molecular dynamics of Cs6KTlZn6Au4Cl24, polymorph F1

Classical molecular dynamics in a learned interatomic potential, by velocity Verlet with stochastic rescaling of the velocities and of the cell, which sample the constant-temperature, constant-pressure ensemble. It asks whether the structure survives heat, where it melts, and how its atoms move. The nuclei are classical, which overstates the heat capacity and the expansion of light or stiffly bound atoms near room temperature, and understates their motion. The potential has no explicit electrons. The runs last tens of picoseconds in small boxes, so surviving them shows that nothing happens quickly, and says nothing of slow decomposition.

Polymorph F1 has several orderings. Only F1-1 was run, and it stands for orderings that have 100% of the weight at 300 K. No run is long enough for the orderings to come to equilibrium, so each keeps the one that it began with unless atoms are seen to move.

### The box

Relaxed again in the learned potential, the cell has 42 atoms, with a = 9.517, b = 9.779 and c = 14.042 Å, α = 82.2°, β = 77.3° and γ = 89.6°. Its volume is 30.060 Å³ per atom, 0.5% more than in r²SCAN+rVV10. This is the smallest cell with its shortest edges, and all directions below refer to it.

| Atom | Element | x | y | z |
| --- | --- | --- | --- | --- |
| 1 | Cl | 0.7225 | 0.6612 | 0.7372 |
| 2 | Cl | 0.2403 | 0.7040 | 0.4522 |
| 3 | Cl | 0.1436 | 0.7034 | 0.7266 |
| 4 | Cl | 0.9766 | 0.1706 | 0.7718 |
| 5 | Cl | 0.8399 | 0.5748 | 0.0366 |
| 6 | Cl | 0.5200 | 0.7688 | 0.1779 |
| 7 | Cl | 0.3979 | 0.6938 | 0.9457 |
| 8 | Cl | 0.7066 | 0.9421 | 0.9282 |
| 9 | Cl | 0.1876 | 0.3342 | 0.9123 |
| 10 | Cl | 0.5790 | 0.2855 | 0.8304 |
| 11 | Cl | 0.4390 | 0.2951 | 0.1460 |
| 12 | Cl | 0.3296 | 0.0207 | 0.0324 |
| 13 | Cl | 0.0800 | 0.3058 | 0.3712 |
| 14 | Cl | 0.6984 | 0.3118 | 0.5247 |
| 15 | Cl | 0.7772 | 0.3265 | 0.2527 |
| 16 | Cl | 0.1288 | 0.6868 | 0.1807 |
| 17 | Cl | 0.5117 | 0.0455 | 0.3467 |
| 18 | Cl | 0.9379 | 0.0199 | 0.1491 |
| 19 | Cl | 0.8467 | 0.9976 | 0.4329 |
| 20 | Cl | 0.6910 | 0.6725 | 0.3957 |
| 21 | Cl | 0.4982 | 0.8285 | 0.5863 |
| 22 | Cl | 0.3396 | 0.0333 | 0.7776 |
| 23 | Cl | 0.1747 | 0.0346 | 0.5550 |
| 24 | Cl | 0.3042 | 0.3613 | 0.6158 |
| 25 | K | 0.4182 | 0.5382 | 0.7505 |
| 26 | Zn | 0.5021 | 0.8522 | 0.0207 |
| 27 | Zn | 0.8433 | 0.2440 | 0.3923 |
| 28 | Zn | 0.1995 | 0.1570 | 0.6815 |
| 29 | Zn | 0.6319 | 0.8954 | 0.4257 |
| 30 | Zn | 0.3643 | 0.1835 | 0.8915 |
| 31 | Zn | 0.2555 | 0.8134 | 0.5795 |
| 32 | Cs | 0.7215 | 0.0204 | 0.6855 |
| 33 | Cs | 0.7825 | 0.2488 | 0.0038 |
| 34 | Cs | 0.0555 | 0.8540 | 0.9455 |
| 35 | Cs | 0.1985 | 0.9829 | 0.2886 |
| 36 | Cs | 0.9688 | 0.4809 | 0.5953 |
| 37 | Cs | 0.4419 | 0.4136 | 0.3672 |
| 38 | Au | 0.7803 | 0.6138 | 0.8871 |
| 39 | Au | 0.7329 | 0.8892 | 0.1706 |
| 40 | Au | 0.4259 | 0.4929 | 0.0448 |
| 41 | Au | 0.9071 | 0.6829 | 0.2831 |
| 42 | Tl | 0.0868 | 0.3935 | 0.1416 |

It was repeated 2×2×2 times, which gives 336 atoms and a box 18.6 Å wide at its narrowest. The time step was 3 fs, set by the lightest atom.

### Heating until it flows

Three independent runs began at 100 K and were heated at 20 K/ps at zero pressure, with the cell free to change size and shape. The first run's table has every element. Each row is a mean over 2 ps. An element's order is the projection of its 20 strongest Bragg amplitudes on those of the crystal at rest, Re Σ F(hkl) F₀(hkl)* / Σ |F₀(hkl)|². Vibration lowers it gently, and melting takes it to 0. Its move is the mean squared shift, in Å², of its atoms' mean positions since two rows before. The order counts as lost from where its mean over the atoms stays under 0.25, which sliding layers or turning groups can bring about too. The box flows from where every element's move stays over 1.5 Å².

| T (K) | Enthalpy (meV/atom) | V (Å³/atom) | Cl order | K order | Zn order | Cs order | Au order | Tl order | Mean order | Cl move | K move | Zn move | Cs move | Au move | Tl move |
| --- | --- | --- | --- | --- | --- | --- | --- | --- | --- | --- | --- | --- | --- | --- | --- |
| 120 | 0.0 | 30.367 | 0.97 | 0.99 | 0.98 | 0.97 | 0.97 | 0.99 | 0.97 | 0.00 | 0.00 | 0.00 | 0.00 | 0.00 | 0.00 |
| 160 | 10.0 | 30.595 | 0.95 | 0.99 | 0.97 | 0.96 | 0.96 | 0.99 | 0.96 | 0.00 | 0.01 | 0.00 | 0.01 | 0.00 | 0.00 |
| 199 | 19.3 | 30.554 | 0.94 | 0.99 | 0.97 | 0.95 | 0.95 | 0.99 | 0.95 | 0.01 | 0.01 | 0.00 | 0.01 | 0.01 | 0.01 |
| 239 | 31.2 | 30.896 | 0.92 | 0.98 | 0.95 | 0.94 | 0.94 | 0.98 | 0.93 | 0.01 | 0.00 | 0.00 | 0.01 | 0.01 | 0.00 |
| 279 | 42.5 | 31.098 | 0.91 | 0.97 | 0.94 | 0.92 | 0.92 | 0.98 | 0.92 | 0.01 | 0.01 | 0.01 | 0.02 | 0.02 | 0.02 |
| 319 | 50.9 | 31.061 | 0.89 | 0.97 | 0.94 | 0.92 | 0.92 | 0.97 | 0.91 | 0.01 | 0.02 | 0.01 | 0.01 | 0.01 | 0.02 |
| 358 | 62.0 | 31.264 | 0.87 | 0.94 | 0.92 | 0.89 | 0.89 | 0.97 | 0.88 | 0.02 | 0.06 | 0.01 | 0.03 | 0.02 | 0.01 |
| 398 | 75.6 | 31.399 | 0.86 | 0.93 | 0.91 | 0.89 | 0.90 | 0.97 | 0.88 | 0.03 | 0.08 | 0.02 | 0.03 | 0.02 | 0.04 |
| 438 | 85.5 | 31.440 | 0.83 | 0.94 | 0.89 | 0.88 | 0.87 | 0.96 | 0.86 | 0.04 | 0.06 | 0.02 | 0.04 | 0.03 | 0.03 |
| 478 | 96.2 | 31.745 | 0.82 | 0.91 | 0.89 | 0.85 | 0.85 | 0.96 | 0.85 | 0.04 | 0.06 | 0.02 | 0.05 | 0.04 | 0.04 |
| 518 | 106.9 | 31.598 | 0.78 | 0.88 | 0.86 | 0.83 | 0.81 | 0.95 | 0.81 | 0.07 | 0.21 | 0.04 | 0.07 | 0.07 | 0.07 |
| 557 | 116.9 | 31.975 | 0.80 | 0.92 | 0.86 | 0.85 | 0.84 | 0.95 | 0.82 | 0.05 | 0.06 | 0.03 | 0.07 | 0.04 | 0.09 |
| 597 | 132.5 | 32.376 | 0.74 | 0.86 | 0.83 | 0.83 | 0.78 | 0.93 | 0.78 | 0.13 | 0.24 | 0.10 | 0.15 | 0.12 | 0.25 |
| 637 | 140.7 | 32.548 | 0.75 | 0.91 | 0.81 | 0.81 | 0.79 | 0.94 | 0.78 | 0.08 | 0.08 | 0.08 | 0.11 | 0.09 | 0.10 |
| 677 | 159.7 | 33.087 | 0.69 | 0.85 | 0.77 | 0.77 | 0.76 | 0.92 | 0.73 | 0.18 | 0.21 | 0.15 | 0.15 | 0.15 | 0.31 |
| 716 | 168.2 | 33.195 | 0.64 | 0.82 | 0.76 | 0.75 | 0.70 | 0.90 | 0.69 | 0.23 | 0.27 | 0.20 | 0.24 | 0.34 | 0.34 |
| 756 | 182.0 | 33.654 | 0.56 | 0.86 | 0.70 | 0.72 | 0.58 | 0.84 | 0.62 | 0.47 | 0.43 | 0.36 | 0.34 | 0.47 | 0.81 |
| 796 | 200.6 | 34.268 | 0.55 | 0.78 | 0.66 | 0.64 | 0.61 | 0.83 | 0.60 | 0.56 | 0.58 | 0.37 | 0.48 | 0.76 | 0.66 |
| 836 | 209.3 | 34.809 | 0.53 | 0.78 | 0.67 | 0.64 | 0.61 | 0.86 | 0.59 | 0.69 | 0.66 | 0.44 | 0.54 | 0.66 | 0.79 |
| 876 | 227.0 | 35.399 | 0.41 | 0.75 | 0.57 | 0.51 | 0.44 | 0.78 | 0.47 | 1.13 | 1.10 | 0.70 | 1.28 | 1.38 | 1.60 |
| 915 | 244.8 | 35.612 | 0.26 | 0.67 | 0.37 | 0.35 | 0.29 | 0.66 | 0.31 | 2.13 | 1.78 | 1.37 | 1.63 | 1.89 | 1.81 |
| 955 | 265.4 | 36.686 | 0.16 | 0.61 | 0.25 | 0.29 | 0.19 | 0.62 | 0.22 | 2.97 | 2.38 | 2.00 | 1.83 | 1.83 | 2.60 |
| 995 | 283.9 | 37.580 | 0.05 | 0.42 | 0.13 | 0.16 | 0.08 | 0.51 | 0.10 | 4.72 | 3.39 | 2.96 | 3.90 | 3.38 | 3.83 |
| 1035 | 299.1 | 37.050 | 0.00 | 0.34 | 0.11 | 0.09 | 0.11 | 0.45 | 0.06 | 5.47 | 11.42 | 3.23 | 5.65 | 4.92 | 2.91 |
| 1074 | 302.3 | 37.596 | 0.01 | 0.25 | 0.06 | -0.01 | 0.02 | 0.20 | 0.02 | 8.49 | 10.94 | 7.05 | 9.77 | 5.80 | 9.42 |
| 1114 | 324.6 | 39.140 | -0.03 | 0.12 | 0.03 | 0.03 | 0.02 | 0.11 | 0.00 | 9.66 | 8.32 | 6.84 | 9.31 | 7.14 | 10.87 |
| 1154 | 349.9 | 40.723 | 0.00 | 0.00 | 0.03 | 0.02 | 0.02 | 0.17 | 0.01 | 11.10 | 16.78 | 7.53 | 9.44 | 9.58 | 9.06 |
| 1194 | 364.4 | 41.745 | -0.01 | -0.03 | 0.01 | -0.02 | -0.01 | 0.07 | -0.01 | 12.14 | 13.79 | 8.38 | 14.91 | 10.66 | 7.51 |
| 1234 | 370.8 | 41.521 | 0.01 | 0.02 | -0.01 | 0.00 | -0.01 | 0.03 | 0.01 | 14.12 | 10.08 | 10.91 | 15.05 | 8.96 | 14.11 |
| 1273 | 385.0 | 41.633 | 0.01 | 0.13 | -0.01 | 0.02 | 0.01 | 0.05 | 0.01 | 20.59 | 13.10 | 17.55 | 16.30 | 15.58 | 17.18 |

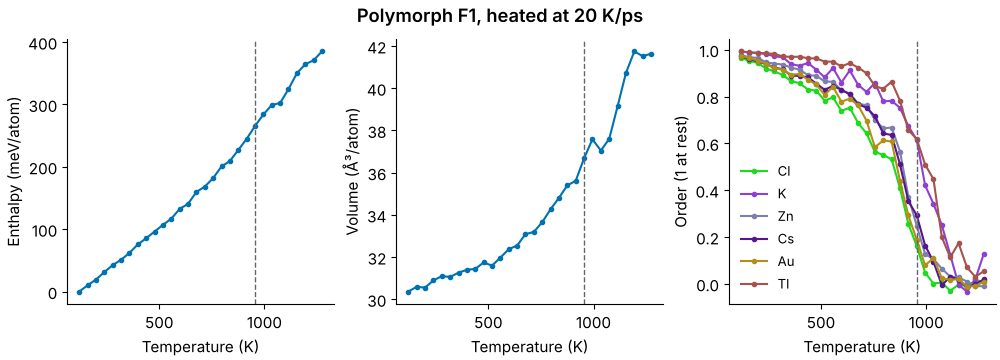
The enthalpy (from the first point), volume and each element's order as polymorph F1 is heated at 20 K/ps in the learned potential. The dashed line, at 955 K, is where the order's mean over the atoms falls under 0.25 for good.

Heated at 20 K/ps, the crystal lost its order at about 955 K and flowed from there. A perfect crystal with no surface superheats at this rate, so it would melt below where it flowed.

Another run, with the order's mean over the atoms, and the least move among the elements:

| T (K) | Enthalpy (meV/atom) | V (Å³/atom) | Mean order | Move |
| --- | --- | --- | --- | --- |
| 120 | 0.0 | 30.359 | 0.96 | 0.00 |
| 160 | 10.7 | 30.439 | 0.96 | 0.01 |
| 199 | 21.1 | 30.574 | 0.94 | 0.01 |
| 239 | 31.7 | 30.904 | 0.93 | 0.01 |
| 279 | 41.9 | 31.277 | 0.91 | 0.01 |
| 319 | 52.7 | 31.458 | 0.89 | 0.02 |
| 358 | 64.7 | 31.445 | 0.89 | 0.01 |
| 398 | 78.7 | 31.432 | 0.86 | 0.02 |
| 438 | 87.5 | 31.892 | 0.87 | 0.02 |
| 478 | 96.4 | 31.763 | 0.86 | 0.02 |
| 518 | 106.1 | 32.102 | 0.82 | 0.03 |
| 557 | 121.4 | 32.403 | 0.78 | 0.06 |
| 597 | 132.7 | 32.554 | 0.76 | 0.05 |
| 637 | 144.3 | 32.787 | 0.77 | 0.09 |
| 677 | 156.9 | 33.598 | 0.74 | 0.09 |
| 716 | 170.8 | 33.954 | 0.64 | 0.18 |
| 756 | 187.4 | 34.506 | 0.56 | 0.44 |
| 796 | 205.9 | 34.583 | 0.56 | 0.28 |
| 836 | 218.0 | 34.637 | 0.48 | 0.54 |
| 876 | 242.6 | 35.108 | 0.37 | 0.72 |
| 915 | 249.0 | 36.461 | 0.24 | 1.42 |
| 955 | 273.7 | 37.904 | 0.20 | 1.87 |
| 995 | 294.3 | 39.289 | 0.10 | 3.91 |
| 1035 | 303.4 | 40.013 | 0.03 | 6.18 |
| 1074 | 323.9 | 40.996 | 0.03 | 6.67 |
| 1114 | 336.9 | 41.660 | 0.00 | 8.20 |
| 1154 | 354.4 | 42.559 | 0.01 | 6.53 |
| 1194 | 377.7 | 43.038 | -0.01 | 10.21 |

Another run, with the order's mean over the atoms, and the least move among the elements:

| T (K) | Enthalpy (meV/atom) | V (Å³/atom) | Mean order | Move |
| --- | --- | --- | --- | --- |
| 120 | 0.0 | 30.407 | 0.97 | 0.00 |
| 160 | 10.1 | 30.436 | 0.96 | 0.01 |
| 199 | 20.1 | 30.597 | 0.95 | 0.00 |
| 239 | 30.1 | 30.824 | 0.93 | 0.00 |
| 279 | 41.0 | 30.900 | 0.92 | 0.01 |
| 319 | 50.6 | 31.490 | 0.90 | 0.02 |
| 358 | 63.5 | 31.598 | 0.87 | 0.02 |
| 398 | 76.6 | 31.678 | 0.86 | 0.03 |
| 438 | 88.3 | 31.957 | 0.85 | 0.04 |
| 478 | 99.6 | 31.919 | 0.83 | 0.04 |
| 518 | 109.9 | 32.002 | 0.79 | 0.08 |
| 557 | 120.7 | 32.163 | 0.80 | 0.06 |
| 597 | 133.6 | 32.820 | 0.77 | 0.10 |
| 637 | 145.0 | 33.214 | 0.77 | 0.06 |
| 677 | 156.9 | 33.367 | 0.74 | 0.11 |
| 716 | 175.8 | 33.893 | 0.67 | 0.14 |
| 756 | 187.2 | 33.890 | 0.61 | 0.32 |
| 796 | 199.4 | 34.109 | 0.55 | 0.42 |
| 836 | 224.4 | 34.753 | 0.45 | 0.65 |
| 876 | 235.4 | 35.240 | 0.38 | 0.91 |
| 915 | 246.9 | 35.850 | 0.28 | 1.49 |
| 955 | 264.6 | 36.361 | 0.19 | 2.35 |
| 995 | 278.0 | 37.327 | 0.09 | 4.06 |
| 1035 | 307.3 | 38.108 | 0.03 | 4.49 |
| 1074 | 323.8 | 39.793 | 0.04 | 6.21 |
| 1114 | 321.8 | 39.997 | 0.02 | 7.95 |
| 1154 | 354.2 | 40.814 | 0.00 | 8.90 |
| 1194 | 373.7 | 41.064 | 0.01 | 9.25 |
| 1234 | 386.0 | 42.164 | 0.02 | 12.65 |
| 1273 | 393.6 | 43.862 | 0.00 | 13.64 |

Read in the same way, the runs give:

| Run | Order lost (K) | Flows (K) |
| --- | --- | --- |
| 1 | 955 | 955 |
| 2 | 915 | 955 |
| 3 | 955 | 955 |

Over 3 independent heating runs the order was lost at 942 ± 20 K. That error is the runs' scatter, and leaves out the potential's own. It is the standard error of the mean, or half the step between rows if that is larger.

### The crystal beside its own melt

A second copy of the box was melted, and cooled to 800 K. That melt and the crystal were each followed there for 8 ps at zero pressure. The enthalpy is from the crystal at rest. Errors are from five blocks, and are doubled, since blocks so short are correlated.

|  | Enthalpy (meV/atom) | V (Å³/atom) |
| --- | --- | --- |
| Crystal | 239.8 ± 11.3 | 35.218 ± 0.803 |
| Melt | 274.4 ± 4.9 | 39.193 ± 0.607 |

So the heat of melting at that temperature is 274.4 − 239.8 = 35 ± 12 meV per atom, and the volume changes by 39.193/35.218 − 1 = 11%. A melt that is thick at that temperature may not have had time to settle, which those errors leave out.

A surface takes away the barrier to melting, so such a melt was stacked on a slab of the crystal 38.6 Å thick, cut across the a axis where that leaves the least dipole. That gave 1008 atoms, 61.2 Å long, with two interfaces of 596 Å². Copies settled for 4 ps at each temperature and then ran for 40 ps at zero pressure. Melting takes up heat and freezing gives it out, so the enthalpy shows which side grows. The table has it in meV per atom, from the mean of each run's first three values.

| Time (ps) | 390 K | 470 K | 550 K | 620 K | 700 K | 780 K | 860 K | 940 K | 1010 K |
| --- | --- | --- | --- | --- | --- | --- | --- | --- | --- |
| 1 | 3.3 | -0.3 | 2.0 | 2.1 | 1.3 | 0.2 | 1.0 | -0.4 | -6.8 |
| 3 | -0.5 | 0.5 | -0.2 | 0.0 | -0.7 | -0.5 | -2.9 | -0.6 | 6.7 |
| 5 | -2.8 | -0.2 | -1.9 | -2.1 | -0.6 | 0.3 | 1.9 | 1.0 | 0.1 |
| 7 | -5.1 | -3.9 | -2.2 | -1.1 | -1.1 | 1.7 | -0.7 | -0.1 | -1.9 |
| 9 | -3.6 | -5.6 | -4.0 | 1.4 | 0.0 | 3.5 | 7.7 | 1.6 | -1.0 |
| 11 | -4.4 | -2.9 | -3.9 | 4.0 | 4.4 | 2.0 | 12.7 | 2.9 | 1.2 |
| 13 | -3.3 | -4.4 | -3.1 | -0.9 | 3.8 | 2.1 | 8.7 | 10.2 | -3.1 |
| 15 | -7.4 | -4.5 | -3.2 | 1.7 | 5.0 | 4.0 | 6.1 | 10.8 | -2.2 |
| 17 | -9.6 | -5.5 | -5.5 | 3.0 | 2.9 | 8.1 | 11.6 | 1.6 | -0.6 |
| 19 | -9.3 | -7.2 | -5.0 | 4.2 | 6.2 | 7.4 | 12.7 | -1.8 | 1.6 |
| 21 | -8.8 | -8.5 | -3.1 | 3.7 | 7.4 | 8.9 | 13.9 | 4.9 | 5.6 |
| 23 | -7.0 | -7.4 | -3.8 | 0.7 | 7.2 | 4.4 | 11.3 | 8.1 | 0.8 |
| 25 | -7.9 | -10.5 | -6.8 | 2.4 | 7.0 | 8.0 | 9.5 | 11.6 | 2.7 |
| 27 | -8.6 | -11.3 | -7.0 | 3.0 | 6.6 | 8.8 | 16.8 | 9.5 | 3.5 |
| 29 | -8.7 | -11.1 | -4.3 | 2.1 | 10.4 | 4.0 | 14.6 | 4.4 | 2.1 |
| 31 | -8.2 | -11.6 | -2.6 | 4.2 | 5.0 | 4.2 | 12.8 | 6.3 | 2.5 |
| 33 | -10.4 | -12.4 | -5.3 | 3.2 | 6.5 | 3.9 | 11.9 | 6.4 | 5.7 |
| 35 | -7.2 | -9.6 | -5.5 | 1.2 | 9.4 | 5.8 | 12.9 | 4.7 | 1.2 |
| 37 | -8.9 | -10.0 | -4.8 | 4.3 | 7.8 | 1.4 | 16.4 | 0.8 | 3.5 |
| 39 | -9.7 | -8.9 | -7.3 | 3.8 | 10.7 | -1.1 | 11.3 | 3.4 | 5.5 |

The mean of the last three values, over the heat of melting of 35 meV per atom, is the run's rise, which is about the share of the box that melted between those times. It misses what melted sooner, so it can be small in a hot run whose slab has gone. Its error is from the scatter between successive values, taken 1.6 times since they are correlated. The table also gives the share of each element's atoms in the slab that ended within 1.5 Å of where they began, and the share of the melt's atoms within 0.7 Å of the crystal's lattice, carried on beyond its faces, at the start and at the end. A run melts if its rise is over 6% and over twice its error. If instead no element kept 30% of its places, its slab counts as gone, by melting while it settled, provided that a colder run melted. Otherwise it has only left its places, as sliding would do too. It grows if half the melt ends on the lattice, or if the enthalpy fell by 6% and the share on the lattice rose by 10 points, since a cold melt also gives out heat by relaxing.

| T (K) | Rise (%) | Cl kept (%) | K kept (%) | Zn kept (%) | Cs kept (%) | Au kept (%) | Tl kept (%) | Melt on the lattice (%) | Verdict |
| --- | --- | --- | --- | --- | --- | --- | --- | --- | --- |
| 390 | -25 ± 5 | 93 | 94 | 96 | 86 | 91 | 81 | 2 to 3 | steady |
| 470 | -27 ± 4 | 84 | 94 | 88 | 83 | 84 | 88 | 1 to 2 | steady |
| 550 | -17 ± 4 | 82 | 81 | 85 | 78 | 83 | 75 | 1 to 2 | steady |
| 620 | 9 ± 6 | 47 | 44 | 60 | 61 | 47 | 38 | 1 to 1 | steady |
| 700 | 27 ± 6 | 5 | 0 | 9 | 2 | 5 | 6 | 2 to 1 | melts |
| 780 | 6 ± 7 | 2 | 0 | 4 | 2 | 3 | 12 | 1 to 2 | slab gone |
| 860 | 39 ± 11 | 2 | 0 | 1 | 1 | 2 | 0 | 2 to 2 | melts |
| 940 | 8 ± 10 | 0 | 0 | 0 | 1 | 0 | 0 | 2 to 2 | slab gone |
| 1010 | 10 ± 11 | 1 | 0 | 1 | 0 | 0 | 0 | 2 to 1 | slab gone |

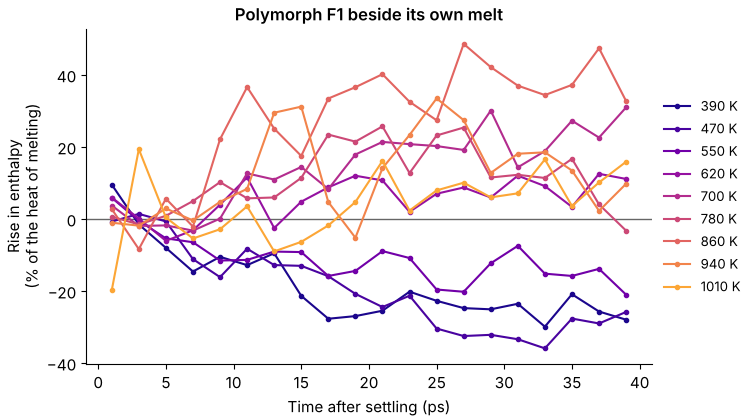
The enthalpy of a box of polymorph F1 and its melt against time, at 9 temperatures, from each run's start and as a share of the heat of melting. A rising line is melting, and a falling one is growth or a relaxing melt. A level line is a slab that neither melts nor grows, or one that has already gone. At 780, 940 and 1010 K the slab had gone, but any rise from the run's start to its end is too small or too uncertain to show by itself that it melted.

Beside its own melt it melted from 700 K, and at 620 K did not clearly melt in 40 ps. It was never seen to grow, so the melting point may be well below 700 K, and below runs in which the slab stood. A complex crystal grows far more slowly than it melts, and a slab this thin can melt a little below the bulk. This is melting to a liquid of the same composition, and a real sample may first split into other compounds, which takes longer than any of these runs.

### Runs at fixed temperatures

Independent runs began from the crystal at rest. Each settled for 10 ps and was measured for 20 ps at zero pressure, and then ran for 20 ps in its mean cell with a weak thermostat, so that the vibrations are undisturbed. The temperatures were chosen from the runs above. The enthalpy is measured from the crystal at rest, and errors are from five blocks.

| T set (K) | T found (K) | Enthalpy (meV/atom) | V (Å³/atom) | a (Å) | b (Å) | c (Å) | α (°) | β (°) | γ (°) |
| --- | --- | --- | --- | --- | --- | --- | --- | --- | --- |
| 300 | 304 | 81.0 ± 0.6 | 31.287 ± 0.048 | 9.691 ± 0.021 | 9.956 ± 0.008 | 14.129 ± 0.015 | 81.50 ± 0.08 | 77.28 ± 0.25 | 90.38 ± 0.04 |
| 375 | 371 | 99.9 ± 0.9 | 31.729 ± 0.046 | 9.720 ± 0.021 | 9.978 ± 0.009 | 14.231 ± 0.024 | 82.21 ± 0.08 | 77.21 ± 0.19 | 90.23 ± 0.12 |
| 450 | 454 | 123.8 ± 1.0 | 32.189 ± 0.042 | 9.699 ± 0.019 | 10.037 ± 0.020 | 14.377 ± 0.014 | 81.78 ± 0.27 | 77.60 ± 0.25 | 90.08 ± 0.18 |
| 500 | 500 | 138.3 ± 0.8 | 32.638 ± 0.124 | 9.780 ± 0.034 | 10.016 ± 0.045 | 14.438 ± 0.040 | 83.35 ± 0.25 | 77.47 ± 0.50 | 89.26 ± 0.31 |
| 575 | 564 | 156.7 ± 0.2 | 32.811 ± 0.042 | 9.757 ± 0.043 | 10.009 ± 0.035 | 14.594 ± 0.044 | 82.04 ± 0.29 | 77.61 ± 0.28 | 88.91 ± 0.19 |

A run that is still changing shows a drift. These are successive tenths of each measured stretch, as the enthalpy in meV per atom and V in Å³ per atom.

| Tenth | 300 K | 375 K | 450 K | 500 K | 575 K |
| --- | --- | --- | --- | --- | --- |
| 1 | 79.5, 31.319 | 101.1, 31.586 | 127.3, 32.283 | 139.0, 32.278 | 161.6, 32.565 |
| 2 | 83.7, 31.375 | 101.3, 31.686 | 122.6, 32.082 | 136.8, 32.244 | 153.1, 33.030 |
| 3 | 83.6, 31.363 | 102.7, 31.881 | 124.9, 32.095 | 135.7, 32.444 | 158.3, 32.846 |
| 4 | 80.8, 31.320 | 100.6, 31.614 | 122.8, 32.159 | 135.6, 32.598 | 155.0, 32.759 |
| 5 | 80.0, 31.416 | 98.1, 31.573 | 124.3, 32.071 | 137.9, 32.684 | 155.4, 32.801 |
| 6 | 80.2, 31.344 | 95.0, 31.738 | 125.4, 32.090 | 138.7, 32.489 | 156.8, 33.043 |
| 7 | 82.7, 31.316 | 100.2, 31.653 | 126.4, 32.254 | 139.9, 32.742 | 154.8, 33.015 |
| 8 | 81.2, 31.183 | 99.7, 31.766 | 124.5, 32.392 | 139.0, 33.122 | 157.9, 32.713 |
| 9 | 82.6, 31.094 | 100.7, 31.967 | 118.9, 32.093 | 143.2, 33.219 | 154.6, 32.746 |
| 10 | 75.1, 31.138 | 99.8, 31.826 | 120.9, 32.370 | 137.3, 32.561 | 159.8, 32.590 |

Straight lines were put through the runs at 300, 375, 450, 500 and 575 K. They take the two coldest runs, and further ones for as long as the framework stands, no element diffuses and the relaxed frame stays within 3 meV per atom of the coldest's (below). A line's slope is Σ (T − T̄) y / Σ (T − T̄)², where T is the temperature found and Σ (T − T̄)² = 42419 K². With y = ln V, the volume's expansion is 8.048/42419 = 190 ± 14 × 10⁻⁶/K. The same for a, b and c gives 29 ± 16, 24 ± 13 and 122 ± 11 × 10⁻⁶/K. With y the enthalpy in meV, the heat capacity is 12401/42419 = 0.2923 meV/K per atom, or 3.39 ± 0.03 k. The errors are from the blocks' errors, or from the points' scatter about the line where that is larger. These are means over that range with classical nuclei, and a classical harmonic crystal has exactly 3 k.

### Whether it survives

The last frame of each run was relaxed at 0 K, cell and all. A crystal that only vibrated returns to its starting energy, one that gathered defects ends above it, and an end below it is a lower structure or distortion that this box can hold. The framework counts as standing if the order's mean over the atoms is over 0.2 and some element's is over 0.3.

| T (K) | Cl order | K order | Zn order | Cs order | Au order | Tl order | Mean order | Relaxed energy (meV/atom) | Relaxed V (Å³/atom) | Atoms off their sites |
| --- | --- | --- | --- | --- | --- | --- | --- | --- | --- | --- |
| 300 | 0.87 | 0.96 | 0.92 | 0.91 | 0.90 | 0.98 | 0.89 | 0.0 | 30.063 | 0 |
| 375 | 0.84 | 0.94 | 0.90 | 0.88 | 0.87 | 0.97 | 0.86 | 0.0 | 30.066 | 0 |
| 450 | 0.80 | 0.94 | 0.88 | 0.83 | 0.85 | 0.96 | 0.83 | 0.0 | 30.065 | 0 |
| 500 | 0.78 | 0.91 | 0.88 | 0.84 | 0.84 | 0.95 | 0.82 | 0.0 | 30.064 | 0 |
| 575 | 0.74 | 0.88 | 0.83 | 0.82 | 0.78 | 0.94 | 0.78 | 1.1 | 30.093 | 1 Au |

The framework stood for 50 ps at 300, 375, 450, 500 and 575 K. Relaxed at 0 K, the last frame from 300, 375, 450 and 500 K returned to the starting structure. That from 575 K ended 1.1 meV per atom above the starting structure, with 1 atom more than 0.7 Å from any starting site of its element. Most K atoms were at some time over 1 Å from their first site at 450, 500 and 575 K, though no D was resolved. Wide swings, groups that turn or tilt, and a few hops can each do that. No element's own diffusion was resolved while the framework stood.

### Thermal motion

The atoms' paths were followed over the last 40 ps of each run.

The mean squared displacement of Cl, in Å²:

| Time (ps) | 300 K | 375 K | 450 K | 500 K | 575 K |
| --- | --- | --- | --- | --- | --- |
| 0.05 | 0.043 | 0.054 | 0.066 | 0.071 | 0.083 |
| 0.10 | 0.109 | 0.137 | 0.171 | 0.182 | 0.213 |
| 0.15 | 0.170 | 0.218 | 0.274 | 0.292 | 0.343 |
| 0.26 | 0.219 | 0.293 | 0.377 | 0.407 | 0.486 |
| 0.46 | 0.295 | 0.412 | 0.537 | 0.582 | 0.702 |
| 0.77 | 0.334 | 0.492 | 0.640 | 0.705 | 0.854 |
| 1.33 | 0.308 | 0.482 | 0.622 | 0.703 | 0.863 |
| 2.29 | 0.292 | 0.410 | 0.566 | 0.634 | 0.801 |
| 3.98 | 0.268 | 0.416 | 0.556 | 0.630 | 0.795 |
| 6.02 | 0.291 | 0.430 | 0.570 | 0.643 | 0.834 |
| 8.01 | 0.264 | 0.418 | 0.572 | 0.640 | 0.817 |
| 10.00 | 0.288 | 0.425 | 0.564 | 0.632 | 0.847 |
| 11.98 | 0.269 | 0.421 | 0.580 | 0.651 | 0.841 |
| 13.97 | 0.298 | 0.421 | 0.580 | 0.664 | 0.841 |
| 16.01 | 0.286 | 0.406 | 0.586 | 0.639 | 0.894 |

The mean squared displacement of K, in Å²:

| Time (ps) | 300 K | 375 K | 450 K | 500 K | 575 K |
| --- | --- | --- | --- | --- | --- |
| 0.05 | 0.046 | 0.058 | 0.071 | 0.074 | 0.086 |
| 0.10 | 0.144 | 0.184 | 0.226 | 0.233 | 0.273 |
| 0.15 | 0.231 | 0.302 | 0.373 | 0.389 | 0.460 |
| 0.26 | 0.322 | 0.451 | 0.563 | 0.607 | 0.734 |
| 0.46 | 0.391 | 0.588 | 0.757 | 0.827 | 1.039 |
| 0.77 | 0.426 | 0.650 | 0.864 | 0.958 | 1.237 |
| 1.33 | 0.398 | 0.654 | 0.941 | 0.949 | 1.323 |
| 2.29 | 0.399 | 0.618 | 0.879 | 0.965 | 1.268 |
| 3.98 | 0.331 | 0.549 | 0.857 | 0.915 | 1.240 |
| 6.02 | 0.378 | 0.628 | 0.830 | 0.888 | 1.317 |
| 8.01 | 0.330 | 0.578 | 0.828 | 0.901 | 1.242 |
| 10.00 | 0.388 | 0.664 | 0.812 | 1.012 | 1.232 |
| 11.98 | 0.318 | 0.610 | 0.903 | 0.880 | 1.335 |
| 13.97 | 0.340 | 0.624 | 0.949 | 1.033 | 1.361 |
| 16.01 | 0.360 | 0.543 | 0.790 | 0.983 | 1.364 |

The mean squared displacement of Zn, in Å²:

| Time (ps) | 300 K | 375 K | 450 K | 500 K | 575 K |
| --- | --- | --- | --- | --- | --- |
| 0.05 | 0.024 | 0.030 | 0.037 | 0.039 | 0.046 |
| 0.10 | 0.066 | 0.083 | 0.101 | 0.108 | 0.126 |
| 0.15 | 0.113 | 0.142 | 0.175 | 0.187 | 0.217 |
| 0.26 | 0.166 | 0.217 | 0.270 | 0.291 | 0.340 |
| 0.46 | 0.200 | 0.276 | 0.357 | 0.391 | 0.461 |
| 0.77 | 0.218 | 0.322 | 0.415 | 0.463 | 0.551 |
| 1.33 | 0.218 | 0.341 | 0.424 | 0.479 | 0.588 |
| 2.29 | 0.198 | 0.280 | 0.373 | 0.435 | 0.538 |
| 3.98 | 0.182 | 0.283 | 0.367 | 0.423 | 0.525 |
| 6.02 | 0.205 | 0.300 | 0.372 | 0.443 | 0.568 |
| 8.01 | 0.182 | 0.280 | 0.381 | 0.446 | 0.554 |
| 10.00 | 0.199 | 0.285 | 0.372 | 0.429 | 0.576 |
| 11.98 | 0.177 | 0.279 | 0.388 | 0.465 | 0.575 |
| 13.97 | 0.200 | 0.280 | 0.382 | 0.454 | 0.585 |
| 16.01 | 0.190 | 0.262 | 0.395 | 0.447 | 0.596 |

The mean squared displacement of Cs, in Å²:

| Time (ps) | 300 K | 375 K | 450 K | 500 K | 575 K |
| --- | --- | --- | --- | --- | --- |
| 0.05 | 0.015 | 0.018 | 0.023 | 0.024 | 0.028 |
| 0.10 | 0.053 | 0.068 | 0.083 | 0.089 | 0.103 |
| 0.15 | 0.106 | 0.136 | 0.167 | 0.180 | 0.209 |
| 0.26 | 0.219 | 0.285 | 0.353 | 0.383 | 0.448 |
| 0.46 | 0.349 | 0.477 | 0.608 | 0.663 | 0.792 |
| 0.77 | 0.366 | 0.537 | 0.705 | 0.768 | 0.939 |
| 1.33 | 0.320 | 0.511 | 0.663 | 0.740 | 0.912 |
| 2.29 | 0.304 | 0.428 | 0.601 | 0.677 | 0.852 |
| 3.98 | 0.288 | 0.446 | 0.582 | 0.689 | 0.829 |
| 6.02 | 0.308 | 0.462 | 0.588 | 0.679 | 0.862 |
| 8.01 | 0.287 | 0.441 | 0.603 | 0.677 | 0.837 |
| 10.00 | 0.302 | 0.461 | 0.603 | 0.664 | 0.853 |
| 11.98 | 0.291 | 0.463 | 0.607 | 0.660 | 0.881 |
| 13.97 | 0.309 | 0.451 | 0.605 | 0.701 | 0.816 |
| 16.01 | 0.310 | 0.442 | 0.615 | 0.703 | 0.887 |

The mean squared displacement of Au, in Å²:

| Time (ps) | 300 K | 375 K | 450 K | 500 K | 575 K |
| --- | --- | --- | --- | --- | --- |
| 0.05 | 0.009 | 0.012 | 0.015 | 0.016 | 0.019 |
| 0.10 | 0.033 | 0.044 | 0.054 | 0.057 | 0.067 |
| 0.15 | 0.069 | 0.091 | 0.111 | 0.117 | 0.138 |
| 0.26 | 0.152 | 0.205 | 0.248 | 0.262 | 0.308 |
| 0.46 | 0.285 | 0.397 | 0.490 | 0.513 | 0.608 |
| 0.77 | 0.340 | 0.509 | 0.636 | 0.668 | 0.795 |
| 1.33 | 0.271 | 0.443 | 0.564 | 0.623 | 0.757 |
| 2.29 | 0.268 | 0.372 | 0.508 | 0.543 | 0.680 |
| 3.98 | 0.242 | 0.372 | 0.500 | 0.544 | 0.679 |
| 6.02 | 0.261 | 0.398 | 0.513 | 0.547 | 0.728 |
| 8.01 | 0.230 | 0.385 | 0.521 | 0.541 | 0.694 |
| 10.00 | 0.278 | 0.396 | 0.510 | 0.547 | 0.736 |
| 11.98 | 0.246 | 0.405 | 0.543 | 0.542 | 0.736 |
| 13.97 | 0.274 | 0.388 | 0.517 | 0.586 | 0.787 |
| 16.01 | 0.265 | 0.403 | 0.546 | 0.540 | 0.824 |

The mean squared displacement of Tl, in Å²:

| Time (ps) | 300 K | 375 K | 450 K | 500 K | 575 K |
| --- | --- | --- | --- | --- | --- |
| 0.05 | 0.009 | 0.012 | 0.016 | 0.016 | 0.018 |
| 0.10 | 0.034 | 0.046 | 0.059 | 0.060 | 0.068 |
| 0.15 | 0.072 | 0.097 | 0.123 | 0.125 | 0.142 |
| 0.26 | 0.165 | 0.225 | 0.288 | 0.294 | 0.334 |
| 0.46 | 0.330 | 0.467 | 0.610 | 0.629 | 0.716 |
| 0.77 | 0.398 | 0.610 | 0.820 | 0.871 | 1.003 |
| 1.33 | 0.295 | 0.492 | 0.636 | 0.745 | 0.914 |
| 2.29 | 0.280 | 0.417 | 0.604 | 0.644 | 0.826 |
| 3.98 | 0.285 | 0.459 | 0.562 | 0.721 | 0.860 |
| 6.02 | 0.285 | 0.478 | 0.590 | 0.658 | 0.880 |
| 8.01 | 0.302 | 0.423 | 0.602 | 0.676 | 0.842 |
| 10.00 | 0.271 | 0.439 | 0.596 | 0.670 | 0.852 |
| 11.98 | 0.284 | 0.413 | 0.623 | 0.764 | 0.809 |
| 13.97 | 0.289 | 0.521 | 0.579 | 0.711 | 0.847 |
| 16.01 | 0.289 | 0.378 | 0.687 | 0.647 | 0.894 |

U is the variance of an atom's position along one direction, for the atoms that kept to one site, with their mean position over each picosecond within 1 Å of it, and B = 8π²U is the thermal factor that diffraction would measure. Their errors are from the scatter among copies of one site, and from how far the run was off its temperature, and are doubled, since the copies don't move independently. The counts and the furthest move compare an atom's mean position in the last picosecond with that in the first, so they leave out vibration and fast turning. D is a sixth of the slope of the mean squared displacement, between a tenth and four tenths of the run. It is resolved if it's over three times its error, from resampling the atoms, and ten atoms went beyond 2 Å, or if it's over twice its error and five went beyond 6 Å. The element then diffuses if two went beyond 6 Å, and otherwise D is an upper limit. Short of that, it changes place if any atom went beyond 2 Å, and strays if over a quarter of its atoms didn't keep to one site. Otherwise it vibrates, off its site if half its atoms ended over 0.5 Å from any.

| T (K) | Element | Atoms | Kept one site | Median from a site (Å) | U (Å²) | B (Å²) | Over 2 Å | Over 6 Å | Furthest (Å) | D (cm²/s) | Verdict |
| --- | --- | --- | --- | --- | --- | --- | --- | --- | --- | --- | --- |
| 300 | Cl | 192 | 192 | 0.17 | 0.0477 ± 0.0013 | 3.76 ± 0.10 | 0 | 0 | 0.6 | not resolved | vibrates |
| 300 | K | 8 | 8 | 0.22 | 0.0631 ± 0.0035 | 4.98 ± 0.28 | 0 | 0 | 0.6 | not resolved | vibrates |
| 300 | Zn | 48 | 48 | 0.13 | 0.0324 ± 0.0009 | 2.56 ± 0.07 | 0 | 0 | 0.3 | not resolved | vibrates |
| 300 | Cs | 48 | 48 | 0.16 | 0.0506 ± 0.0018 | 4.00 ± 0.14 | 0 | 0 | 0.6 | not resolved | vibrates |
| 300 | Au | 32 | 32 | 0.18 | 0.0431 ± 0.0019 | 3.40 ± 0.15 | 0 | 0 | 0.4 | not resolved | vibrates |
| 300 | Tl | 8 | 8 | 0.22 | 0.0484 ± 0.0021 | 3.82 ± 0.16 | 0 | 0 | 0.5 | not resolved | vibrates |
| 375 | Cl | 192 | 190 | 0.22 | 0.0699 ± 0.0018 | 5.52 ± 0.14 | 0 | 0 | 0.7 | not resolved | vibrates |
| 375 | K | 8 | 6 | 0.27 | 0.0930 ± 0.0063 | 7.34 ± 0.49 | 0 | 0 | 0.7 | not resolved | vibrates |
| 375 | Zn | 48 | 48 | 0.18 | 0.0476 ± 0.0015 | 3.76 ± 0.12 | 0 | 0 | 0.4 | not resolved | vibrates |
| 375 | Cs | 48 | 47 | 0.19 | 0.0749 ± 0.0030 | 5.91 ± 0.24 | 0 | 0 | 0.6 | not resolved | vibrates |
| 375 | Au | 32 | 32 | 0.24 | 0.0647 ± 0.0028 | 5.11 ± 0.22 | 0 | 0 | 0.5 | not resolved | vibrates |
| 375 | Tl | 8 | 8 | 0.18 | 0.0745 ± 0.0047 | 5.89 ± 0.37 | 0 | 0 | 0.4 | not resolved | vibrates |
| 450 | Cl | 192 | 179 | 0.25 | 0.0907 ± 0.0020 | 7.16 ± 0.16 | 0 | 0 | 0.8 | not resolved | vibrates |
| 450 | K | 8 | 1 | 0.30 | none | none | 0 | 0 | 0.8 | not resolved | strays |
| 450 | Zn | 48 | 47 | 0.21 | 0.0620 ± 0.0016 | 4.89 ± 0.13 | 0 | 0 | 0.5 | not resolved | vibrates |
| 450 | Cs | 48 | 41 | 0.29 | 0.0963 ± 0.0036 | 7.61 ± 0.28 | 0 | 0 | 1.1 | not resolved | vibrates |
| 450 | Au | 32 | 31 | 0.25 | 0.0825 ± 0.0035 | 6.51 ± 0.27 | 0 | 0 | 0.7 | not resolved | vibrates |
| 450 | Tl | 8 | 8 | 0.28 | 0.1011 ± 0.0039 | 7.99 ± 0.31 | 0 | 0 | 0.5 | not resolved | vibrates |
| 500 | Cl | 192 | 162 | 0.28 | 0.0985 ± 0.0014 | 7.78 ± 0.11 | 0 | 0 | 1.2 | not resolved | vibrates |
| 500 | K | 8 | 1 | 0.31 | none | none | 0 | 0 | 1.0 | not resolved | strays |
| 500 | Zn | 48 | 47 | 0.22 | 0.0698 ± 0.0019 | 5.51 ± 0.15 | 0 | 0 | 1.1 | not resolved | vibrates |
| 500 | Cs | 48 | 36 | 0.30 | 0.1094 ± 0.0030 | 8.64 ± 0.23 | 0 | 0 | 1.1 | not resolved | vibrates |
| 500 | Au | 32 | 28 | 0.27 | 0.0888 ± 0.0035 | 7.01 ± 0.28 | 0 | 0 | 0.9 | not resolved | vibrates |
| 500 | Tl | 8 | 7 | 0.31 | 0.1097 ± 0.0143 | 8.66 ± 1.13 | 0 | 0 | 0.7 | not resolved | vibrates |
| 575 | Cl | 192 | 120 | 0.33 | 0.1213 ± 0.0050 | 9.58 ± 0.40 | 0 | 0 | 1.7 | not resolved | strays |
| 575 | K | 8 | 0 | 0.31 | none | none | 0 | 0 | 1.1 | not resolved | strays |
| 575 | Zn | 48 | 41 | 0.26 | 0.0863 ± 0.0047 | 6.82 ± 0.37 | 0 | 0 | 1.6 | not resolved | vibrates |
| 575 | Cs | 48 | 32 | 0.28 | 0.1333 ± 0.0070 | 10.52 ± 0.55 | 0 | 0 | 0.7 | not resolved | strays |
| 575 | Au | 32 | 22 | 0.36 | 0.1086 ± 0.0071 | 8.58 ± 0.56 | 1 | 0 | 2.4 | not resolved | changes place |
| 575 | Tl | 8 | 5 | 0.42 | 0.1347 ± 0.0096 | 10.63 ± 0.76 | 0 | 0 | 1.0 | not resolved | strays |

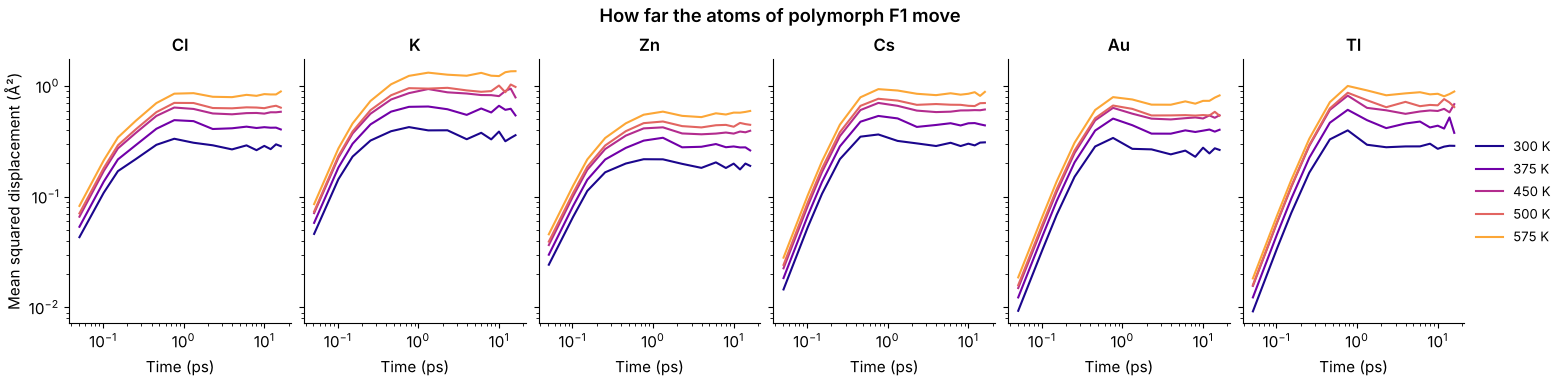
Each element's mean squared displacement against time in polymorph F1, with no defects put in. A level line is bounded motion, such as vibration or a group's turning, and one that keeps rising is hopping, diffusion or the sliding of layers or chains.

### Radial distributions

g(r) is the density of one element's atoms at a distance r from another's, over their mean density. It was gathered in the mean cell in steps of 0.05 Å, and is printed in steps of 0.1 Å from the first that isn't empty.

At 300 K:

| r (Å) | Cl–Cl | Cl–K | Cl–Zn | Cl–Cs | Cl–Au | Cl–Tl | K–K | K–Zn | K–Cs | K–Au | K–Tl | Zn–Zn | Zn–Cs | Zn–Au | Zn–Tl | Cs–Cs | Cs–Au | Cs–Tl | Au–Au | Au–Tl | Tl–Tl |
| --- | --- | --- | --- | --- | --- | --- | --- | --- | --- | --- | --- | --- | --- | --- | --- | --- | --- | --- | --- | --- | --- |
| 2.05 | 0 | 0 | 0.13 | 0 | 0 | 0 | 0 | 0 | 0 | 0 | 0 | 0 | 0 | 0 | 0 | 0 | 0 | 0 | 0 | 0 | 0 |
| 2.15 | 0 | 0 | 5.21 | 0 | 0.55 | 0 | 0 | 0 | 0 | 0 | 0 | 0 | 0 | 0 | 0 | 0 | 0 | 0 | 0 | 0 | 0 |
| 2.25 | 0 | 0 | 14.23 | 0 | 9.54 | 0 | 0 | 0 | 0 | 0 | 0 | 0 | 0 | 0 | 0 | 0 | 0 | 0 | 0 | 0 | 0 |
| 2.35 | 0 | 0 | 9.84 | 0 | 6.10 | 0 | 0 | 0 | 0 | 0 | 0 | 0 | 0 | 0 | 0 | 0 | 0 | 0 | 0 | 0 | 0 |
| 2.45 | 0 | 0 | 2.96 | 0 | 0.43 | 0 | 0 | 0 | 0 | 0 | 0 | 0 | 0 | 0 | 0 | 0 | 0 | 0 | 0 | 0 | 0 |
| 2.55 | 0 | 0 | 0.70 | 0 | 0 | 0 | 0 | 0 | 0 | 0 | 0 | 0 | 0 | 0 | 0 | 0 | 0 | 0 | 0 | 0 | 0 |
| 2.65 | 0 | 0 | 0.10 | 0 | 0 | 0 | 0 | 0 | 0 | 0 | 0 | 0 | 0 | 0 | 0 | 0 | 0 | 0 | 0 | 0 | 0 |
| 2.75 | 0 | 0.12 | 0.02 | 0 | 0 | 0.14 | 0 | 0 | 0 | 0 | 0 | 0 | 0 | 0 | 0 | 0 | 0 | 0 | 0.09 | 0 | 0 |
| 2.85 | 0 | 0.71 | 0.01 | 0 | 0.01 | 1.25 | 0 | 0 | 0 | 0 | 0 | 0 | 0 | 0 | 0 | 0 | 0 | 0 | 0.86 | 0 | 0 |
| 2.95 | 0 | 2.58 | 0 | 0.01 | 0.03 | 2.66 | 0 | 0 | 0 | 0 | 0 | 0 | 0 | 0.03 | 0 | 0 | 0 | 0 | 2.37 | 0.31 | 0 |
| 3.05 | 0.01 | 5.03 | 0 | 0.09 | 0.10 | 4.00 | 0 | 0 | 0 | 0 | 0 | 0 | 0 | 0.21 | 0 | 0 | 0 | 0 | 2.68 | 1.35 | 0 |
| 3.15 | 0.03 | 5.96 | 0 | 0.69 | 0.31 | 4.45 | 0 | 0 | 0 | 0 | 0 | 0.01 | 0 | 0.44 | 0 | 0 | 0 | 0 | 2.90 | 3.14 | 0 |
| 3.25 | 0.14 | 4.63 | 0.01 | 2.20 | 0.58 | 3.17 | 0 | 0 | 0 | 0 | 0 | 0.01 | 0 | 0.84 | 0 | 0 | 0 | 0 | 2.31 | 4.53 | 0 |
| 3.35 | 0.46 | 3.21 | 0.01 | 3.98 | 1.12 | 2.84 | 0 | 0.08 | 0 | 0 | 0 | 0.05 | 0 | 1.63 | 0 | 0 | 0.06 | 0 | 2.11 | 5.25 | 0 |
| 3.45 | 1.12 | 2.10 | 0.04 | 5.03 | 1.25 | 2.03 | 0 | 0.49 | 0 | 0.06 | 0 | 0.27 | 0 | 2.77 | 0.04 | 0 | 0.22 | 0 | 1.49 | 4.09 | 0 |
| 3.55 | 2.14 | 1.57 | 0.08 | 4.61 | 1.43 | 1.68 | 0 | 1.37 | 0 | 0.32 | 0 | 1.24 | 0.01 | 2.73 | 0.53 | 0 | 0.55 | 0 | 0.93 | 3.19 | 0 |
| 3.65 | 3.17 | 1.09 | 0.16 | 3.76 | 1.49 | 1.16 | 0 | 3.20 | 0 | 0.30 | 0 | 2.60 | 0.02 | 2.08 | 1.33 | 0 | 1.17 | 0 | 1.15 | 2.45 | 0 |
| 3.75 | 3.39 | 0.69 | 0.31 | 2.66 | 1.52 | 0.82 | 0 | 3.92 | 0 | 0.71 | 0 | 3.54 | 0.08 | 2.27 | 1.89 | 0 | 1.85 | 0.06 | 1.40 | 2.23 | 0 |
| 3.85 | 2.85 | 0.47 | 0.54 | 1.96 | 1.33 | 0.93 | 0 | 4.26 | 0 | 1.70 | 0 | 4.62 | 0.21 | 1.60 | 3.24 | 0 | 2.44 | 0.42 | 0.92 | 2.52 | 0 |
| 3.95 | 2.22 | 0.42 | 0.63 | 1.30 | 1.41 | 0.55 | 0 | 3.90 | 0 | 2.68 | 0 | 3.67 | 0.67 | 1.40 | 2.05 | 0 | 2.92 | 0.68 | 0.73 | 2.74 | 0 |
| 4.05 | 1.69 | 0.35 | 0.85 | 0.94 | 1.19 | 0.68 | 0 | 2.69 | 0 | 2.16 | 0 | 2.20 | 1.39 | 1.24 | 1.33 | 0 | 2.94 | 1.08 | 0.96 | 2.76 | 0 |
| 4.15 | 1.36 | 0.24 | 0.99 | 0.65 | 1.10 | 0.62 | 0 | 1.81 | 0 | 3.48 | 0 | 1.06 | 2.22 | 1.11 | 0.78 | 0.02 | 2.51 | 1.83 | 0.56 | 2.05 | 0 |
| 4.25 | 1.13 | 0.27 | 1.04 | 0.56 | 1.01 | 0.53 | 0 | 1.26 | 0 | 3.73 | 0 | 0.24 | 3.20 | 1.00 | 0.62 | 0.02 | 1.90 | 2.24 | 0.31 | 1.66 | 0 |
| 4.35 | 0.97 | 0.29 | 1.08 | 0.47 | 0.85 | 0.69 | 0 | 1.13 | 0.05 | 3.70 | 0 | 0.06 | 3.64 | 0.71 | 0.52 | 0.08 | 1.89 | 2.65 | 0.28 | 0.81 | 0 |
| 4.45 | 0.98 | 0.52 | 1.00 | 0.36 | 0.79 | 0.57 | 0 | 1.44 | 0 | 2.82 | 0 | 0.02 | 3.33 | 0.53 | 0.65 | 0.10 | 1.63 | 3.01 | 0.22 | 0.30 | 0 |
| 4.55 | 1.17 | 0.55 | 1.05 | 0.37 | 0.79 | 0.55 | 0 | 1.38 | 0.04 | 2.22 | 0 | 0.01 | 2.85 | 0.38 | 0.84 | 0.33 | 1.74 | 2.11 | 0.14 | 0.16 | 0 |
| 4.65 | 0.91 | 0.68 | 1.02 | 0.35 | 0.82 | 0.47 | 0 | 1.83 | 0.25 | 2.16 | 0 | 0.01 | 2.60 | 0.26 | 1.44 | 0.44 | 1.52 | 2.26 | 0.14 | 0.06 | 0 |
| 4.75 | 0.74 | 0.85 | 1.03 | 0.36 | 0.75 | 0.50 | 0 | 1.30 | 0.28 | 1.30 | 0 | 0 | 2.26 | 0.11 | 1.10 | 0.70 | 1.59 | 2.11 | 0.25 | 0.06 | 0 |
| 4.85 | 0.70 | 1.15 | 0.88 | 0.42 | 0.82 | 0.36 | 0 | 0.92 | 0.62 | 0.63 | 0 | 0 | 1.95 | 0.08 | 1.21 | 1.07 | 1.29 | 2.17 | 0.38 | 0.08 | 0 |
| 4.95 | 0.64 | 1.12 | 0.80 | 0.46 | 0.84 | 0.37 | 0 | 0.62 | 1.20 | 0.22 | 0.22 | 0 | 1.75 | 0.05 | 0.73 | 1.37 | 1.24 | 2.29 | 0.68 | 0.38 | 0 |
| 5.05 | 0.62 | 1.03 | 0.75 | 0.54 | 0.80 | 0.40 | 0 | 0.77 | 2.11 | 0.13 | 0.21 | 0.01 | 1.66 | 0.12 | 0.52 | 1.22 | 1.30 | 1.93 | 0.72 | 0.52 | 0 |
| 5.15 | 0.62 | 0.90 | 0.72 | 0.60 | 0.82 | 0.40 | 0 | 1.10 | 2.85 | 0.02 | 0.61 | 0.02 | 1.83 | 0.19 | 0.35 | 1.44 | 1.32 | 1.91 | 0.83 | 1.18 | 0 |
| 5.25 | 0.59 | 0.75 | 0.84 | 0.70 | 0.82 | 0.44 | 0 | 1.61 | 3.53 | 0.07 | 1.54 | 0.03 | 1.77 | 0.27 | 0.21 | 1.65 | 1.24 | 1.36 | 0.81 | 1.40 | 0 |
| 5.35 | 0.58 | 0.70 | 0.92 | 0.73 | 0.84 | 0.44 | 0 | 1.55 | 3.76 | 0 | 1.49 | 0.05 | 1.93 | 0.42 | 0.19 | 1.54 | 1.16 | 1.32 | 1.14 | 1.42 | 0 |
| 5.45 | 0.61 | 0.65 | 0.98 | 0.82 | 0.84 | 0.71 | 0 | 1.84 | 4.18 | 0.20 | 2.42 | 0.09 | 1.81 | 0.37 | 0.34 | 1.55 | 0.93 | 0.85 | 1.24 | 1.23 | 0 |
| 5.55 | 0.59 | 0.57 | 1.15 | 0.86 | 0.94 | 0.69 | 0 | 1.62 | 3.90 | 0.22 | 3.28 | 0.29 | 1.77 | 0.59 | 0.30 | 1.71 | 0.78 | 0.52 | 1.20 | 1.93 | 0 |
| 5.65 | 0.60 | 0.64 | 1.33 | 0.84 | 0.85 | 0.87 | 0 | 1.28 | 3.15 | 0.08 | 3.51 | 0.51 | 1.39 | 0.65 | 0.61 | 1.55 | 0.54 | 0.33 | 1.24 | 1.73 | 0 |
| 5.75 | 0.63 | 0.85 | 1.43 | 0.85 | 0.90 | 1.08 | 0 | 0.73 | 3.32 | 0.42 | 3.55 | 0.60 | 1.30 | 0.74 | 0.71 | 1.51 | 0.51 | 0.26 | 1.00 | 2.14 | 0 |
| 5.85 | 0.72 | 0.99 | 1.41 | 0.85 | 0.90 | 1.24 | 0 | 0.49 | 2.49 | 0.66 | 2.74 | 0.79 | 1.08 | 0.86 | 0.73 | 1.46 | 0.41 | 0.23 | 0.92 | 2.18 | 0 |
| 5.95 | 0.80 | 0.96 | 1.23 | 0.88 | 0.93 | 1.21 | 0 | 0.49 | 2.23 | 0.62 | 3.16 | 0.69 | 0.96 | 0.99 | 0.78 | 1.42 | 0.33 | 0.46 | 1.09 | 2.24 | 0 |

At 375 K:

| r (Å) | Cl–Cl | Cl–K | Cl–Zn | Cl–Cs | Cl–Au | Cl–Tl | K–K | K–Zn | K–Cs | K–Au | K–Tl | Zn–Zn | Zn–Cs | Zn–Au | Zn–Tl | Cs–Cs | Cs–Au | Cs–Tl | Au–Au | Au–Tl | Tl–Tl |
| --- | --- | --- | --- | --- | --- | --- | --- | --- | --- | --- | --- | --- | --- | --- | --- | --- | --- | --- | --- | --- | --- |
| 2.05 | 0 | 0 | 0.19 | 0 | 0 | 0 | 0 | 0 | 0 | 0 | 0 | 0 | 0 | 0 | 0 | 0 | 0 | 0 | 0 | 0 | 0 |
| 2.15 | 0 | 0 | 5.68 | 0 | 0.72 | 0 | 0 | 0 | 0 | 0 | 0 | 0 | 0 | 0 | 0 | 0 | 0 | 0 | 0 | 0 | 0 |
| 2.25 | 0 | 0 | 13.53 | 0 | 9.06 | 0 | 0 | 0 | 0 | 0 | 0 | 0 | 0 | 0 | 0 | 0 | 0 | 0 | 0 | 0 | 0 |
| 2.35 | 0 | 0 | 9.71 | 0 | 6.17 | 0 | 0 | 0 | 0 | 0 | 0 | 0 | 0 | 0 | 0 | 0 | 0 | 0 | 0 | 0 | 0 |
| 2.45 | 0 | 0 | 3.38 | 0 | 0.79 | 0 | 0 | 0 | 0 | 0 | 0 | 0 | 0 | 0 | 0 | 0 | 0 | 0 | 0 | 0 | 0 |
| 2.55 | 0 | 0 | 0.88 | 0 | 0.05 | 0 | 0 | 0 | 0 | 0 | 0 | 0 | 0 | 0 | 0 | 0 | 0 | 0 | 0 | 0 | 0 |
| 2.65 | 0 | 0.02 | 0.16 | 0 | 0 | 0 | 0 | 0 | 0 | 0 | 0 | 0 | 0 | 0 | 0 | 0 | 0 | 0 | 0 | 0 | 0 |
| 2.75 | 0 | 0.22 | 0.05 | 0 | 0 | 0.28 | 0 | 0 | 0 | 0 | 0 | 0 | 0 | 0.03 | 0 | 0 | 0 | 0 | 0.41 | 0.09 | 0 |
| 2.85 | 0 | 1.26 | 0.01 | 0 | 0.01 | 1.23 | 0 | 0 | 0 | 0 | 0 | 0 | 0 | 0.04 | 0 | 0 | 0 | 0 | 0.96 | 0.08 | 0 |
| 2.95 | 0 | 2.69 | 0.01 | 0.01 | 0.09 | 2.67 | 0 | 0 | 0 | 0 | 0 | 0 | 0 | 0.05 | 0 | 0 | 0 | 0 | 1.94 | 0.47 | 0 |
| 3.05 | 0.01 | 4.55 | 0 | 0.14 | 0.15 | 3.78 | 0 | 0 | 0 | 0 | 0 | 0 | 0 | 0.27 | 0 | 0 | 0 | 0 | 3.02 | 0.95 | 0 |
| 3.15 | 0.06 | 5.06 | 0 | 0.87 | 0.36 | 3.71 | 0 | 0 | 0 | 0 | 0 | 0 | 0 | 0.43 | 0 | 0 | 0 | 0 | 2.28 | 3.40 | 0 |
| 3.25 | 0.20 | 3.92 | 0.01 | 2.33 | 0.75 | 3.73 | 0 | 0 | 0 | 0 | 0 | 0.07 | 0 | 0.98 | 0 | 0 | 0.02 | 0 | 2.54 | 3.78 | 0 |
| 3.35 | 0.55 | 3.28 | 0.02 | 3.84 | 1.04 | 2.73 | 0 | 0.12 | 0 | 0.06 | 0 | 0.19 | 0 | 1.66 | 0 | 0 | 0.06 | 0 | 2.02 | 4.03 | 0 |
| 3.45 | 1.23 | 2.13 | 0.06 | 4.60 | 1.21 | 2.52 | 0 | 0.45 | 0 | 0.23 | 0 | 0.62 | 0.01 | 2.16 | 0.11 | 0 | 0.29 | 0 | 1.17 | 4.15 | 0 |
| 3.55 | 2.13 | 1.74 | 0.12 | 4.33 | 1.37 | 1.60 | 0 | 1.10 | 0 | 0.32 | 0 | 1.14 | 0.01 | 2.28 | 0.36 | 0 | 0.61 | 0 | 0.94 | 3.76 | 0 |
| 3.65 | 2.92 | 1.26 | 0.19 | 3.56 | 1.44 | 1.22 | 0 | 2.06 | 0 | 0.51 | 0 | 2.39 | 0.03 | 2.41 | 1.14 | 0 | 1.34 | 0.07 | 1.27 | 3.40 | 0 |
| 3.75 | 3.15 | 0.88 | 0.32 | 2.65 | 1.42 | 0.90 | 0 | 2.91 | 0 | 1.01 | 0 | 3.36 | 0.11 | 2.27 | 1.80 | 0 | 1.90 | 0.06 | 0.79 | 2.26 | 0 |
| 3.85 | 2.81 | 0.71 | 0.48 | 1.91 | 1.25 | 0.75 | 0 | 3.72 | 0 | 1.46 | 0 | 3.95 | 0.38 | 1.75 | 2.34 | 0 | 2.49 | 0.33 | 1.21 | 2.42 | 0 |
| 3.95 | 2.19 | 0.52 | 0.66 | 1.43 | 1.31 | 0.67 | 0 | 3.67 | 0 | 1.99 | 0 | 3.47 | 0.72 | 1.50 | 2.34 | 0 | 2.67 | 0.78 | 0.93 | 2.47 | 0 |
| 4.05 | 1.69 | 0.50 | 0.74 | 1.06 | 1.19 | 0.71 | 0 | 3.14 | 0 | 2.52 | 0 | 2.61 | 1.38 | 1.24 | 1.73 | 0 | 2.69 | 1.31 | 0.85 | 1.98 | 0 |
| 4.15 | 1.38 | 0.41 | 0.97 | 0.79 | 1.06 | 0.51 | 0 | 2.39 | 0 | 3.57 | 0 | 1.33 | 2.18 | 1.02 | 1.18 | 0.03 | 2.33 | 1.99 | 0.57 | 2.56 | 0 |
| 4.25 | 1.18 | 0.39 | 0.96 | 0.67 | 1.02 | 0.62 | 0 | 1.85 | 0.02 | 2.95 | 0 | 0.43 | 2.90 | 0.90 | 0.85 | 0.06 | 2.13 | 2.17 | 0.47 | 1.84 | 0 |
| 4.35 | 1.02 | 0.43 | 1.04 | 0.49 | 0.90 | 0.51 | 0 | 1.69 | 0 | 3.29 | 0 | 0.15 | 3.25 | 0.80 | 0.62 | 0.12 | 1.78 | 2.31 | 0.48 | 0.93 | 0 |
| 4.45 | 1.08 | 0.55 | 1.02 | 0.45 | 0.87 | 0.63 | 0 | 1.36 | 0.11 | 2.42 | 0 | 0.07 | 3.20 | 0.61 | 0.86 | 0.16 | 1.58 | 2.23 | 0.24 | 0.58 | 0 |
| 4.55 | 1.15 | 0.56 | 1.02 | 0.41 | 0.81 | 0.44 | 0 | 1.87 | 0.17 | 2.84 | 0 | 0.01 | 2.97 | 0.40 | 1.35 | 0.31 | 1.64 | 2.59 | 0.15 | 0.23 | 0 |
| 4.65 | 0.96 | 0.60 | 1.00 | 0.37 | 0.77 | 0.54 | 0 | 1.50 | 0.44 | 2.19 | 0 | 0.01 | 2.62 | 0.29 | 0.98 | 0.58 | 1.40 | 1.98 | 0.33 | 0.13 | 0 |
| 4.75 | 0.74 | 0.86 | 0.95 | 0.40 | 0.77 | 0.40 | 0 | 1.34 | 0.58 | 0.99 | 0 | 0 | 2.21 | 0.24 | 1.06 | 0.73 | 1.31 | 1.58 | 0.42 | 0.12 | 0 |
| 4.85 | 0.67 | 0.84 | 0.97 | 0.43 | 0.79 | 0.43 | 0 | 1.04 | 1.00 | 0.81 | 0 | 0 | 2.06 | 0.16 | 0.92 | 0.82 | 1.52 | 2.01 | 0.40 | 0.20 | 0 |
| 4.95 | 0.70 | 0.89 | 0.86 | 0.47 | 0.80 | 0.48 | 0 | 0.90 | 1.51 | 0.55 | 0.11 | 0 | 1.80 | 0.11 | 0.53 | 1.10 | 1.51 | 2.02 | 0.68 | 0.36 | 0 |
| 5.05 | 0.63 | 0.99 | 0.76 | 0.53 | 0.86 | 0.49 | 0 | 0.97 | 2.33 | 0.40 | 0.42 | 0.02 | 1.92 | 0.12 | 0.58 | 1.10 | 1.37 | 1.94 | 0.68 | 0.72 | 0 |
| 5.15 | 0.66 | 0.82 | 0.77 | 0.64 | 0.81 | 0.41 | 0 | 1.28 | 2.50 | 0.23 | 0.51 | 0.02 | 1.92 | 0.21 | 0.32 | 1.45 | 1.31 | 2.01 | 0.69 | 0.87 | 0 |
| 5.25 | 0.60 | 0.72 | 0.86 | 0.70 | 0.82 | 0.43 | 0 | 1.41 | 3.17 | 0.12 | 1.08 | 0.07 | 1.94 | 0.27 | 0.33 | 1.61 | 1.30 | 1.49 | 0.95 | 1.20 | 0 |
| 5.35 | 0.59 | 0.79 | 0.88 | 0.72 | 0.86 | 0.51 | 0 | 1.62 | 3.67 | 0.07 | 0.85 | 0.10 | 1.86 | 0.34 | 0.22 | 1.67 | 1.06 | 1.62 | 1.05 | 1.32 | 0 |
| 5.45 | 0.57 | 0.69 | 1.05 | 0.79 | 0.89 | 0.68 | 0 | 1.39 | 3.72 | 0.16 | 1.82 | 0.23 | 1.72 | 0.37 | 0.35 | 1.52 | 0.78 | 1.06 | 1.15 | 1.66 | 0 |
| 5.55 | 0.62 | 0.71 | 1.12 | 0.80 | 0.83 | 0.75 | 0 | 1.39 | 3.50 | 0.37 | 2.19 | 0.26 | 1.59 | 0.60 | 0.18 | 1.61 | 0.67 | 0.60 | 1.23 | 1.80 | 0 |
| 5.65 | 0.61 | 0.72 | 1.28 | 0.84 | 0.88 | 0.91 | 0 | 0.92 | 3.42 | 0.17 | 2.71 | 0.33 | 1.45 | 0.59 | 0.32 | 1.66 | 0.73 | 0.71 | 1.28 | 1.84 | 0 |
| 5.75 | 0.67 | 0.78 | 1.36 | 0.86 | 0.81 | 0.95 | 0 | 0.95 | 3.07 | 0.37 | 3.19 | 0.49 | 1.21 | 0.79 | 0.53 | 1.59 | 0.50 | 0.49 | 1.21 | 2.19 | 0 |
| 5.85 | 0.73 | 0.89 | 1.32 | 0.90 | 0.94 | 1.18 | 0 | 0.83 | 2.40 | 0.57 | 2.53 | 0.69 | 1.07 | 0.81 | 0.71 | 1.49 | 0.49 | 0.61 | 1.09 | 2.00 | 0 |
| 5.95 | 0.78 | 1.01 | 1.25 | 0.92 | 1.01 | 1.16 | 0 | 0.73 | 2.33 | 0.46 | 2.82 | 0.67 | 0.96 | 0.96 | 0.70 | 1.41 | 0.47 | 0.64 | 0.92 | 1.91 | 0 |

At 450 K:

| r (Å) | Cl–Cl | Cl–K | Cl–Zn | Cl–Cs | Cl–Au | Cl–Tl | K–K | K–Zn | K–Cs | K–Au | K–Tl | Zn–Zn | Zn–Cs | Zn–Au | Zn–Tl | Cs–Cs | Cs–Au | Cs–Tl | Au–Au | Au–Tl | Tl–Tl |
| --- | --- | --- | --- | --- | --- | --- | --- | --- | --- | --- | --- | --- | --- | --- | --- | --- | --- | --- | --- | --- | --- |
| 2.05 | 0 | 0 | 0.36 | 0 | 0.01 | 0 | 0 | 0 | 0 | 0 | 0 | 0 | 0 | 0 | 0 | 0 | 0 | 0 | 0 | 0 | 0 |
| 2.15 | 0 | 0 | 6.23 | 0 | 1.06 | 0 | 0 | 0 | 0 | 0 | 0 | 0 | 0 | 0 | 0 | 0 | 0 | 0 | 0 | 0 | 0 |
| 2.25 | 0 | 0 | 12.76 | 0 | 8.66 | 0 | 0 | 0 | 0 | 0 | 0 | 0 | 0 | 0 | 0 | 0 | 0 | 0 | 0 | 0 | 0 |
| 2.35 | 0 | 0 | 9.15 | 0 | 6.23 | 0 | 0 | 0 | 0 | 0 | 0 | 0 | 0 | 0 | 0 | 0 | 0 | 0 | 0 | 0 | 0 |
| 2.45 | 0 | 0 | 3.89 | 0 | 1.02 | 0 | 0 | 0 | 0 | 0 | 0 | 0 | 0 | 0 | 0 | 0 | 0 | 0 | 0 | 0 | 0 |
| 2.55 | 0 | 0 | 1.17 | 0 | 0.05 | 0 | 0 | 0 | 0 | 0 | 0 | 0 | 0 | 0 | 0 | 0 | 0 | 0 | 0 | 0 | 0 |
| 2.65 | 0 | 0.10 | 0.27 | 0 | 0 | 0.07 | 0 | 0 | 0 | 0 | 0 | 0 | 0 | 0 | 0 | 0 | 0 | 0 | 0 | 0 | 0 |
| 2.75 | 0 | 0.30 | 0.09 | 0 | 0.01 | 0.57 | 0 | 0 | 0 | 0 | 0 | 0 | 0 | 0 | 0 | 0 | 0 | 0 | 0.23 | 0.18 | 0 |
| 2.85 | 0 | 1.61 | 0.02 | 0 | 0.03 | 1.56 | 0 | 0 | 0 | 0 | 0 | 0 | 0 | 0.08 | 0 | 0 | 0 | 0 | 1.14 | 0 | 0 |
| 2.95 | 0 | 3.27 | 0.01 | 0.02 | 0.09 | 2.67 | 0 | 0 | 0 | 0 | 0 | 0 | 0 | 0.12 | 0 | 0 | 0 | 0 | 2.09 | 0.63 | 0 |
| 3.05 | 0.02 | 4.30 | 0.01 | 0.29 | 0.18 | 3.15 | 0 | 0 | 0 | 0 | 0 | 0.03 | 0 | 0.36 | 0 | 0 | 0 | 0 | 2.03 | 1.54 | 0 |
| 3.15 | 0.09 | 4.35 | 0.01 | 1.06 | 0.45 | 3.43 | 0 | 0 | 0 | 0 | 0 | 0.03 | 0 | 0.58 | 0 | 0 | 0.02 | 0 | 2.25 | 3.24 | 0 |
| 3.25 | 0.27 | 3.62 | 0.02 | 2.34 | 0.70 | 3.60 | 0 | 0.04 | 0 | 0 | 0 | 0.13 | 0 | 0.92 | 0 | 0 | 0.04 | 0 | 2.41 | 4.04 | 0 |
| 3.35 | 0.64 | 2.87 | 0.04 | 3.61 | 0.94 | 2.75 | 0 | 0.33 | 0 | 0.06 | 0 | 0.19 | 0 | 1.61 | 0.08 | 0 | 0.23 | 0 | 1.75 | 3.36 | 0 |
| 3.45 | 1.31 | 2.12 | 0.06 | 4.27 | 1.21 | 2.18 | 0 | 0.50 | 0 | 0.52 | 0 | 0.61 | 0 | 1.99 | 0.15 | 0 | 0.34 | 0 | 1.21 | 2.83 | 0 |
| 3.55 | 2.08 | 1.63 | 0.15 | 3.94 | 1.25 | 1.59 | 0 | 1.42 | 0 | 0.27 | 0 | 1.18 | 0.03 | 2.01 | 0.58 | 0 | 0.88 | 0.04 | 1.69 | 3.64 | 0 |
| 3.65 | 2.75 | 1.39 | 0.22 | 3.31 | 1.34 | 1.26 | 0 | 2.06 | 0 | 0.88 | 0 | 2.07 | 0.07 | 2.15 | 1.17 | 0 | 1.37 | 0.10 | 1.13 | 3.16 | 0 |
| 3.75 | 2.99 | 0.97 | 0.29 | 2.62 | 1.36 | 1.17 | 0 | 2.95 | 0 | 1.41 | 0 | 2.99 | 0.17 | 2.18 | 1.59 | 0 | 1.77 | 0.33 | 1.05 | 2.83 | 0 |
| 3.85 | 2.65 | 0.71 | 0.42 | 2.06 | 1.27 | 0.94 | 0 | 2.99 | 0 | 1.34 | 0 | 3.65 | 0.42 | 1.98 | 2.13 | 0 | 2.27 | 0.40 | 0.93 | 3.15 | 0 |
| 3.95 | 2.11 | 0.61 | 0.57 | 1.54 | 1.26 | 0.63 | 0 | 3.05 | 0 | 1.89 | 0 | 3.40 | 0.83 | 1.58 | 1.73 | 0 | 2.40 | 0.67 | 0.70 | 2.20 | 0 |
| 4.05 | 1.73 | 0.52 | 0.75 | 1.21 | 1.09 | 0.69 | 0 | 3.58 | 0 | 2.55 | 0 | 2.49 | 1.41 | 1.19 | 1.81 | 0.03 | 2.43 | 1.22 | 0.96 | 2.22 | 0 |
| 4.15 | 1.42 | 0.45 | 0.84 | 0.90 | 1.11 | 0.54 | 0 | 2.28 | 0.03 | 2.83 | 0 | 1.62 | 1.80 | 1.09 | 1.36 | 0.04 | 2.36 | 1.51 | 0.58 | 1.76 | 0 |
| 4.25 | 1.15 | 0.48 | 0.85 | 0.70 | 1.07 | 0.52 | 0 | 2.28 | 0.10 | 2.43 | 0 | 0.79 | 2.41 | 0.90 | 0.86 | 0.08 | 2.04 | 2.43 | 0.63 | 2.05 | 0 |
| 4.35 | 1.07 | 0.63 | 1.02 | 0.62 | 0.97 | 0.61 | 0 | 1.84 | 0.05 | 2.69 | 0 | 0.40 | 2.85 | 0.77 | 0.78 | 0.08 | 2.04 | 2.54 | 0.36 | 1.09 | 0 |
| 4.45 | 1.10 | 0.43 | 1.05 | 0.54 | 0.88 | 0.47 | 0 | 1.98 | 0.23 | 2.88 | 0 | 0.15 | 3.21 | 0.73 | 0.90 | 0.23 | 1.76 | 2.20 | 0.28 | 0.83 | 0 |
| 4.55 | 1.18 | 0.58 | 1.04 | 0.49 | 0.85 | 0.46 | 0 | 1.37 | 0.42 | 2.08 | 0 | 0.05 | 3.04 | 0.51 | 0.60 | 0.27 | 1.56 | 2.08 | 0.38 | 0.50 | 0 |
| 4.65 | 1.02 | 0.75 | 1.01 | 0.43 | 0.81 | 0.58 | 0 | 1.42 | 0.40 | 1.87 | 0 | 0.03 | 2.67 | 0.37 | 1.16 | 0.46 | 1.40 | 1.91 | 0.43 | 0.22 | 0 |
| 4.75 | 0.83 | 0.80 | 0.98 | 0.47 | 0.77 | 0.44 | 0 | 1.32 | 0.69 | 1.31 | 0 | 0 | 2.41 | 0.26 | 0.93 | 0.75 | 1.42 | 2.23 | 0.36 | 0.37 | 0 |
| 4.85 | 0.74 | 0.92 | 0.90 | 0.45 | 0.84 | 0.54 | 0 | 1.03 | 1.28 | 0.85 | 0.23 | 0.01 | 2.36 | 0.14 | 0.89 | 0.86 | 1.50 | 2.20 | 0.47 | 0.29 | 0 |
| 4.95 | 0.66 | 0.80 | 0.92 | 0.54 | 0.78 | 0.50 | 0 | 1.03 | 1.55 | 0.76 | 0 | 0.03 | 2.11 | 0.14 | 0.97 | 1.21 | 1.41 | 2.18 | 0.48 | 0.70 | 0 |
| 5.05 | 0.65 | 0.86 | 0.81 | 0.55 | 0.85 | 0.45 | 0 | 1.18 | 2.15 | 0.81 | 0.86 | 0.01 | 1.99 | 0.13 | 0.54 | 1.16 | 1.48 | 1.63 | 0.65 | 1.13 | 0 |
| 5.15 | 0.62 | 0.88 | 0.78 | 0.58 | 0.85 | 0.48 | 0 | 0.97 | 2.12 | 0.39 | 0.62 | 0.03 | 1.88 | 0.22 | 0.43 | 1.22 | 1.33 | 1.69 | 0.76 | 1.16 | 0 |
| 5.25 | 0.61 | 0.86 | 0.86 | 0.64 | 0.85 | 0.53 | 0 | 1.25 | 2.84 | 0.30 | 0.99 | 0.10 | 1.91 | 0.20 | 0.45 | 1.49 | 1.15 | 1.41 | 0.98 | 1.34 | 0 |
| 5.35 | 0.59 | 0.80 | 0.96 | 0.70 | 0.86 | 0.62 | 0 | 1.23 | 2.78 | 0.33 | 1.06 | 0.10 | 1.72 | 0.32 | 0.33 | 1.56 | 1.10 | 1.26 | 0.96 | 1.73 | 0 |
| 5.45 | 0.60 | 0.72 | 0.98 | 0.73 | 0.90 | 0.80 | 0 | 1.46 | 3.45 | 0.23 | 1.29 | 0.24 | 1.54 | 0.43 | 0.35 | 1.69 | 0.94 | 1.23 | 1.27 | 1.66 | 0 |
| 5.55 | 0.61 | 0.62 | 1.14 | 0.81 | 0.84 | 0.73 | 0 | 1.39 | 3.28 | 0.33 | 1.42 | 0.26 | 1.71 | 0.39 | 0.37 | 1.63 | 0.83 | 0.94 | 1.26 | 1.47 | 0 |
| 5.65 | 0.64 | 0.75 | 1.26 | 0.82 | 0.86 | 0.89 | 0 | 1.25 | 3.63 | 0.34 | 2.23 | 0.36 | 1.48 | 0.64 | 0.49 | 1.52 | 0.82 | 0.70 | 1.16 | 1.55 | 0 |
| 5.75 | 0.66 | 0.87 | 1.32 | 0.82 | 0.90 | 0.93 | 0 | 1.08 | 3.19 | 0.44 | 1.83 | 0.50 | 1.22 | 0.72 | 0.57 | 1.39 | 0.58 | 0.62 | 0.93 | 1.95 | 0 |
| 5.85 | 0.73 | 0.82 | 1.30 | 0.88 | 0.89 | 1.19 | 0 | 0.74 | 2.74 | 0.56 | 2.17 | 0.57 | 1.14 | 0.91 | 0.45 | 1.46 | 0.49 | 0.66 | 1.03 | 2.01 | 0 |
| 5.95 | 0.80 | 1.03 | 1.24 | 0.95 | 1.01 | 1.15 | 0 | 0.63 | 2.08 | 0.54 | 2.48 | 0.65 | 0.98 | 0.87 | 0.58 | 1.47 | 0.44 | 0.84 | 0.87 | 1.38 | 0 |

At 500 K:

| r (Å) | Cl–Cl | Cl–K | Cl–Zn | Cl–Cs | Cl–Au | Cl–Tl | K–K | K–Zn | K–Cs | K–Au | K–Tl | Zn–Zn | Zn–Cs | Zn–Au | Zn–Tl | Cs–Cs | Cs–Au | Cs–Tl | Au–Au | Au–Tl | Tl–Tl |
| --- | --- | --- | --- | --- | --- | --- | --- | --- | --- | --- | --- | --- | --- | --- | --- | --- | --- | --- | --- | --- | --- |
| 2.05 | 0 | 0 | 0.48 | 0 | 0.01 | 0 | 0 | 0 | 0 | 0 | 0 | 0 | 0 | 0 | 0 | 0 | 0 | 0 | 0 | 0 | 0 |
| 2.15 | 0 | 0 | 5.98 | 0 | 1.27 | 0 | 0 | 0 | 0 | 0 | 0 | 0 | 0 | 0 | 0 | 0 | 0 | 0 | 0 | 0 | 0 |
| 2.25 | 0 | 0 | 13.00 | 0 | 8.64 | 0 | 0 | 0 | 0 | 0 | 0 | 0 | 0 | 0 | 0 | 0 | 0 | 0 | 0 | 0 | 0 |
| 2.35 | 0 | 0 | 9.40 | 0 | 6.20 | 0 | 0 | 0 | 0 | 0 | 0 | 0 | 0 | 0 | 0 | 0 | 0 | 0 | 0 | 0 | 0 |
| 2.45 | 0 | 0 | 3.90 | 0 | 1.10 | 0 | 0 | 0 | 0 | 0 | 0 | 0 | 0 | 0 | 0 | 0 | 0 | 0 | 0 | 0 | 0 |
| 2.55 | 0 | 0 | 1.15 | 0 | 0.05 | 0 | 0 | 0 | 0 | 0 | 0 | 0 | 0 | 0 | 0 | 0 | 0 | 0 | 0 | 0 | 0 |
| 2.65 | 0 | 0.08 | 0.33 | 0 | 0 | 0.08 | 0 | 0 | 0 | 0 | 0 | 0 | 0 | 0.05 | 0 | 0 | 0 | 0 | 0 | 0 | 0 |
| 2.75 | 0 | 0.33 | 0.08 | 0 | 0.02 | 0.44 | 0 | 0 | 0 | 0 | 0 | 0 | 0 | 0.03 | 0 | 0 | 0 | 0 | 0.14 | 0 | 0 |
| 2.85 | 0 | 1.33 | 0.03 | 0 | 0.03 | 1.19 | 0 | 0 | 0 | 0 | 0 | 0 | 0 | 0.07 | 0 | 0 | 0 | 0 | 1.66 | 0.17 | 0 |
| 2.95 | 0 | 2.76 | 0.01 | 0.02 | 0.07 | 2.83 | 0 | 0 | 0 | 0 | 0 | 0 | 0 | 0.13 | 0 | 0 | 0 | 0 | 1.92 | 0.40 | 0 |
| 3.05 | 0.02 | 4.29 | 0.01 | 0.28 | 0.23 | 3.59 | 0 | 0 | 0 | 0 | 0 | 0 | 0 | 0.27 | 0 | 0 | 0 | 0 | 2.02 | 1.27 | 0 |
| 3.15 | 0.07 | 4.72 | 0.02 | 0.98 | 0.46 | 3.56 | 0 | 0 | 0 | 0 | 0 | 0.03 | 0 | 0.54 | 0 | 0 | 0.01 | 0 | 2.10 | 2.10 | 0 |
| 3.25 | 0.27 | 3.68 | 0.03 | 2.29 | 0.72 | 3.73 | 0 | 0.04 | 0 | 0 | 0 | 0.07 | 0 | 1.14 | 0 | 0 | 0.04 | 0 | 1.92 | 3.03 | 0 |
| 3.35 | 0.62 | 2.80 | 0.06 | 3.60 | 1.01 | 3.11 | 0 | 0.08 | 0 | 0 | 0 | 0.18 | 0 | 1.50 | 0.08 | 0 | 0.09 | 0 | 1.62 | 3.64 | 0 |
| 3.45 | 1.24 | 2.00 | 0.06 | 4.06 | 1.10 | 2.14 | 0 | 0.58 | 0 | 0.41 | 0 | 0.75 | 0.01 | 1.79 | 0.08 | 0 | 0.39 | 0.04 | 1.52 | 3.45 | 0 |
| 3.55 | 2.08 | 1.63 | 0.11 | 3.87 | 1.37 | 1.44 | 0 | 0.77 | 0 | 0.39 | 0 | 1.22 | 0.03 | 2.15 | 0.37 | 0 | 0.84 | 0.04 | 0.91 | 4.41 | 0 |
| 3.65 | 2.67 | 1.28 | 0.22 | 3.35 | 1.32 | 1.42 | 0 | 1.95 | 0 | 0.89 | 0 | 2.08 | 0.05 | 2.05 | 0.87 | 0 | 1.23 | 0.07 | 1.10 | 3.91 | 0 |
| 3.75 | 2.93 | 1.12 | 0.31 | 2.68 | 1.32 | 1.04 | 0 | 2.24 | 0 | 1.09 | 0 | 2.98 | 0.22 | 2.12 | 1.81 | 0 | 1.93 | 0.20 | 1.01 | 3.01 | 0 |
| 3.85 | 2.64 | 0.80 | 0.44 | 2.03 | 1.29 | 0.70 | 0 | 2.76 | 0 | 1.27 | 0 | 3.76 | 0.47 | 1.93 | 1.72 | 0 | 2.20 | 0.47 | 1.22 | 3.75 | 0 |
| 3.95 | 2.19 | 0.70 | 0.53 | 1.59 | 1.17 | 0.70 | 0 | 2.44 | 0 | 2.28 | 0 | 3.34 | 0.81 | 1.67 | 2.30 | 0 | 2.30 | 0.77 | 0.78 | 2.50 | 0 |
| 4.05 | 1.69 | 0.60 | 0.68 | 1.24 | 1.13 | 0.66 | 0 | 3.45 | 0.06 | 2.32 | 0 | 2.56 | 1.27 | 1.35 | 1.93 | 0.01 | 2.35 | 1.16 | 0.87 | 1.39 | 0 |
| 4.15 | 1.45 | 0.65 | 0.81 | 0.94 | 1.04 | 0.51 | 0 | 2.42 | 0 | 1.98 | 0 | 1.52 | 1.93 | 1.10 | 1.48 | 0.03 | 2.56 | 1.45 | 0.67 | 2.34 | 0 |
| 4.25 | 1.20 | 0.48 | 0.94 | 0.76 | 0.99 | 0.45 | 0 | 2.90 | 0.03 | 2.66 | 0.15 | 0.92 | 2.49 | 1.01 | 1.44 | 0.12 | 2.09 | 1.90 | 0.68 | 1.51 | 0 |
| 4.35 | 1.10 | 0.58 | 0.97 | 0.59 | 0.97 | 0.55 | 0 | 1.96 | 0.15 | 2.97 | 0 | 0.34 | 2.79 | 0.82 | 1.05 | 0.11 | 1.70 | 1.76 | 0.57 | 1.10 | 0 |
| 4.45 | 1.11 | 0.66 | 0.95 | 0.55 | 0.84 | 0.50 | 0 | 2.01 | 0.35 | 2.75 | 0 | 0.16 | 2.90 | 0.63 | 0.82 | 0.20 | 1.71 | 2.37 | 0.51 | 0.74 | 0 |
| 4.55 | 1.22 | 0.61 | 0.97 | 0.49 | 0.76 | 0.55 | 0 | 1.73 | 0.29 | 2.22 | 0 | 0.07 | 2.68 | 0.45 | 1.03 | 0.37 | 1.49 | 2.51 | 0.54 | 0.47 | 0 |
| 4.65 | 1.02 | 0.63 | 1.07 | 0.50 | 0.85 | 0.54 | 0 | 1.89 | 0.58 | 2.38 | 0 | 0.01 | 2.74 | 0.30 | 1.16 | 0.40 | 1.68 | 1.98 | 0.40 | 0.42 | 0 |
| 4.75 | 0.85 | 0.68 | 0.98 | 0.48 | 0.83 | 0.51 | 0 | 1.38 | 0.68 | 1.17 | 0.12 | 0.04 | 2.45 | 0.28 | 0.80 | 0.73 | 1.20 | 1.85 | 0.43 | 0.25 | 0 |
| 4.85 | 0.73 | 0.77 | 0.93 | 0.44 | 0.84 | 0.38 | 0 | 0.99 | 1.30 | 1.10 | 0 | 0 | 2.21 | 0.22 | 0.93 | 0.81 | 1.44 | 2.27 | 0.47 | 0.30 | 0 |
| 4.95 | 0.65 | 0.74 | 0.89 | 0.51 | 0.79 | 0.45 | 0 | 1.14 | 1.29 | 0.85 | 0 | 0.01 | 2.18 | 0.21 | 0.61 | 0.98 | 1.48 | 2.27 | 0.54 | 0.45 | 0 |
| 5.05 | 0.66 | 0.76 | 0.87 | 0.59 | 0.86 | 0.64 | 0 | 1.18 | 2.02 | 0.35 | 0.11 | 0.02 | 2.22 | 0.20 | 0.46 | 1.24 | 1.24 | 1.82 | 0.63 | 0.85 | 0 |
| 5.15 | 0.64 | 0.84 | 0.86 | 0.60 | 0.85 | 0.57 | 0 | 0.98 | 2.82 | 0.50 | 0.31 | 0.06 | 2.09 | 0.17 | 0.37 | 1.23 | 1.32 | 1.45 | 0.66 | 0.68 | 0 |
| 5.25 | 0.64 | 0.87 | 0.87 | 0.66 | 0.86 | 0.51 | 0 | 1.20 | 3.06 | 0.43 | 0.40 | 0.06 | 1.95 | 0.26 | 0.29 | 1.49 | 1.07 | 1.43 | 1.07 | 1.31 | 0 |
| 5.35 | 0.62 | 0.79 | 0.90 | 0.74 | 0.82 | 0.64 | 0 | 1.02 | 2.92 | 0.36 | 1.07 | 0.13 | 1.87 | 0.29 | 0.15 | 1.61 | 1.14 | 1.30 | 1.14 | 1.48 | 0 |
| 5.45 | 0.61 | 0.71 | 0.93 | 0.79 | 0.82 | 0.57 | 0 | 1.31 | 3.61 | 0.44 | 0.56 | 0.15 | 1.64 | 0.37 | 0.22 | 1.52 | 1.02 | 1.27 | 1.21 | 1.41 | 0 |
| 5.55 | 0.62 | 0.70 | 1.10 | 0.80 | 0.88 | 0.79 | 0 | 1.19 | 3.67 | 0.25 | 2.17 | 0.23 | 1.55 | 0.43 | 0.18 | 1.52 | 0.83 | 1.16 | 1.41 | 1.81 | 0 |
| 5.65 | 0.65 | 0.85 | 1.28 | 0.83 | 0.86 | 0.80 | 0 | 1.16 | 3.39 | 0.22 | 1.92 | 0.38 | 1.37 | 0.54 | 0.22 | 1.54 | 0.81 | 0.82 | 1.19 | 1.83 | 0 |
| 5.75 | 0.68 | 0.87 | 1.26 | 0.84 | 0.91 | 1.12 | 0 | 1.18 | 2.77 | 0.44 | 1.60 | 0.47 | 1.20 | 0.71 | 0.30 | 1.49 | 0.64 | 0.73 | 1.20 | 1.60 | 0 |
| 5.85 | 0.72 | 0.92 | 1.33 | 0.91 | 0.92 | 1.01 | 0 | 0.92 | 2.60 | 0.51 | 2.28 | 0.54 | 1.01 | 0.77 | 0.49 | 1.43 | 0.69 | 0.92 | 0.97 | 2.20 | 0 |
| 5.95 | 0.77 | 0.96 | 1.23 | 0.95 | 0.95 | 1.08 | 0 | 0.86 | 2.26 | 0.51 | 1.73 | 0.58 | 1.01 | 0.89 | 0.51 | 1.63 | 0.59 | 0.84 | 0.93 | 1.63 | 0 |

At 575 K:

| r (Å) | Cl–Cl | Cl–K | Cl–Zn | Cl–Cs | Cl–Au | Cl–Tl | K–K | K–Zn | K–Cs | K–Au | K–Tl | Zn–Zn | Zn–Cs | Zn–Au | Zn–Tl | Cs–Cs | Cs–Au | Cs–Tl | Au–Au | Au–Tl | Tl–Tl |
| --- | --- | --- | --- | --- | --- | --- | --- | --- | --- | --- | --- | --- | --- | --- | --- | --- | --- | --- | --- | --- | --- |
| 2.05 | 0 | 0 | 0.76 | 0 | 0.01 | 0 | 0 | 0 | 0 | 0 | 0 | 0 | 0 | 0 | 0 | 0 | 0 | 0 | 0 | 0 | 0 |
| 2.15 | 0 | 0 | 6.54 | 0 | 1.60 | 0 | 0 | 0 | 0 | 0 | 0 | 0 | 0 | 0 | 0 | 0 | 0 | 0 | 0 | 0 | 0 |
| 2.25 | 0 | 0 | 12.13 | 0 | 8.07 | 0 | 0 | 0 | 0 | 0 | 0 | 0 | 0 | 0 | 0 | 0 | 0 | 0 | 0 | 0 | 0 |
| 2.35 | 0 | 0 | 8.92 | 0 | 6.03 | 0 | 0 | 0 | 0 | 0 | 0 | 0 | 0 | 0 | 0 | 0 | 0 | 0 | 0 | 0 | 0 |
| 2.45 | 0 | 0 | 3.88 | 0 | 1.42 | 0 | 0 | 0 | 0 | 0 | 0 | 0 | 0 | 0 | 0 | 0 | 0 | 0 | 0 | 0 | 0 |
| 2.55 | 0 | 0.02 | 1.41 | 0 | 0.16 | 0 | 0 | 0 | 0 | 0 | 0 | 0 | 0 | 0 | 0 | 0 | 0 | 0 | 0.05 | 0 | 0 |
| 2.65 | 0 | 0.08 | 0.46 | 0 | 0.04 | 0.08 | 0 | 0 | 0 | 0 | 0 | 0 | 0 | 0.03 | 0 | 0 | 0 | 0 | 0.05 | 0 | 0 |
| 2.75 | 0 | 0.58 | 0.20 | 0 | 0.03 | 0.61 | 0 | 0 | 0 | 0 | 0 | 0 | 0 | 0.05 | 0 | 0 | 0 | 0 | 0.55 | 0 | 0 |
| 2.85 | 0 | 1.87 | 0.09 | 0 | 0.09 | 1.38 | 0 | 0 | 0 | 0 | 0 | 0 | 0 | 0.14 | 0 | 0 | 0 | 0 | 1.37 | 0.35 | 0 |
| 2.95 | 0.01 | 2.78 | 0.03 | 0.06 | 0.13 | 2.78 | 0 | 0 | 0 | 0 | 0 | 0.02 | 0 | 0.21 | 0 | 0 | 0 | 0 | 1.72 | 0.64 | 0 |
| 3.05 | 0.03 | 3.98 | 0.04 | 0.35 | 0.26 | 3.37 | 0 | 0 | 0 | 0 | 0 | 0.07 | 0 | 0.48 | 0 | 0 | 0 | 0 | 2.03 | 1.65 | 0 |
| 3.15 | 0.13 | 4.50 | 0.04 | 1.22 | 0.47 | 3.71 | 0 | 0.05 | 0 | 0 | 0 | 0.05 | 0 | 0.63 | 0 | 0 | 0.02 | 0 | 1.79 | 1.84 | 0 |
| 3.25 | 0.36 | 3.46 | 0.05 | 2.39 | 0.74 | 3.34 | 0 | 0.22 | 0 | 0 | 0 | 0.12 | 0 | 0.90 | 0 | 0 | 0.08 | 0 | 1.53 | 3.71 | 0 |
| 3.35 | 0.78 | 2.55 | 0.06 | 3.49 | 0.90 | 2.47 | 0 | 0.25 | 0 | 0.31 | 0 | 0.22 | 0 | 1.24 | 0 | 0 | 0.20 | 0 | 1.57 | 3.35 | 0 |
| 3.45 | 1.39 | 2.07 | 0.10 | 3.85 | 1.18 | 2.35 | 0 | 0.51 | 0 | 0.23 | 0 | 0.65 | 0.03 | 1.64 | 0.24 | 0 | 0.51 | 0 | 1.15 | 3.05 | 0 |
| 3.55 | 2.02 | 1.41 | 0.15 | 3.45 | 1.28 | 1.67 | 0 | 1.18 | 0 | 0.44 | 0 | 1.41 | 0.05 | 1.90 | 0.59 | 0 | 1.02 | 0.04 | 1.34 | 3.44 | 0 |
| 3.65 | 2.54 | 1.71 | 0.18 | 3.17 | 1.32 | 1.31 | 0 | 1.51 | 0 | 0.47 | 0 | 2.14 | 0.12 | 2.22 | 0.91 | 0 | 1.42 | 0.14 | 1.36 | 3.21 | 0 |
| 3.75 | 2.70 | 1.15 | 0.31 | 2.67 | 1.33 | 1.04 | 0 | 2.91 | 0 | 0.45 | 0 | 2.83 | 0.21 | 1.95 | 1.32 | 0 | 1.85 | 0.20 | 1.07 | 3.08 | 0 |
| 3.85 | 2.50 | 0.73 | 0.43 | 2.01 | 1.22 | 0.83 | 0 | 2.71 | 0 | 1.19 | 0 | 3.07 | 0.55 | 1.94 | 2.14 | 0 | 2.16 | 0.47 | 0.80 | 2.45 | 0 |
| 3.95 | 2.12 | 0.66 | 0.59 | 1.54 | 1.20 | 0.71 | 0 | 2.90 | 0.06 | 1.47 | 0 | 3.04 | 0.85 | 1.68 | 1.64 | 0 | 2.20 | 0.56 | 0.90 | 2.69 | 0 |
| 4.05 | 1.72 | 0.56 | 0.60 | 1.30 | 1.00 | 0.73 | 0 | 2.53 | 0 | 2.17 | 0 | 2.44 | 1.20 | 1.39 | 1.76 | 0.02 | 2.42 | 1.14 | 1.00 | 2.22 | 0 |
| 4.15 | 1.42 | 0.57 | 0.77 | 1.05 | 1.06 | 0.59 | 0 | 2.79 | 0.08 | 2.19 | 0 | 1.62 | 1.98 | 1.25 | 1.52 | 0.04 | 2.31 | 1.18 | 0.85 | 2.16 | 0 |
| 4.25 | 1.21 | 0.59 | 0.81 | 0.83 | 1.01 | 0.53 | 0 | 2.20 | 0.10 | 1.94 | 0 | 1.05 | 2.20 | 0.99 | 1.37 | 0.13 | 2.08 | 1.88 | 1.03 | 1.51 | 0 |
| 4.35 | 1.12 | 0.57 | 1.03 | 0.69 | 0.85 | 0.52 | 0 | 2.12 | 0.15 | 2.59 | 0 | 0.65 | 2.71 | 0.76 | 1.46 | 0.18 | 1.80 | 1.97 | 0.50 | 1.37 | 0 |
| 4.45 | 1.12 | 0.59 | 0.96 | 0.63 | 0.90 | 0.52 | 0 | 2.21 | 0.16 | 2.58 | 0.14 | 0.28 | 2.88 | 0.61 | 0.85 | 0.27 | 1.73 | 2.26 | 0.67 | 1.30 | 0 |
| 4.55 | 1.22 | 0.70 | 1.02 | 0.57 | 0.91 | 0.52 | 0 | 1.92 | 0.56 | 2.27 | 0.14 | 0.09 | 2.79 | 0.49 | 0.86 | 0.50 | 1.60 | 2.03 | 0.54 | 0.74 | 0 |
| 4.65 | 1.03 | 0.64 | 1.00 | 0.54 | 0.80 | 0.51 | 0 | 1.59 | 0.86 | 1.75 | 0.13 | 0.06 | 2.63 | 0.37 | 0.93 | 0.55 | 1.60 | 2.11 | 0.39 | 0.71 | 0 |
| 4.75 | 0.86 | 0.65 | 0.95 | 0.53 | 0.83 | 0.54 | 0 | 1.82 | 1.07 | 1.43 | 0.37 | 0.02 | 2.33 | 0.30 | 0.83 | 0.62 | 1.29 | 2.34 | 0.53 | 0.53 | 0 |
| 4.85 | 0.74 | 0.82 | 0.92 | 0.57 | 0.84 | 0.53 | 0 | 1.29 | 1.56 | 1.37 | 0.48 | 0.03 | 2.26 | 0.17 | 0.93 | 0.87 | 1.26 | 2.12 | 0.65 | 0.44 | 0 |
| 4.95 | 0.68 | 0.82 | 0.92 | 0.52 | 0.79 | 0.45 | 0 | 1.27 | 1.75 | 0.97 | 0.35 | 0.04 | 2.29 | 0.22 | 0.53 | 1.01 | 1.44 | 2.05 | 0.59 | 0.77 | 0 |
| 5.05 | 0.66 | 0.76 | 0.88 | 0.56 | 0.86 | 0.53 | 0 | 0.99 | 1.79 | 0.82 | 0.33 | 0.04 | 2.02 | 0.17 | 0.58 | 1.18 | 1.40 | 1.90 | 0.73 | 1.07 | 0 |
| 5.15 | 0.65 | 0.97 | 0.84 | 0.63 | 0.82 | 0.55 | 0 | 1.30 | 2.13 | 0.63 | 0.32 | 0.07 | 2.10 | 0.22 | 0.55 | 1.19 | 1.18 | 1.78 | 0.73 | 1.48 | 0 |
| 5.25 | 0.63 | 0.81 | 0.89 | 0.65 | 0.84 | 0.55 | 0 | 1.14 | 2.81 | 0.48 | 0.82 | 0.10 | 2.04 | 0.28 | 0.47 | 1.29 | 1.17 | 1.52 | 0.92 | 1.09 | 0 |
| 5.35 | 0.64 | 0.73 | 0.98 | 0.71 | 0.85 | 0.66 | 0 | 1.03 | 2.78 | 0.83 | 0.58 | 0.12 | 1.94 | 0.28 | 0.55 | 1.49 | 1.04 | 1.35 | 1.21 | 1.56 | 0 |
| 5.45 | 0.64 | 0.82 | 1.04 | 0.73 | 0.88 | 0.64 | 0 | 1.18 | 3.16 | 0.54 | 1.41 | 0.17 | 1.70 | 0.43 | 0.33 | 1.63 | 1.02 | 1.02 | 0.94 | 1.58 | 0 |
| 5.55 | 0.62 | 0.73 | 1.11 | 0.76 | 0.90 | 0.88 | 0 | 1.27 | 3.27 | 0.48 | 1.18 | 0.25 | 1.61 | 0.50 | 0.29 | 1.48 | 0.82 | 1.00 | 1.19 | 1.73 | 0 |
| 5.65 | 0.66 | 0.87 | 1.26 | 0.78 | 0.82 | 0.94 | 0 | 1.14 | 2.89 | 0.33 | 1.40 | 0.31 | 1.38 | 0.64 | 0.28 | 1.52 | 0.74 | 0.88 | 1.08 | 1.95 | 0 |
| 5.75 | 0.67 | 0.84 | 1.22 | 0.82 | 0.94 | 0.97 | 0 | 1.07 | 2.91 | 0.59 | 1.02 | 0.48 | 1.24 | 0.66 | 0.41 | 1.54 | 0.74 | 0.97 | 1.09 | 1.59 | 0 |
| 5.85 | 0.73 | 0.83 | 1.23 | 0.87 | 0.93 | 0.91 | 0 | 0.90 | 2.34 | 0.35 | 1.14 | 0.55 | 1.08 | 0.87 | 0.64 | 1.38 | 0.58 | 1.01 | 1.08 | 1.61 | 0 |
| 5.95 | 0.79 | 1.02 | 1.21 | 0.92 | 0.95 | 1.05 | 0 | 0.67 | 2.10 | 0.83 | 2.14 | 0.62 | 0.92 | 0.90 | 0.54 | 1.52 | 0.62 | 1.04 | 1.00 | 1.38 | 0 |

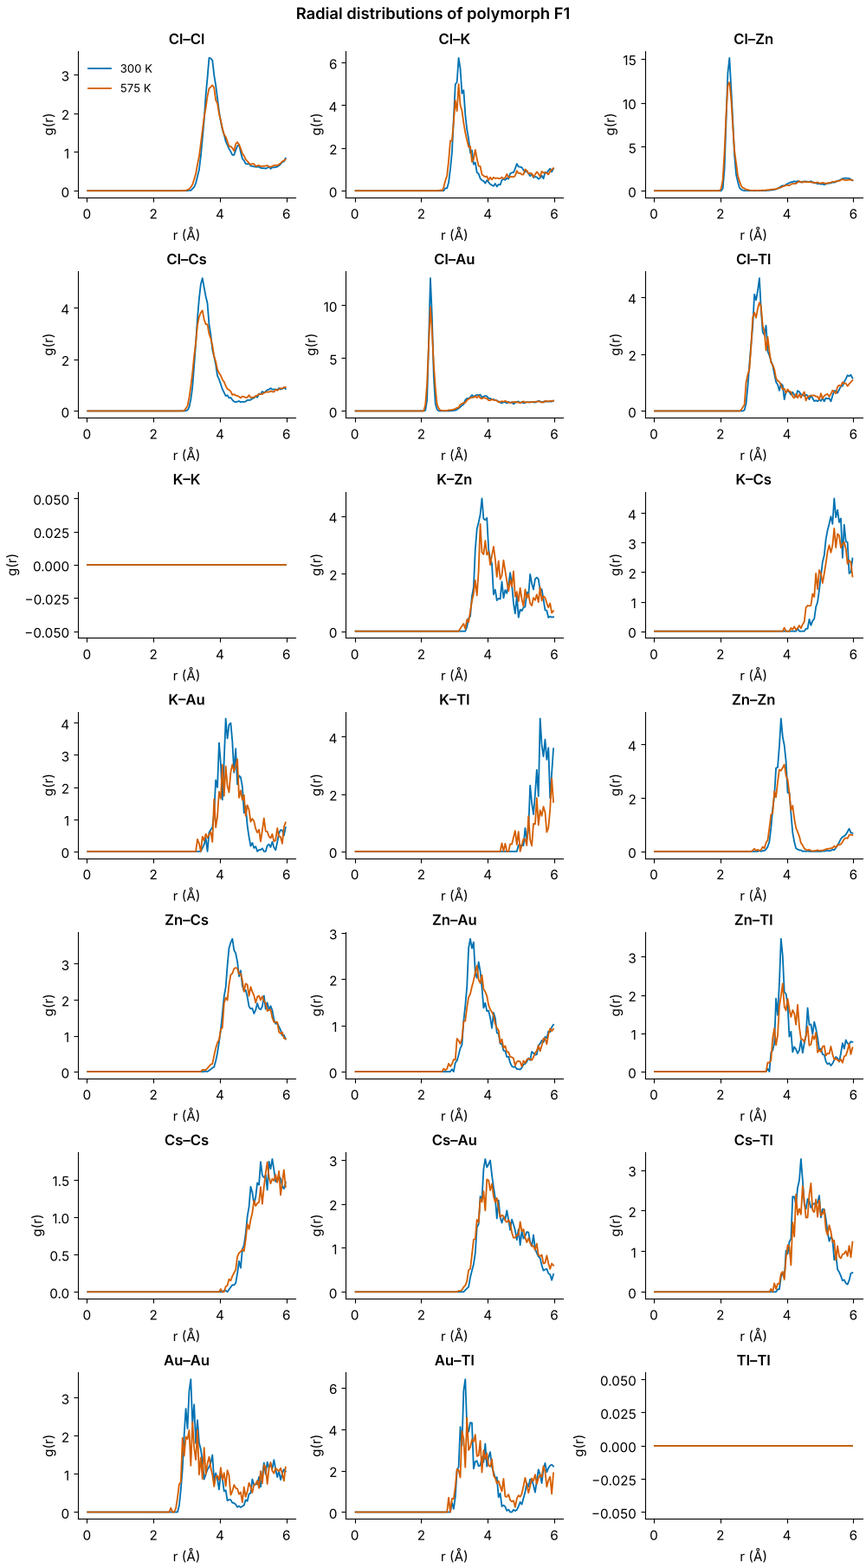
The radial distribution of each pair of elements in polymorph F1, at 300 and 575 K.

The number of neighbours is the integral of 4πr²ρ g(r) out to the minimum after the first peak, on the finer steps. A peak under 0.8 doesn't count, and a pair is left out unless g(r), smoothed, then falls to under 1 and under 0.6 of the peak within the range gathered.

| T (K) | Pair | Peak (Å) | Height | Minimum (Å) | Of the second round the first | Of the first round the second |
| --- | --- | --- | --- | --- | --- | --- |
| 300 | Cl–Cl | 3.68 | 3.4 | 5.35 | 10.85 | 10.85 |
| 375 | Cl–Cl | 3.73 | 3.2 | 5.45 | 11.14 | 11.14 |
| 450 | Cl–Cl | 3.73 | 3.0 | 5.45 | 11.02 | 11.02 |
| 500 | Cl–Cl | 3.73 | 3.0 | 5.50 | 11.12 | 11.12 |
| 575 | Cl–Cl | 3.78 | 2.7 | 5.55 | 11.28 | 11.28 |
| 300 | Cl–K | 3.12 | 6.2 | 4.30 | 0.30 | 7.28 |
| 375 | Cl–K | 3.18 | 5.3 | 4.30 | 0.31 | 7.32 |
| 450 | Cl–K | 3.08 | 4.5 | 4.20 | 0.29 | 6.96 |
| 500 | Cl–K | 3.12 | 4.8 | 4.30 | 0.30 | 7.14 |
| 575 | Cl–K | 3.12 | 5.0 | 4.15 | 0.28 | 6.73 |
| 300 | Cl–Zn | 2.27 | 15.1 | 3.10 | 1.00 | 4.00 |
| 375 | Cl–Zn | 2.27 | 13.6 | 3.10 | 1.00 | 4.00 |
| 450 | Cl–Zn | 2.27 | 13.3 | 3.10 | 1.00 | 4.00 |
| 500 | Cl–Zn | 2.27 | 13.3 | 3.00 | 1.00 | 3.99 |
| 575 | Cl–Zn | 2.27 | 12.3 | 3.05 | 1.00 | 3.99 |
| 300 | Cl–Cs | 3.48 | 5.1 | 4.70 | 2.28 | 9.14 |
| 375 | Cl–Cs | 3.43 | 4.6 | 4.65 | 2.24 | 8.96 |
| 450 | Cl–Cs | 3.48 | 4.3 | 4.70 | 2.26 | 9.03 |
| 500 | Cl–Cs | 3.43 | 4.1 | 4.85 | 2.31 | 9.25 |
| 575 | Cl–Cs | 3.48 | 3.9 | 4.75 | 2.26 | 9.03 |
| 300 | Cl–Au | 2.27 | 12.6 | 2.70 | 0.33 | 2.00 |
| 375 | Cl–Au | 2.27 | 11.7 | 2.75 | 0.33 | 2.00 |
| 450 | Cl–Au | 2.27 | 10.8 | 2.75 | 0.33 | 2.00 |
| 500 | Cl–Au | 2.27 | 10.3 | 2.70 | 0.33 | 2.00 |
| 575 | Cl–Au | 2.27 | 9.8 | 2.70 | 0.33 | 2.00 |
| 300 | Cl–Tl | 3.18 | 4.7 | 4.95 | 0.36 | 8.66 |
| 375 | Cl–Tl | 3.08 | 4.1 | 5.25 | 0.39 | 9.34 |
| 450 | Cl–Tl | 3.23 | 4.2 | 5.05 | 0.36 | 8.68 |
| 500 | Cl–Tl | 3.23 | 4.1 | 4.90 | 0.34 | 8.16 |
| 575 | Cl–Tl | 3.18 | 3.8 | 5.00 | 0.35 | 8.44 |
| 375 | K–Zn | 3.83 | 4.4 | 4.95 | 2.95 | 0.49 |
| 300 | K–Au | 4.17 | 4.1 | 5.35 | 2.00 | 0.50 |
| 375 | K–Au | 4.12 | 3.7 | 5.35 | 2.00 | 0.50 |
| 450 | K–Au | 4.17 | 2.9 | 5.35 | 1.96 | 0.49 |
| 500 | K–Au | 4.38 | 3.3 | 5.60 | 2.05 | 0.51 |
| 575 | K–Au | 4.53 | 2.9 | 5.65 | 2.03 | 0.51 |
| 300 | Zn–Zn | 3.83 | 5.0 | 4.80 | 1.67 | 1.67 |
| 375 | Zn–Zn | 3.88 | 4.1 | 4.80 | 1.67 | 1.67 |
| 450 | Zn–Zn | 3.88 | 3.8 | 4.80 | 1.66 | 1.66 |
| 500 | Zn–Zn | 3.83 | 4.1 | 4.95 | 1.66 | 1.66 |
| 575 | Zn–Zn | 3.93 | 3.2 | 4.85 | 1.64 | 1.64 |
| 300 | Zn–Au | 3.48 | 2.9 | 4.95 | 1.17 | 1.76 |
| 375 | Zn–Au | 3.68 | 2.6 | 5.00 | 1.18 | 1.77 |
| 450 | Zn–Au | 3.73 | 2.3 | 5.00 | 1.17 | 1.76 |
| 500 | Zn–Au | 3.58 | 2.3 | 5.15 | 1.20 | 1.79 |
| 575 | Zn–Au | 3.68 | 2.3 | 5.05 | 1.16 | 1.74 |
| 300 | Zn–Tl | 3.83 | 3.5 | 4.30 | 0.17 | 1.02 |
| 375 | Zn–Tl | 3.93 | 2.6 | 4.35 | 0.18 | 1.06 |
| 450 | Zn–Tl | 3.83 | 2.3 | 5.45 | 0.34 | 2.02 |
| 500 | Zn–Tl | 3.93 | 3.1 | 5.40 | 0.33 | 1.97 |
| 575 | Zn–Tl | 3.88 | 2.3 | 5.60 | 0.36 | 2.14 |
| 375 | Cs–Au | 3.88 | 2.7 | 5.85 | 2.71 | 4.06 |
| 300 | Cs–Tl | 4.42 | 3.3 | 5.80 | 0.67 | 4.02 |
| 375 | Cs–Tl | 4.53 | 2.6 | 5.80 | 0.67 | 4.02 |
| 450 | Cs–Tl | 4.38 | 2.7 | 5.75 | 0.65 | 3.91 |
| 500 | Cs–Tl | 4.53 | 2.8 | 5.75 | 0.64 | 3.84 |
| 575 | Cs–Tl | 4.73 | 2.7 | 5.65 | 0.61 | 3.65 |
| 300 | Au–Au | 3.12 | 3.5 | 4.65 | 1.01 | 1.01 |
| 375 | Au–Au | 3.03 | 3.2 | 4.55 | 0.99 | 0.99 |
| 450 | Au–Au | 3.23 | 2.7 | 4.45 | 0.94 | 0.94 |
| 500 | Au–Au | 3.23 | 2.3 | 4.75 | 1.03 | 1.03 |
| 575 | Au–Au | 3.18 | 2.4 | 4.70 | 1.03 | 1.03 |
| 300 | Au–Tl | 3.33 | 6.4 | 4.75 | 0.50 | 2.00 |
| 375 | Au–Tl | 3.38 | 4.4 | 4.75 | 0.50 | 1.99 |
| 575 | Au–Tl | 3.38 | 4.5 | 4.80 | 0.51 | 2.04 |

### Vibrational spectra

Each element's spectrum is the power of the Fourier transform of its velocities, in overlapping windows of 4 ps, with the frequencies corrected for the time step. For comparison the 1008 harmonic modes of the same box were found at 0 K by finite displacements, up to 10.7 THz, and none is imaginary beyond 0.3i THz. The difference between the two is from expansion and anharmonic motion.

The spectrum of Cl in 1/THz, smoothed by a Gaussian of σ = 0.15 THz, up to 12.1 THz and without the empty rows:

| THz | Harmonic | 300 K | 375 K | 450 K | 500 K | 575 K |
| --- | --- | --- | --- | --- | --- | --- |
| 0.12 | 0.006 | 0.013 | 0.017 | 0.016 | 0.019 | 0.020 |
| 0.38 | 0.027 | 0.038 | 0.050 | 0.050 | 0.055 | 0.054 |
| 0.62 | 0.064 | 0.071 | 0.083 | 0.088 | 0.091 | 0.092 |
| 0.88 | 0.084 | 0.093 | 0.100 | 0.110 | 0.108 | 0.112 |
| 1.12 | 0.092 | 0.102 | 0.108 | 0.119 | 0.114 | 0.120 |
| 1.38 | 0.098 | 0.105 | 0.114 | 0.122 | 0.115 | 0.122 |
| 1.62 | 0.103 | 0.113 | 0.122 | 0.131 | 0.123 | 0.127 |
| 1.88 | 0.126 | 0.132 | 0.136 | 0.145 | 0.141 | 0.139 |
| 2.12 | 0.134 | 0.153 | 0.154 | 0.159 | 0.163 | 0.153 |
| 2.38 | 0.153 | 0.175 | 0.169 | 0.172 | 0.177 | 0.163 |
| 2.62 | 0.198 | 0.184 | 0.171 | 0.175 | 0.173 | 0.164 |
| 2.88 | 0.182 | 0.181 | 0.173 | 0.175 | 0.166 | 0.165 |
| 3.12 | 0.180 | 0.188 | 0.176 | 0.182 | 0.175 | 0.171 |
| 3.38 | 0.199 | 0.194 | 0.179 | 0.186 | 0.185 | 0.175 |
| 3.62 | 0.195 | 0.192 | 0.185 | 0.182 | 0.185 | 0.173 |
| 3.88 | 0.193 | 0.193 | 0.182 | 0.174 | 0.171 | 0.165 |
| 4.12 | 0.215 | 0.182 | 0.163 | 0.156 | 0.143 | 0.142 |
| 4.38 | 0.168 | 0.140 | 0.124 | 0.118 | 0.107 | 0.106 |
| 4.62 | 0.112 | 0.087 | 0.083 | 0.077 | 0.072 | 0.074 |
| 4.88 | 0.076 | 0.048 | 0.053 | 0.051 | 0.049 | 0.053 |
| 5.12 | 0.015 | 0.029 | 0.036 | 0.038 | 0.037 | 0.042 |
| 5.38 | 0.000 | 0.022 | 0.028 | 0.032 | 0.031 | 0.037 |
| 5.62 | 0.000 | 0.022 | 0.027 | 0.031 | 0.031 | 0.036 |
| 5.88 | 0.003 | 0.026 | 0.028 | 0.032 | 0.034 | 0.039 |
| 6.12 | 0.023 | 0.028 | 0.031 | 0.035 | 0.039 | 0.043 |
| 6.38 | 0.017 | 0.035 | 0.038 | 0.042 | 0.045 | 0.047 |
| 6.62 | 0.019 | 0.048 | 0.048 | 0.048 | 0.049 | 0.053 |
| 6.88 | 0.049 | 0.060 | 0.057 | 0.053 | 0.052 | 0.056 |
| 7.12 | 0.063 | 0.065 | 0.061 | 0.054 | 0.055 | 0.054 |
| 7.38 | 0.085 | 0.062 | 0.060 | 0.055 | 0.056 | 0.053 |
| 7.62 | 0.069 | 0.058 | 0.060 | 0.057 | 0.054 | 0.055 |
| 7.88 | 0.059 | 0.060 | 0.064 | 0.058 | 0.054 | 0.057 |
| 8.12 | 0.054 | 0.065 | 0.066 | 0.057 | 0.058 | 0.063 |
| 8.38 | 0.095 | 0.066 | 0.064 | 0.059 | 0.063 | 0.073 |
| 8.62 | 0.093 | 0.061 | 0.064 | 0.068 | 0.075 | 0.081 |
| 8.88 | 0.041 | 0.065 | 0.076 | 0.085 | 0.094 | 0.091 |
| 9.12 | 0.076 | 0.091 | 0.104 | 0.104 | 0.108 | 0.104 |
| 9.38 | 0.127 | 0.117 | 0.120 | 0.109 | 0.108 | 0.107 |
| 9.62 | 0.158 | 0.114 | 0.109 | 0.097 | 0.100 | 0.098 |
| 9.88 | 0.104 | 0.092 | 0.092 | 0.082 | 0.094 | 0.085 |
| 10.12 | 0.072 | 0.079 | 0.082 | 0.071 | 0.084 | 0.073 |
| 10.38 | 0.090 | 0.064 | 0.059 | 0.054 | 0.056 | 0.053 |
| 10.62 | 0.061 | 0.036 | 0.030 | 0.030 | 0.027 | 0.029 |
| 10.88 | 0.018 | 0.014 | 0.013 | 0.014 | 0.012 | 0.015 |
| 11.12 | 0.001 | 0.006 | 0.006 | 0.007 | 0.007 | 0.009 |
| 11.38 | 0.000 | 0.003 | 0.004 | 0.005 | 0.004 | 0.006 |
| 11.62 | 0.000 | 0.002 | 0.003 | 0.003 | 0.003 | 0.004 |
| 11.88 | 0.000 | 0.002 | 0.002 | 0.002 | 0.002 | 0.003 |
| 12.12 | 0.000 | 0.001 | 0.001 | 0.002 | 0.002 | 0.002 |

The spectrum of K in 1/THz, smoothed by a Gaussian of σ = 0.15 THz, up to 12.1 THz and without the empty rows:

| THz | Harmonic | 300 K | 375 K | 450 K | 500 K | 575 K |
| --- | --- | --- | --- | --- | --- | --- |
| 0.12 | 0.006 | 0.016 | 0.020 | 0.027 | 0.029 | 0.036 |
| 0.38 | 0.020 | 0.048 | 0.061 | 0.066 | 0.081 | 0.088 |
| 0.62 | 0.052 | 0.100 | 0.117 | 0.110 | 0.137 | 0.154 |
| 0.88 | 0.088 | 0.143 | 0.181 | 0.166 | 0.178 | 0.209 |
| 1.12 | 0.133 | 0.173 | 0.225 | 0.220 | 0.217 | 0.248 |
| 1.38 | 0.145 | 0.197 | 0.231 | 0.233 | 0.236 | 0.261 |
| 1.62 | 0.163 | 0.222 | 0.243 | 0.242 | 0.241 | 0.261 |
| 1.88 | 0.186 | 0.252 | 0.281 | 0.265 | 0.258 | 0.262 |
| 2.12 | 0.249 | 0.257 | 0.290 | 0.271 | 0.257 | 0.252 |
| 2.38 | 0.263 | 0.256 | 0.256 | 0.258 | 0.236 | 0.241 |
| 2.62 | 0.328 | 0.262 | 0.232 | 0.238 | 0.215 | 0.222 |
| 2.88 | 0.327 | 0.238 | 0.201 | 0.212 | 0.201 | 0.193 |
| 3.12 | 0.206 | 0.206 | 0.167 | 0.197 | 0.203 | 0.181 |
| 3.38 | 0.118 | 0.218 | 0.182 | 0.209 | 0.206 | 0.180 |
| 3.62 | 0.202 | 0.235 | 0.206 | 0.214 | 0.200 | 0.175 |
| 3.88 | 0.239 | 0.217 | 0.194 | 0.195 | 0.182 | 0.165 |
| 4.12 | 0.239 | 0.199 | 0.178 | 0.176 | 0.170 | 0.151 |
| 4.38 | 0.210 | 0.194 | 0.176 | 0.158 | 0.160 | 0.132 |
| 4.62 | 0.345 | 0.169 | 0.159 | 0.127 | 0.138 | 0.115 |
| 4.88 | 0.377 | 0.113 | 0.111 | 0.092 | 0.111 | 0.098 |
| 5.12 | 0.085 | 0.066 | 0.065 | 0.067 | 0.081 | 0.075 |
| 5.38 | 0.002 | 0.043 | 0.043 | 0.051 | 0.053 | 0.054 |
| 5.62 | 0.000 | 0.033 | 0.033 | 0.037 | 0.036 | 0.042 |
| 5.88 | 0.000 | 0.025 | 0.025 | 0.029 | 0.028 | 0.034 |
| 6.12 | 0.000 | 0.018 | 0.019 | 0.023 | 0.021 | 0.026 |
| 6.38 | 0.000 | 0.015 | 0.015 | 0.018 | 0.017 | 0.020 |
| 6.62 | 0.000 | 0.012 | 0.012 | 0.013 | 0.015 | 0.016 |
| 6.88 | 0.001 | 0.010 | 0.010 | 0.010 | 0.012 | 0.013 |
| 7.12 | 0.001 | 0.008 | 0.008 | 0.009 | 0.010 | 0.011 |
| 7.38 | 0.001 | 0.007 | 0.007 | 0.008 | 0.009 | 0.010 |
| 7.62 | 0.001 | 0.006 | 0.006 | 0.007 | 0.008 | 0.009 |
| 7.88 | 0.001 | 0.005 | 0.005 | 0.006 | 0.007 | 0.007 |
| 8.12 | 0.001 | 0.005 | 0.004 | 0.005 | 0.006 | 0.006 |
| 8.38 | 0.002 | 0.004 | 0.003 | 0.004 | 0.005 | 0.005 |
| 8.62 | 0.001 | 0.003 | 0.003 | 0.004 | 0.004 | 0.005 |
| 8.88 | 0.000 | 0.002 | 0.003 | 0.003 | 0.003 | 0.004 |
| 9.12 | 0.000 | 0.002 | 0.003 | 0.003 | 0.003 | 0.004 |
| 9.38 | 0.001 | 0.002 | 0.003 | 0.003 | 0.003 | 0.003 |
| 9.62 | 0.001 | 0.002 | 0.002 | 0.003 | 0.002 | 0.003 |
| 9.88 | 0.001 | 0.002 | 0.002 | 0.002 | 0.002 | 0.002 |
| 10.12 | 0.001 | 0.001 | 0.001 | 0.001 | 0.001 | 0.002 |
| 10.38 | 0.000 | 0.001 | 0.001 | 0.001 | 0.001 | 0.001 |
| 10.62 | 0.000 | 0.001 | 0.001 | 0.001 | 0.001 | 0.001 |
| 10.88 | 0.000 | 0.000 | 0.001 | 0.001 | 0.001 | 0.001 |
| 11.12 | 0.000 | 0.000 | 0.000 | 0.001 | 0.001 | 0.001 |
| 11.38 | 0.000 | 0.000 | 0.000 | 0.000 | 0.001 | 0.001 |
| 11.62 | 0.000 | 0.000 | 0.000 | 0.000 | 0.000 | 0.001 |

The spectrum of Zn in 1/THz, smoothed by a Gaussian of σ = 0.15 THz, up to 12.1 THz and without the empty rows:

| THz | Harmonic | 300 K | 375 K | 450 K | 500 K | 575 K |
| --- | --- | --- | --- | --- | --- | --- |
| 0.12 | 0.011 | 0.016 | 0.023 | 0.020 | 0.023 | 0.027 |
| 0.38 | 0.036 | 0.044 | 0.060 | 0.060 | 0.066 | 0.068 |
| 0.62 | 0.074 | 0.079 | 0.096 | 0.108 | 0.114 | 0.111 |
| 0.88 | 0.103 | 0.117 | 0.128 | 0.146 | 0.151 | 0.142 |
| 1.12 | 0.148 | 0.157 | 0.162 | 0.173 | 0.170 | 0.164 |
| 1.38 | 0.184 | 0.180 | 0.187 | 0.189 | 0.175 | 0.178 |
| 1.62 | 0.201 | 0.197 | 0.205 | 0.208 | 0.186 | 0.191 |
| 1.88 | 0.241 | 0.224 | 0.219 | 0.226 | 0.206 | 0.204 |
| 2.12 | 0.256 | 0.235 | 0.228 | 0.230 | 0.221 | 0.209 |
| 2.38 | 0.228 | 0.226 | 0.225 | 0.218 | 0.218 | 0.205 |
| 2.62 | 0.236 | 0.208 | 0.203 | 0.196 | 0.195 | 0.191 |
| 2.88 | 0.173 | 0.181 | 0.178 | 0.179 | 0.173 | 0.170 |
| 3.12 | 0.140 | 0.162 | 0.156 | 0.165 | 0.160 | 0.151 |
| 3.38 | 0.139 | 0.145 | 0.141 | 0.147 | 0.148 | 0.138 |
| 3.62 | 0.124 | 0.128 | 0.132 | 0.130 | 0.135 | 0.125 |
| 3.88 | 0.105 | 0.117 | 0.119 | 0.112 | 0.114 | 0.108 |
| 4.12 | 0.103 | 0.096 | 0.092 | 0.088 | 0.087 | 0.084 |
| 4.38 | 0.066 | 0.061 | 0.058 | 0.059 | 0.058 | 0.056 |
| 4.62 | 0.031 | 0.032 | 0.032 | 0.034 | 0.034 | 0.035 |
| 4.88 | 0.013 | 0.017 | 0.019 | 0.022 | 0.022 | 0.026 |
| 5.12 | 0.002 | 0.011 | 0.015 | 0.018 | 0.019 | 0.023 |
| 5.38 | 0.000 | 0.011 | 0.016 | 0.019 | 0.020 | 0.025 |
| 5.62 | 0.000 | 0.015 | 0.020 | 0.023 | 0.024 | 0.030 |
| 5.88 | 0.003 | 0.022 | 0.025 | 0.028 | 0.031 | 0.036 |
| 6.12 | 0.027 | 0.026 | 0.030 | 0.035 | 0.040 | 0.042 |
| 6.38 | 0.020 | 0.036 | 0.040 | 0.045 | 0.050 | 0.049 |
| 6.62 | 0.024 | 0.054 | 0.053 | 0.054 | 0.056 | 0.058 |
| 6.88 | 0.060 | 0.070 | 0.067 | 0.060 | 0.060 | 0.063 |
| 7.12 | 0.072 | 0.077 | 0.073 | 0.062 | 0.064 | 0.060 |
| 7.38 | 0.103 | 0.073 | 0.068 | 0.061 | 0.064 | 0.056 |
| 7.62 | 0.090 | 0.063 | 0.062 | 0.059 | 0.059 | 0.054 |
| 7.88 | 0.068 | 0.061 | 0.060 | 0.057 | 0.055 | 0.053 |
| 8.12 | 0.050 | 0.063 | 0.057 | 0.052 | 0.052 | 0.056 |
| 8.38 | 0.101 | 0.052 | 0.048 | 0.047 | 0.049 | 0.058 |
| 8.62 | 0.070 | 0.041 | 0.043 | 0.048 | 0.055 | 0.063 |
| 8.88 | 0.019 | 0.049 | 0.055 | 0.061 | 0.069 | 0.075 |
| 9.12 | 0.064 | 0.082 | 0.087 | 0.085 | 0.089 | 0.090 |
| 9.38 | 0.100 | 0.121 | 0.113 | 0.098 | 0.096 | 0.094 |
| 9.62 | 0.170 | 0.128 | 0.108 | 0.086 | 0.087 | 0.088 |
| 9.88 | 0.139 | 0.097 | 0.084 | 0.068 | 0.076 | 0.077 |
| 10.12 | 0.060 | 0.070 | 0.064 | 0.059 | 0.066 | 0.067 |
| 10.38 | 0.066 | 0.054 | 0.047 | 0.048 | 0.049 | 0.052 |
| 10.62 | 0.055 | 0.035 | 0.029 | 0.031 | 0.029 | 0.034 |
| 10.88 | 0.017 | 0.016 | 0.015 | 0.017 | 0.015 | 0.021 |
| 11.12 | 0.001 | 0.008 | 0.008 | 0.010 | 0.009 | 0.014 |
| 11.38 | 0.000 | 0.005 | 0.005 | 0.007 | 0.006 | 0.009 |
| 11.62 | 0.000 | 0.003 | 0.004 | 0.005 | 0.005 | 0.006 |
| 11.88 | 0.000 | 0.002 | 0.003 | 0.003 | 0.004 | 0.005 |
| 12.12 | 0.000 | 0.002 | 0.002 | 0.003 | 0.003 | 0.004 |

The spectrum of Cs in 1/THz, smoothed by a Gaussian of σ = 0.15 THz, up to 12.1 THz and without the empty rows:

| THz | Harmonic | 300 K | 375 K | 450 K | 500 K | 575 K |
| --- | --- | --- | --- | --- | --- | --- |
| 0.12 | 0.024 | 0.054 | 0.074 | 0.075 | 0.086 | 0.094 |
| 0.38 | 0.120 | 0.185 | 0.227 | 0.240 | 0.257 | 0.265 |
| 0.62 | 0.327 | 0.379 | 0.409 | 0.441 | 0.457 | 0.474 |
| 0.88 | 0.479 | 0.519 | 0.536 | 0.553 | 0.576 | 0.592 |
| 1.12 | 0.557 | 0.571 | 0.588 | 0.578 | 0.588 | 0.591 |
| 1.38 | 0.597 | 0.538 | 0.551 | 0.523 | 0.509 | 0.503 |
| 1.62 | 0.485 | 0.444 | 0.444 | 0.417 | 0.403 | 0.385 |
| 1.88 | 0.390 | 0.345 | 0.320 | 0.311 | 0.301 | 0.283 |
| 2.12 | 0.281 | 0.249 | 0.219 | 0.219 | 0.211 | 0.202 |
| 2.38 | 0.177 | 0.174 | 0.155 | 0.156 | 0.152 | 0.139 |
| 2.62 | 0.152 | 0.132 | 0.112 | 0.112 | 0.109 | 0.100 |
| 2.88 | 0.112 | 0.095 | 0.080 | 0.080 | 0.076 | 0.075 |
| 3.12 | 0.068 | 0.065 | 0.058 | 0.060 | 0.055 | 0.054 |
| 3.38 | 0.047 | 0.048 | 0.044 | 0.045 | 0.042 | 0.041 |
| 3.62 | 0.043 | 0.040 | 0.035 | 0.035 | 0.034 | 0.034 |
| 3.88 | 0.037 | 0.035 | 0.030 | 0.030 | 0.028 | 0.030 |
| 4.12 | 0.036 | 0.031 | 0.026 | 0.025 | 0.022 | 0.025 |
| 4.38 | 0.027 | 0.024 | 0.020 | 0.020 | 0.017 | 0.020 |
| 4.62 | 0.018 | 0.016 | 0.014 | 0.014 | 0.013 | 0.015 |
| 4.88 | 0.009 | 0.009 | 0.010 | 0.009 | 0.009 | 0.010 |
| 5.12 | 0.001 | 0.006 | 0.006 | 0.007 | 0.006 | 0.007 |
| 5.38 | 0.000 | 0.004 | 0.004 | 0.005 | 0.005 | 0.006 |
| 5.62 | 0.000 | 0.003 | 0.003 | 0.004 | 0.004 | 0.004 |
| 5.88 | 0.000 | 0.003 | 0.003 | 0.003 | 0.003 | 0.004 |
| 6.12 | 0.000 | 0.002 | 0.002 | 0.002 | 0.002 | 0.003 |
| 6.38 | 0.000 | 0.002 | 0.002 | 0.002 | 0.002 | 0.002 |
| 6.62 | 0.000 | 0.001 | 0.001 | 0.002 | 0.002 | 0.002 |
| 6.88 | 0.000 | 0.001 | 0.001 | 0.001 | 0.001 | 0.002 |
| 7.12 | 0.000 | 0.001 | 0.001 | 0.001 | 0.001 | 0.001 |
| 7.38 | 0.000 | 0.001 | 0.001 | 0.001 | 0.001 | 0.001 |
| 7.62 | 0.000 | 0.001 | 0.001 | 0.001 | 0.001 | 0.001 |
| 7.88 | 0.000 | 0.001 | 0.001 | 0.001 | 0.001 | 0.001 |
| 8.12 | 0.000 | 0.000 | 0.000 | 0.001 | 0.001 | 0.001 |
| 8.38 | 0.000 | 0.000 | 0.000 | 0.000 | 0.000 | 0.001 |

The spectrum of Au in 1/THz, smoothed by a Gaussian of σ = 0.15 THz, up to 12.1 THz and without the empty rows:

| THz | Harmonic | 300 K | 375 K | 450 K | 500 K | 575 K |
| --- | --- | --- | --- | --- | --- | --- |
| 0.12 | 0.040 | 0.084 | 0.106 | 0.100 | 0.120 | 0.123 |
| 0.38 | 0.205 | 0.281 | 0.340 | 0.339 | 0.368 | 0.353 |
| 0.62 | 0.536 | 0.540 | 0.576 | 0.579 | 0.582 | 0.576 |
| 0.88 | 0.653 | 0.626 | 0.603 | 0.617 | 0.583 | 0.615 |
| 1.12 | 0.555 | 0.563 | 0.521 | 0.549 | 0.509 | 0.545 |
| 1.38 | 0.544 | 0.475 | 0.449 | 0.451 | 0.429 | 0.432 |
| 1.62 | 0.418 | 0.345 | 0.339 | 0.313 | 0.304 | 0.292 |
| 1.88 | 0.217 | 0.215 | 0.213 | 0.192 | 0.188 | 0.188 |
| 2.12 | 0.125 | 0.136 | 0.131 | 0.123 | 0.126 | 0.128 |
| 2.38 | 0.079 | 0.090 | 0.086 | 0.088 | 0.093 | 0.092 |
| 2.62 | 0.059 | 0.064 | 0.061 | 0.067 | 0.068 | 0.067 |
| 2.88 | 0.038 | 0.051 | 0.050 | 0.054 | 0.053 | 0.053 |
| 3.12 | 0.036 | 0.046 | 0.042 | 0.048 | 0.048 | 0.043 |
| 3.38 | 0.043 | 0.040 | 0.034 | 0.039 | 0.042 | 0.035 |
| 3.62 | 0.030 | 0.032 | 0.027 | 0.029 | 0.032 | 0.026 |
| 3.88 | 0.025 | 0.024 | 0.020 | 0.021 | 0.021 | 0.019 |
| 4.12 | 0.020 | 0.017 | 0.013 | 0.014 | 0.013 | 0.013 |
| 4.38 | 0.011 | 0.011 | 0.008 | 0.009 | 0.008 | 0.008 |
| 4.62 | 0.008 | 0.006 | 0.005 | 0.005 | 0.005 | 0.005 |
| 4.88 | 0.005 | 0.003 | 0.003 | 0.003 | 0.003 | 0.003 |
| 5.12 | 0.001 | 0.002 | 0.002 | 0.002 | 0.002 | 0.003 |
| 5.38 | 0.000 | 0.001 | 0.002 | 0.002 | 0.002 | 0.002 |
| 5.62 | 0.000 | 0.001 | 0.001 | 0.002 | 0.002 | 0.002 |
| 5.88 | 0.000 | 0.001 | 0.001 | 0.002 | 0.002 | 0.002 |
| 6.12 | 0.000 | 0.001 | 0.001 | 0.002 | 0.002 | 0.002 |
| 6.38 | 0.000 | 0.001 | 0.001 | 0.002 | 0.002 | 0.003 |
| 6.62 | 0.000 | 0.002 | 0.002 | 0.002 | 0.002 | 0.003 |
| 6.88 | 0.000 | 0.002 | 0.002 | 0.002 | 0.002 | 0.003 |
| 7.12 | 0.001 | 0.002 | 0.002 | 0.002 | 0.002 | 0.003 |
| 7.38 | 0.003 | 0.003 | 0.002 | 0.003 | 0.003 | 0.003 |
| 7.62 | 0.002 | 0.003 | 0.003 | 0.003 | 0.003 | 0.003 |
| 7.88 | 0.002 | 0.003 | 0.003 | 0.003 | 0.003 | 0.004 |
| 8.12 | 0.002 | 0.003 | 0.005 | 0.004 | 0.005 | 0.005 |
| 8.38 | 0.004 | 0.006 | 0.006 | 0.006 | 0.007 | 0.007 |
| 8.62 | 0.008 | 0.006 | 0.007 | 0.007 | 0.008 | 0.008 |
| 8.88 | 0.005 | 0.005 | 0.007 | 0.009 | 0.010 | 0.009 |
| 9.12 | 0.002 | 0.007 | 0.010 | 0.011 | 0.012 | 0.013 |
| 9.38 | 0.009 | 0.011 | 0.015 | 0.018 | 0.019 | 0.023 |
| 9.62 | 0.009 | 0.025 | 0.033 | 0.038 | 0.042 | 0.041 |
| 9.88 | 0.033 | 0.051 | 0.062 | 0.061 | 0.072 | 0.061 |
| 10.12 | 0.074 | 0.073 | 0.078 | 0.067 | 0.081 | 0.064 |
| 10.38 | 0.106 | 0.064 | 0.059 | 0.049 | 0.053 | 0.045 |
| 10.62 | 0.059 | 0.033 | 0.025 | 0.023 | 0.021 | 0.021 |
| 10.88 | 0.016 | 0.010 | 0.008 | 0.008 | 0.007 | 0.008 |
| 11.12 | 0.001 | 0.003 | 0.003 | 0.003 | 0.003 | 0.004 |
| 11.38 | 0.000 | 0.001 | 0.001 | 0.002 | 0.002 | 0.002 |
| 11.62 | 0.000 | 0.001 | 0.001 | 0.001 | 0.001 | 0.001 |
| 11.88 | 0.000 | 0.000 | 0.001 | 0.001 | 0.001 | 0.001 |
| 12.12 | 0.000 | 0.000 | 0.000 | 0.000 | 0.000 | 0.001 |

The spectrum of Tl in 1/THz, smoothed by a Gaussian of σ = 0.15 THz, up to 12.1 THz and without the empty rows:

| THz | Harmonic | 300 K | 375 K | 450 K | 500 K | 575 K |
| --- | --- | --- | --- | --- | --- | --- |
| 0.12 | 0.035 | 0.098 | 0.123 | 0.128 | 0.160 | 0.171 |
| 0.38 | 0.263 | 0.360 | 0.438 | 0.454 | 0.508 | 0.489 |
| 0.62 | 0.739 | 0.733 | 0.809 | 0.783 | 0.793 | 0.814 |
| 0.88 | 0.899 | 0.818 | 0.812 | 0.759 | 0.738 | 0.787 |
| 1.12 | 0.701 | 0.599 | 0.560 | 0.560 | 0.545 | 0.541 |
| 1.38 | 0.476 | 0.422 | 0.404 | 0.415 | 0.385 | 0.366 |
| 1.62 | 0.327 | 0.307 | 0.285 | 0.279 | 0.255 | 0.244 |
| 1.88 | 0.157 | 0.193 | 0.168 | 0.164 | 0.164 | 0.148 |
| 2.12 | 0.098 | 0.118 | 0.101 | 0.109 | 0.113 | 0.092 |
| 2.38 | 0.077 | 0.078 | 0.067 | 0.082 | 0.080 | 0.068 |
| 2.62 | 0.049 | 0.056 | 0.044 | 0.057 | 0.051 | 0.051 |
| 2.88 | 0.030 | 0.040 | 0.030 | 0.036 | 0.031 | 0.033 |
| 3.12 | 0.023 | 0.027 | 0.021 | 0.024 | 0.023 | 0.024 |
| 3.38 | 0.013 | 0.019 | 0.016 | 0.018 | 0.020 | 0.020 |
| 3.62 | 0.010 | 0.016 | 0.016 | 0.017 | 0.018 | 0.018 |
| 3.88 | 0.015 | 0.018 | 0.016 | 0.017 | 0.017 | 0.017 |
| 4.12 | 0.022 | 0.019 | 0.015 | 0.016 | 0.015 | 0.016 |
| 4.38 | 0.020 | 0.015 | 0.012 | 0.013 | 0.012 | 0.012 |
| 4.62 | 0.011 | 0.011 | 0.009 | 0.009 | 0.009 | 0.009 |
| 4.88 | 0.011 | 0.007 | 0.007 | 0.007 | 0.007 | 0.007 |
| 5.12 | 0.003 | 0.005 | 0.005 | 0.005 | 0.005 | 0.005 |
| 5.38 | 0.000 | 0.003 | 0.003 | 0.004 | 0.003 | 0.004 |
| 5.62 | 0.000 | 0.002 | 0.002 | 0.003 | 0.003 | 0.004 |
| 5.88 | 0.000 | 0.002 | 0.002 | 0.002 | 0.002 | 0.003 |
| 6.12 | 0.000 | 0.002 | 0.001 | 0.002 | 0.002 | 0.002 |
| 6.38 | 0.000 | 0.001 | 0.001 | 0.001 | 0.001 | 0.002 |
| 6.62 | 0.000 | 0.001 | 0.001 | 0.001 | 0.001 | 0.001 |
| 6.88 | 0.000 | 0.001 | 0.001 | 0.001 | 0.001 | 0.001 |
| 7.12 | 0.000 | 0.001 | 0.001 | 0.001 | 0.001 | 0.001 |
| 7.38 | 0.000 | 0.001 | 0.001 | 0.001 | 0.001 | 0.001 |
| 7.62 | 0.000 | 0.001 | 0.001 | 0.001 | 0.001 | 0.001 |
| 7.88 | 0.000 | 0.000 | 0.000 | 0.001 | 0.001 | 0.001 |
| 8.12 | 0.000 | 0.000 | 0.000 | 0.001 | 0.000 | 0.001 |
| 8.38 | 0.000 | 0.000 | 0.000 | 0.000 | 0.000 | 0.001 |

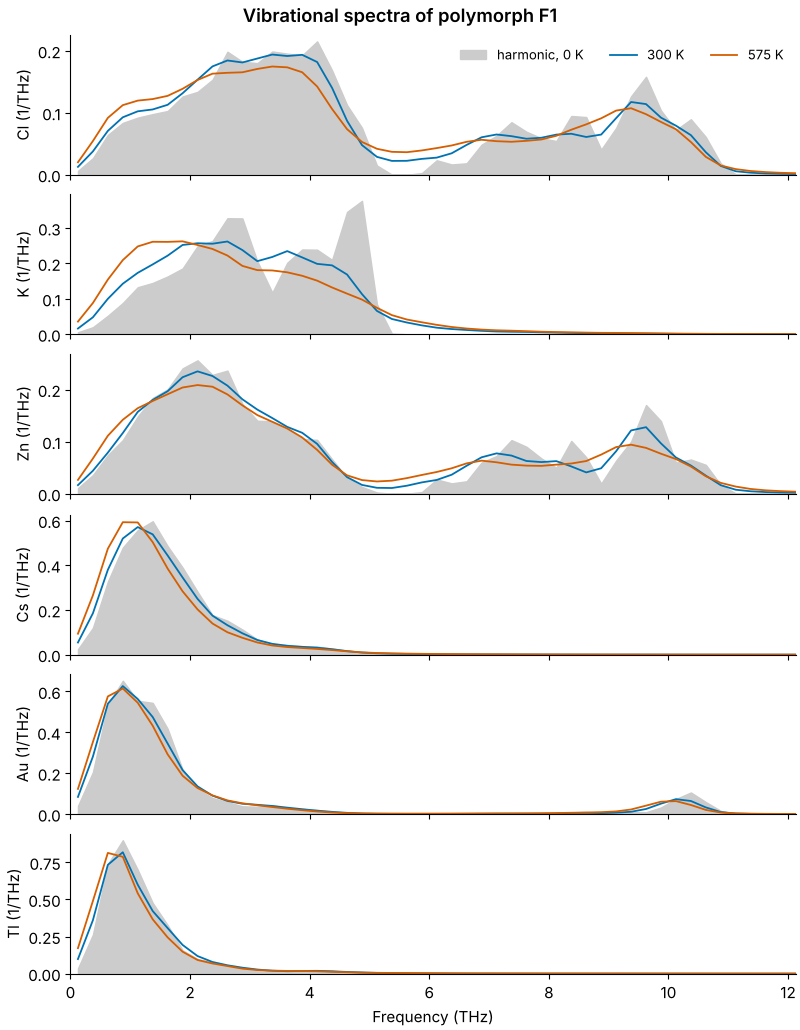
Each element's vibrational spectrum in polymorph F1, from its velocities at 300 and 575 K, over the harmonic spectrum of the same box at 0 K (grey). Each curve has an area of 1.

Each element's mean frequency is the first moment of its spectrum before smoothing, from 0.2 THz to a quarter above the highest harmonic mode. Broad tails count in it, so it can rise while the peaks fall. The table has it in THz, with the error from the scatter between parts of the run, and its change from the harmonic one.

| Element | Harmonic | 300 K | 375 K | 450 K | 500 K | 575 K |
| --- | --- | --- | --- | --- | --- | --- |
| Cl | 4.97 | 4.80 ± 0.05 (−3.4%) | 4.79 ± 0.04 (−3.6%) | 4.67 ± 0.01 (−5.9%) | 4.74 ± 0.03 (−4.5%) | 4.77 ± 0.05 (−4.0%) |
| K | 3.16 | 2.96 ± 0.03 (−6.4%) | 2.83 ± 0.07 (−10.3%) | 2.85 ± 0.03 (−9.7%) | 2.85 ± 0.03 (−9.7%) | 2.77 ± 0.04 (−12.3%) |
| Zn | 4.57 | 4.47 ± 0.05 (−2.0%) | 4.35 ± 0.04 (−4.7%) | 4.24 ± 0.03 (−7.1%) | 4.32 ± 0.04 (−5.3%) | 4.43 ± 0.05 (−3.1%) |
| Cs | 1.62 | 1.57 ± 0.02 (−2.8%) | 1.50 ± 0.01 (−7.0%) | 1.50 ± 0.01 (−7.5%) | 1.46 ± 0.02 (−9.6%) | 1.46 ± 0.01 (−9.9%) |
| Au | 2.06 | 1.99 ± 0.08 (−3.2%) | 1.99 ± 0.05 (−3.4%) | 1.96 ± 0.03 (−4.5%) | 2.04 ± 0.06 (−0.8%) | 1.97 ± 0.08 (−4.3%) |
| Tl | 1.19 | 1.20 ± 0.01 (+1.0%) | 1.13 ± 0.02 (−4.8%) | 1.16 ± 0.03 (−2.6%) | 1.13 ± 0.02 (−5.0%) | 1.12 ± 0.01 (−5.8%) |

## The melt of Cs6KTlZn6Au4Cl24

Classical molecular dynamics of the melt in a learned interatomic potential, with diffusion from mean squared displacements and viscosity from the Green–Kubo relation. A melt has no memory of a polymorph, so this holds for the composition. The box holds 336 atoms for 82 ps, so the melt cannot part into two liquids or lose a gas as a real one might, and diffusion in so small a box is somewhat too slow. The nuclei are classical, and the potential has no explicit electrons.

A box of 336 atoms was melted at 1234 K and drawn out into a cube. Copies were run at 1.05, 1.2 and 1.35 times 620 K, a working value that was set from the runs on polymorph F1 and is not a melting point. Each settled for 12 ps and was measured for 20 ps at zero pressure, and then ran for 50 ps at its mean volume with a weak thermostat. The time step was 3 fs.

A run is left out if it swelled to over 2.5 times the volume of the crystal at rest, as when something boils off, or if its volume drifted steadily by over 6% from the first three tenths of the measured stretch to the last three. So is any run hotter than one that swelled.

| T (K) | Volume over the crystal's | Drift (%) | Kept |
| --- | --- | --- | --- |
| 650 | 1.19 ± 0.01 | -1.9 | yes |
| 740 | 1.24 ± 0.02 | 1.3 | yes |
| 840 | 1.29 ± 0.01 | 0.1 | yes |

### Density and heat capacity

The enthalpy is measured from the crystal at rest, whose volume is 30.06 Å³ per atom. Errors are from five blocks, and are doubled, since a melt's blocks are correlated. The density is 1.66054 × 73.139/V, where 73.139 is the mean atomic mass.

| T set (K) | T found (K) | Enthalpy (meV/atom) | V (Å³/atom) | Density (g/cm³) |
| --- | --- | --- | --- | --- |
| 650 | 652 | 219.5 ± 7.4 | 35.91 ± 0.36 | 3.382 ± 0.034 |
| 740 | 741 | 256.6 ± 9.0 | 37.31 ± 0.47 | 3.255 ± 0.041 |
| 840 | 833 | 285.2 ± 7.2 | 38.86 ± 0.26 | 3.125 ± 0.021 |

A melt that is still settling, or boiling, shows a drift. These are successive tenths of each measured stretch, as the enthalpy and V.

| Tenth | 650 K | 740 K | 840 K |
| --- | --- | --- | --- |
| 1 | 222.3, 35.97 | 254.2, 37.01 | 282.4, 39.47 |
| 2 | 226.7, 35.98 | 255.7, 36.73 | 284.4, 38.45 |
| 3 | 231.3, 36.56 | 255.8, 37.03 | 295.2, 38.78 |
| 4 | 230.7, 36.39 | 255.0, 37.07 | 297.4, 39.06 |
| 5 | 222.8, 36.29 | 271.9, 38.65 | 288.3, 38.81 |
| 6 | 212.4, 35.81 | 273.6, 37.42 | 284.5, 38.94 |
| 7 | 210.5, 35.59 | 258.4, 37.04 | 276.0, 38.23 |
| 8 | 213.3, 35.47 | 251.9, 36.76 | 271.5, 38.53 |
| 9 | 207.6, 35.41 | 242.7, 37.68 | 282.5, 39.33 |
| 10 | 216.9, 35.60 | 247.3, 37.71 | 289.6, 38.99 |

A straight line's slope is Σ (T − T̄) y / Σ (T − T̄)², with the temperatures found, and its error is from the points' errors or their scatter, whichever is larger. With y = ln V the expansion is 7.15/16382 = 437 ± 66 × 10⁻⁶/K, and with y the enthalpy the heat capacity is 5945/16382 = 0.3629 meV/K per atom, or 4.21 ± 0.66 k.

### Structure

g(r) is the density of one element's atoms at a distance r from another's, over their mean density. It was gathered in steps of 0.05 Å, and is printed in steps of 0.1 Å from the first that isn't empty.

At 650 K:

| r (Å) | Cl–Cl | Cl–K | Cl–Zn | Cl–Cs | Cl–Au | Cl–Tl | K–K | K–Zn | K–Cs | K–Au | K–Tl | Zn–Zn | Zn–Cs | Zn–Au | Zn–Tl | Cs–Cs | Cs–Au | Cs–Tl | Au–Au | Au–Tl | Tl–Tl |
| --- | --- | --- | --- | --- | --- | --- | --- | --- | --- | --- | --- | --- | --- | --- | --- | --- | --- | --- | --- | --- | --- |
| 1.95 | 0 | 0 | 0.01 | 0 | 0 | 0 | 0 | 0 | 0 | 0 | 0 | 0 | 0 | 0 | 0 | 0 | 0 | 0 | 0 | 0 | 0 |
| 2.05 | 0 | 0 | 1.05 | 0 | 0.02 | 0 | 0 | 0 | 0 | 0 | 0 | 0 | 0 | 0 | 0 | 0 | 0 | 0 | 0 | 0 | 0 |
| 2.15 | 0 | 0 | 7.72 | 0 | 1.91 | 0 | 0 | 0 | 0 | 0 | 0 | 0 | 0 | 0 | 0 | 0 | 0 | 0 | 0 | 0 | 0 |
| 2.25 | 0 | 0 | 12.39 | 0 | 8.95 | 0 | 0 | 0 | 0 | 0 | 0 | 0 | 0 | 0 | 0 | 0 | 0 | 0 | 0 | 0 | 0 |
| 2.35 | 0 | 0 | 8.98 | 0 | 6.56 | 0 | 0 | 0 | 0 | 0 | 0 | 0 | 0 | 0 | 0 | 0 | 0 | 0 | 0 | 0 | 0 |
| 2.45 | 0 | 0 | 4.17 | 0 | 1.39 | 0.01 | 0 | 0 | 0 | 0 | 0 | 0 | 0 | 0.02 | 0 | 0 | 0 | 0 | 0 | 0 | 0 |
| 2.55 | 0 | 0.01 | 1.71 | 0 | 0.17 | 0.04 | 0 | 0 | 0 | 0 | 0 | 0 | 0 | 0.05 | 0 | 0 | 0 | 0 | 0.11 | 0 | 0 |
| 2.65 | 0 | 0.13 | 0.74 | 0 | 0.04 | 0.22 | 0 | 0 | 0 | 0 | 0 | 0.01 | 0 | 0.11 | 0 | 0 | 0 | 0 | 0.23 | 0 | 0 |
| 2.75 | 0 | 0.83 | 0.33 | 0 | 0.04 | 0.79 | 0 | 0 | 0 | 0 | 0 | 0.04 | 0 | 0.15 | 0 | 0 | 0 | 0 | 0.58 | 0.27 | 0 |
| 2.85 | 0 | 2.16 | 0.18 | 0.02 | 0.09 | 1.77 | 0 | 0 | 0 | 0.04 | 0 | 0.10 | 0 | 0.33 | 0 | 0 | 0 | 0 | 1.09 | 0.73 | 0 |
| 2.95 | 0.03 | 3.19 | 0.12 | 0.13 | 0.19 | 2.72 | 0 | 0 | 0 | 0 | 0 | 0.29 | 0 | 0.42 | 0 | 0 | 0.01 | 0 | 1.54 | 1.12 | 0 |
| 3.05 | 0.08 | 3.80 | 0.10 | 0.56 | 0.33 | 3.22 | 0 | 0.04 | 0 | 0.16 | 0 | 0.74 | 0 | 0.66 | 0.02 | 0 | 0.03 | 0 | 1.46 | 1.33 | 0 |
| 3.15 | 0.24 | 3.72 | 0.10 | 1.45 | 0.46 | 3.22 | 0 | 0.08 | 0 | 0.50 | 0 | 0.72 | 0 | 0.84 | 0.04 | 0 | 0.10 | 0 | 1.68 | 1.73 | 0 |
| 3.25 | 0.58 | 3.11 | 0.10 | 2.47 | 0.66 | 2.93 | 0 | 0.19 | 0 | 0.64 | 0 | 0.87 | 0.02 | 1.04 | 0.11 | 0 | 0.19 | 0 | 1.36 | 2.24 | 0 |
| 3.35 | 1.03 | 2.67 | 0.13 | 3.11 | 0.77 | 2.45 | 0 | 0.33 | 0.04 | 0.94 | 0 | 1.12 | 0.04 | 1.12 | 0.19 | 0 | 0.56 | 0 | 1.22 | 1.84 | 0 |
| 3.45 | 1.51 | 2.08 | 0.15 | 3.31 | 0.96 | 2.09 | 0 | 0.56 | 0 | 0.96 | 0 | 1.00 | 0.10 | 1.43 | 0.49 | 0 | 0.84 | 0.02 | 0.97 | 2.48 | 0 |
| 3.55 | 2.05 | 1.52 | 0.18 | 3.13 | 0.96 | 1.73 | 0 | 0.95 | 0 | 1.19 | 0.09 | 1.23 | 0.21 | 1.53 | 0.92 | 0.01 | 1.14 | 0.06 | 0.87 | 1.64 | 0 |
| 3.65 | 2.37 | 1.34 | 0.23 | 2.76 | 0.98 | 1.50 | 0 | 1.73 | 0.04 | 1.15 | 0 | 1.35 | 0.40 | 1.47 | 1.19 | 0 | 1.59 | 0.12 | 1.04 | 2.24 | 0 |
| 3.75 | 2.49 | 1.16 | 0.30 | 2.28 | 1.07 | 1.31 | 0.17 | 1.52 | 0.07 | 1.41 | 0.50 | 1.57 | 0.62 | 1.24 | 1.36 | 0.02 | 1.77 | 0.10 | 0.85 | 1.78 | 0 |
| 3.85 | 2.24 | 0.86 | 0.32 | 1.89 | 1.01 | 1.17 | 0 | 2.08 | 0.08 | 1.54 | 0.24 | 1.56 | 0.99 | 1.12 | 1.74 | 0.07 | 1.83 | 0.13 | 0.82 | 1.77 | 0 |
| 3.95 | 1.94 | 0.87 | 0.39 | 1.56 | 0.98 | 0.91 | 0.30 | 2.25 | 0.24 | 1.51 | 0.68 | 1.68 | 1.27 | 0.98 | 1.51 | 0.07 | 1.97 | 0.30 | 0.78 | 1.95 | 0.15 |
| 4.05 | 1.58 | 0.69 | 0.47 | 1.36 | 1.01 | 0.80 | 0.28 | 2.36 | 0.30 | 1.64 | 0.79 | 1.60 | 1.58 | 0.73 | 1.93 | 0.14 | 2.02 | 0.53 | 0.56 | 1.51 | 0.14 |
| 4.15 | 1.31 | 0.63 | 0.52 | 1.09 | 0.92 | 0.70 | 0.42 | 2.58 | 0.31 | 1.71 | 0.61 | 1.32 | 1.96 | 0.71 | 2.05 | 0.17 | 1.97 | 0.56 | 0.65 | 1.64 | 0.55 |
| 4.25 | 1.10 | 0.67 | 0.61 | 0.93 | 0.89 | 0.69 | 0.39 | 2.33 | 0.49 | 1.50 | 1.25 | 0.91 | 2.13 | 0.62 | 1.95 | 0.21 | 1.87 | 0.72 | 0.56 | 1.85 | 0.52 |
| 4.35 | 1.03 | 0.61 | 0.65 | 0.84 | 0.89 | 0.75 | 0.13 | 2.25 | 0.75 | 1.47 | 1.13 | 0.73 | 2.19 | 0.66 | 1.89 | 0.36 | 1.93 | 0.82 | 0.74 | 1.58 | 0 |
| 4.45 | 1.12 | 0.64 | 0.74 | 0.76 | 0.87 | 0.63 | 0.60 | 1.95 | 0.68 | 1.44 | 1.79 | 0.52 | 2.18 | 0.57 | 1.91 | 0.45 | 1.82 | 0.96 | 0.61 | 1.53 | 0.48 |
| 4.55 | 1.14 | 0.62 | 0.81 | 0.68 | 0.85 | 0.67 | 0.69 | 1.87 | 0.99 | 1.54 | 1.48 | 0.41 | 2.13 | 0.65 | 1.68 | 0.50 | 1.81 | 1.11 | 0.75 | 1.18 | 0.92 |
| 4.65 | 1.04 | 0.63 | 0.84 | 0.64 | 0.87 | 0.63 | 0.77 | 2.19 | 1.24 | 1.38 | 1.48 | 0.36 | 2.17 | 0.67 | 1.77 | 0.73 | 1.67 | 1.32 | 0.61 | 1.29 | 0.55 |
| 4.75 | 0.83 | 0.58 | 0.86 | 0.65 | 0.89 | 0.67 | 0.83 | 1.97 | 1.47 | 1.26 | 1.78 | 0.32 | 2.08 | 0.67 | 1.78 | 0.80 | 1.66 | 1.29 | 0.61 | 1.14 | 0.62 |
| 4.85 | 0.76 | 0.67 | 0.92 | 0.65 | 0.90 | 0.66 | 1.11 | 1.77 | 1.55 | 1.53 | 1.50 | 0.27 | 1.99 | 0.71 | 1.87 | 0.97 | 1.70 | 1.26 | 0.66 | 0.90 | 1.10 |
| 4.95 | 0.74 | 0.69 | 0.97 | 0.64 | 0.91 | 0.67 | 0.87 | 1.55 | 1.68 | 1.11 | 1.59 | 0.22 | 1.84 | 0.74 | 1.61 | 1.05 | 1.53 | 1.61 | 0.69 | 0.94 | 1.07 |
| 5.05 | 0.72 | 0.66 | 1.00 | 0.62 | 0.90 | 0.75 | 1.03 | 1.52 | 1.61 | 1.04 | 1.53 | 0.30 | 1.83 | 0.81 | 1.70 | 1.28 | 1.47 | 1.57 | 0.64 | 1.05 | 1.02 |
| 5.15 | 0.73 | 0.75 | 1.04 | 0.67 | 1.00 | 0.70 | 0.98 | 1.32 | 1.76 | 1.09 | 2.32 | 0.31 | 1.76 | 0.81 | 1.49 | 1.32 | 1.35 | 1.52 | 0.62 | 1.00 | 0.71 |
| 5.25 | 0.69 | 0.76 | 1.12 | 0.67 | 1.00 | 0.73 | 0.86 | 1.11 | 1.76 | 0.91 | 1.93 | 0.41 | 1.72 | 0.91 | 1.28 | 1.32 | 1.31 | 1.62 | 0.64 | 0.75 | 1.37 |
| 5.35 | 0.69 | 0.81 | 1.16 | 0.70 | 1.05 | 0.75 | 0.82 | 1.16 | 1.84 | 0.83 | 1.36 | 0.40 | 1.62 | 0.92 | 1.16 | 1.43 | 1.19 | 1.41 | 0.77 | 0.77 | 0.99 |
| 5.45 | 0.72 | 0.89 | 1.26 | 0.76 | 1.00 | 0.88 | 0.40 | 0.97 | 1.74 | 0.85 | 1.51 | 0.45 | 1.47 | 0.97 | 1.05 | 1.33 | 1.20 | 1.44 | 0.75 | 0.77 | 0.95 |
| 5.55 | 0.74 | 0.91 | 1.30 | 0.74 | 1.05 | 0.88 | 1.23 | 0.93 | 1.74 | 0.82 | 1.30 | 0.52 | 1.36 | 1.09 | 1.08 | 1.43 | 1.19 | 1.65 | 0.75 | 0.78 | 0.92 |
| 5.65 | 0.73 | 0.91 | 1.28 | 0.81 | 1.04 | 0.90 | 0.52 | 0.72 | 1.71 | 0.79 | 1.22 | 0.54 | 1.22 | 1.10 | 0.88 | 1.57 | 1.01 | 1.46 | 0.82 | 0.72 | 1.04 |
| 5.75 | 0.76 | 1.01 | 1.30 | 0.82 | 1.00 | 1.04 | 0.79 | 0.78 | 1.50 | 0.77 | 1.28 | 0.58 | 1.09 | 1.06 | 0.91 | 1.45 | 0.95 | 1.64 | 0.90 | 0.65 | 1.00 |
| 5.85 | 0.81 | 1.07 | 1.21 | 0.89 | 0.97 | 1.04 | 0.62 | 0.61 | 1.59 | 0.71 | 1.38 | 0.72 | 1.02 | 1.10 | 0.71 | 1.46 | 0.88 | 1.46 | 0.79 | 0.70 | 1.24 |
| 5.95 | 0.86 | 1.16 | 1.16 | 0.95 | 0.97 | 1.03 | 0.73 | 0.61 | 1.42 | 0.66 | 1.40 | 0.73 | 0.82 | 1.14 | 0.68 | 1.49 | 0.82 | 1.42 | 0.90 | 0.78 | 1.00 |

At 740 K:

| r (Å) | Cl–Cl | Cl–K | Cl–Zn | Cl–Cs | Cl–Au | Cl–Tl | K–K | K–Zn | K–Cs | K–Au | K–Tl | Zn–Zn | Zn–Cs | Zn–Au | Zn–Tl | Cs–Cs | Cs–Au | Cs–Tl | Au–Au | Au–Tl | Tl–Tl |
| --- | --- | --- | --- | --- | --- | --- | --- | --- | --- | --- | --- | --- | --- | --- | --- | --- | --- | --- | --- | --- | --- |
| 1.95 | 0 | 0 | 0.03 | 0 | 0 | 0 | 0 | 0 | 0 | 0 | 0 | 0 | 0 | 0 | 0 | 0 | 0 | 0 | 0 | 0 | 0 |
| 2.05 | 0 | 0 | 1.41 | 0 | 0.04 | 0 | 0 | 0 | 0 | 0 | 0 | 0 | 0 | 0 | 0 | 0 | 0 | 0 | 0 | 0 | 0 |
| 2.15 | 0 | 0 | 8.00 | 0 | 2.15 | 0 | 0 | 0 | 0 | 0 | 0 | 0 | 0 | 0 | 0 | 0 | 0 | 0 | 0 | 0 | 0 |
| 2.25 | 0 | 0 | 12.35 | 0 | 8.96 | 0 | 0 | 0 | 0 | 0 | 0 | 0 | 0 | 0 | 0 | 0 | 0 | 0 | 0 | 0 | 0 |
| 2.35 | 0 | 0 | 8.82 | 0 | 6.77 | 0 | 0 | 0 | 0 | 0 | 0 | 0 | 0 | 0.01 | 0 | 0 | 0 | 0 | 0 | 0 | 0 |
| 2.45 | 0 | 0 | 4.33 | 0 | 1.54 | 0 | 0 | 0 | 0 | 0 | 0 | 0 | 0 | 0.04 | 0 | 0 | 0 | 0 | 0.05 | 0 | 0 |
| 2.55 | 0 | 0.02 | 1.92 | 0 | 0.23 | 0.14 | 0 | 0 | 0 | 0 | 0 | 0 | 0 | 0.14 | 0 | 0 | 0 | 0 | 0.07 | 0 | 0 |
| 2.65 | 0 | 0.24 | 0.85 | 0 | 0.06 | 0.34 | 0 | 0 | 0 | 0 | 0 | 0.02 | 0 | 0.15 | 0 | 0 | 0 | 0 | 0.31 | 0.04 | 0 |
| 2.75 | 0 | 0.85 | 0.42 | 0 | 0.07 | 0.94 | 0 | 0 | 0 | 0 | 0 | 0.05 | 0 | 0.34 | 0 | 0 | 0 | 0 | 0.49 | 0.29 | 0 |
| 2.85 | 0.01 | 1.90 | 0.26 | 0.04 | 0.13 | 1.97 | 0 | 0 | 0 | 0 | 0 | 0.12 | 0 | 0.45 | 0 | 0 | 0 | 0 | 1.15 | 0.34 | 0 |
| 2.95 | 0.04 | 3.09 | 0.16 | 0.18 | 0.21 | 2.57 | 0 | 0 | 0 | 0.07 | 0 | 0.35 | 0 | 0.54 | 0 | 0 | 0.02 | 0 | 1.32 | 0.74 | 0 |
| 3.05 | 0.13 | 3.89 | 0.14 | 0.65 | 0.37 | 3.06 | 0 | 0.04 | 0 | 0.23 | 0 | 0.62 | 0 | 0.69 | 0.04 | 0 | 0.03 | 0 | 1.80 | 1.39 | 0 |
| 3.15 | 0.28 | 3.57 | 0.12 | 1.51 | 0.49 | 3.12 | 0 | 0.08 | 0 | 0.65 | 0 | 0.82 | 0 | 0.96 | 0.06 | 0 | 0.10 | 0 | 1.44 | 1.92 | 0.49 |
| 3.25 | 0.64 | 3.16 | 0.10 | 2.50 | 0.65 | 2.68 | 0 | 0.27 | 0 | 0.84 | 0 | 0.89 | 0.02 | 1.13 | 0.10 | 0 | 0.33 | 0 | 1.14 | 1.62 | 0.23 |
| 3.35 | 1.03 | 2.81 | 0.15 | 2.97 | 0.75 | 2.50 | 0 | 0.31 | 0 | 1.07 | 0 | 0.96 | 0.03 | 1.27 | 0.33 | 0 | 0.53 | 0 | 0.97 | 1.94 | 0.43 |
| 3.45 | 1.58 | 2.09 | 0.13 | 3.17 | 0.83 | 2.27 | 0.21 | 0.71 | 0.02 | 1.52 | 0.10 | 0.84 | 0.08 | 1.36 | 0.79 | 0.01 | 0.87 | 0 | 1.26 | 2.09 | 0.62 |
| 3.55 | 1.97 | 1.62 | 0.18 | 2.91 | 0.88 | 1.56 | 0 | 1.22 | 0.03 | 1.19 | 0.19 | 1.09 | 0.24 | 1.39 | 0.91 | 0.02 | 1.02 | 0.08 | 1.11 | 1.95 | 0.19 |
| 3.65 | 2.28 | 1.47 | 0.23 | 2.64 | 1.02 | 1.56 | 0 | 1.30 | 0.05 | 1.66 | 0.09 | 1.15 | 0.36 | 1.44 | 1.52 | 0.01 | 1.40 | 0.09 | 1.26 | 1.80 | 1.11 |
| 3.75 | 2.35 | 1.10 | 0.28 | 2.13 | 0.93 | 1.22 | 0 | 1.50 | 0.13 | 1.61 | 0.70 | 1.32 | 0.69 | 1.45 | 1.41 | 0.01 | 1.57 | 0.17 | 1.00 | 2.09 | 0.52 |
| 3.85 | 2.26 | 1.07 | 0.32 | 1.88 | 0.98 | 1.16 | 0 | 2.00 | 0.10 | 1.57 | 0.17 | 1.46 | 0.88 | 1.24 | 1.85 | 0.09 | 1.73 | 0.21 | 0.86 | 1.72 | 0.49 |
| 3.95 | 1.94 | 0.79 | 0.38 | 1.58 | 0.98 | 1.09 | 0.47 | 2.02 | 0.25 | 1.55 | 0.32 | 1.42 | 1.36 | 1.23 | 2.12 | 0.10 | 1.73 | 0.30 | 0.78 | 2.21 | 1.73 |
| 4.05 | 1.55 | 0.80 | 0.48 | 1.31 | 0.97 | 0.87 | 0.61 | 2.42 | 0.40 | 1.66 | 0.98 | 1.40 | 1.46 | 1.02 | 2.18 | 0.22 | 1.83 | 0.42 | 0.80 | 1.57 | 1.95 |
| 4.15 | 1.30 | 0.67 | 0.51 | 1.17 | 0.96 | 0.82 | 0.43 | 2.49 | 0.33 | 1.82 | 1.42 | 1.09 | 1.89 | 0.76 | 2.11 | 0.23 | 1.73 | 0.44 | 0.89 | 2.09 | 1.42 |
| 4.25 | 1.14 | 0.63 | 0.56 | 1.01 | 0.94 | 0.75 | 0.95 | 2.19 | 0.49 | 1.44 | 1.56 | 0.96 | 2.04 | 0.71 | 1.87 | 0.32 | 1.76 | 0.50 | 0.59 | 1.41 | 1.62 |
| 4.35 | 1.03 | 0.62 | 0.65 | 0.87 | 0.82 | 0.67 | 1.30 | 2.21 | 0.58 | 1.54 | 1.36 | 0.86 | 2.05 | 0.69 | 1.79 | 0.51 | 1.89 | 0.77 | 0.66 | 1.75 | 1.55 |
| 4.45 | 1.10 | 0.63 | 0.68 | 0.78 | 0.92 | 0.72 | 1.11 | 2.04 | 0.80 | 1.58 | 2.48 | 0.63 | 2.16 | 0.62 | 1.90 | 0.51 | 1.76 | 0.86 | 0.64 | 1.38 | 1.11 |
| 4.55 | 1.14 | 0.60 | 0.74 | 0.73 | 0.85 | 0.72 | 1.18 | 2.02 | 0.85 | 1.32 | 2.25 | 0.49 | 2.03 | 0.66 | 1.78 | 0.63 | 1.73 | 0.94 | 0.59 | 1.27 | 2.85 |
| 4.65 | 0.99 | 0.60 | 0.83 | 0.73 | 0.89 | 0.67 | 1.59 | 1.97 | 1.07 | 1.39 | 1.99 | 0.46 | 2.22 | 0.65 | 1.54 | 0.72 | 1.65 | 1.13 | 0.75 | 1.22 | 1.92 |
| 4.75 | 0.86 | 0.62 | 0.82 | 0.67 | 0.88 | 0.66 | 2.07 | 2.01 | 1.19 | 1.33 | 2.23 | 0.38 | 1.99 | 0.70 | 1.30 | 0.89 | 1.56 | 1.03 | 0.56 | 1.25 | 2.06 |
| 4.85 | 0.77 | 0.66 | 0.92 | 0.68 | 0.94 | 0.62 | 1.25 | 1.70 | 1.13 | 1.08 | 2.14 | 0.37 | 1.94 | 0.72 | 1.38 | 0.94 | 1.59 | 1.09 | 0.71 | 1.29 | 2.30 |
| 4.95 | 0.76 | 0.68 | 0.94 | 0.65 | 0.95 | 0.72 | 1.30 | 1.89 | 1.21 | 1.26 | 2.16 | 0.33 | 1.89 | 0.74 | 1.33 | 1.25 | 1.44 | 1.08 | 0.64 | 1.24 | 2.80 |
| 5.05 | 0.72 | 0.72 | 1.00 | 0.67 | 0.96 | 0.72 | 1.83 | 1.60 | 1.19 | 1.00 | 2.22 | 0.39 | 1.87 | 0.77 | 1.16 | 1.18 | 1.38 | 1.23 | 0.72 | 0.99 | 2.02 |
| 5.15 | 0.74 | 0.73 | 1.05 | 0.70 | 1.03 | 0.71 | 2.32 | 1.54 | 1.51 | 0.89 | 2.08 | 0.34 | 1.82 | 0.86 | 1.15 | 1.26 | 1.26 | 1.28 | 0.72 | 1.02 | 2.88 |
| 5.25 | 0.73 | 0.75 | 1.11 | 0.69 | 1.02 | 0.75 | 1.88 | 1.26 | 1.36 | 1.05 | 2.54 | 0.35 | 1.79 | 0.92 | 1.11 | 1.26 | 1.33 | 1.40 | 0.74 | 1.00 | 2.94 |
| 5.35 | 0.74 | 0.86 | 1.13 | 0.72 | 1.03 | 0.76 | 1.46 | 1.19 | 1.58 | 0.67 | 2.91 | 0.49 | 1.67 | 0.86 | 1.04 | 1.39 | 1.23 | 1.44 | 0.94 | 0.92 | 2.82 |
| 5.45 | 0.73 | 0.92 | 1.19 | 0.73 | 1.08 | 0.83 | 1.82 | 1.11 | 1.47 | 0.78 | 2.27 | 0.54 | 1.59 | 0.98 | 0.86 | 1.42 | 1.23 | 1.30 | 0.89 | 0.90 | 1.81 |
| 5.55 | 0.73 | 0.98 | 1.24 | 0.76 | 1.05 | 0.85 | 1.28 | 0.88 | 1.49 | 0.64 | 2.71 | 0.57 | 1.45 | 0.92 | 0.78 | 1.48 | 1.14 | 1.33 | 0.98 | 0.69 | 1.83 |
| 5.65 | 0.73 | 1.05 | 1.27 | 0.80 | 1.04 | 0.96 | 2.30 | 0.81 | 1.47 | 0.53 | 1.80 | 0.62 | 1.30 | 0.83 | 0.87 | 1.42 | 1.05 | 1.45 | 0.83 | 0.60 | 1.92 |
| 5.75 | 0.78 | 1.00 | 1.24 | 0.85 | 0.99 | 1.02 | 1.48 | 0.85 | 1.49 | 0.73 | 1.97 | 0.63 | 1.20 | 0.92 | 0.61 | 1.35 | 0.97 | 1.44 | 0.95 | 0.66 | 2.97 |
| 5.85 | 0.84 | 1.15 | 1.19 | 0.88 | 1.04 | 1.07 | 0.72 | 0.76 | 1.27 | 0.69 | 1.47 | 0.72 | 1.09 | 0.98 | 0.61 | 1.35 | 0.93 | 1.35 | 0.88 | 0.76 | 1.51 |
| 5.95 | 0.85 | 1.13 | 1.16 | 0.94 | 0.94 | 1.04 | 0.97 | 0.62 | 1.25 | 0.69 | 1.18 | 0.83 | 1.02 | 0.91 | 0.54 | 1.31 | 0.88 | 1.30 | 0.84 | 0.84 | 1.66 |

At 840 K:

| r (Å) | Cl–Cl | Cl–K | Cl–Zn | Cl–Cs | Cl–Au | Cl–Tl | K–K | K–Zn | K–Cs | K–Au | K–Tl | Zn–Zn | Zn–Cs | Zn–Au | Zn–Tl | Cs–Cs | Cs–Au | Cs–Tl | Au–Au | Au–Tl | Tl–Tl |
| --- | --- | --- | --- | --- | --- | --- | --- | --- | --- | --- | --- | --- | --- | --- | --- | --- | --- | --- | --- | --- | --- |
| 1.95 | 0 | 0 | 0.10 | 0 | 0 | 0 | 0 | 0 | 0 | 0 | 0 | 0 | 0 | 0 | 0 | 0 | 0 | 0 | 0 | 0 | 0 |
| 2.05 | 0 | 0 | 1.84 | 0 | 0.05 | 0 | 0 | 0 | 0 | 0 | 0 | 0 | 0 | 0 | 0 | 0 | 0 | 0 | 0 | 0 | 0 |
| 2.15 | 0 | 0 | 8.60 | 0 | 2.41 | 0 | 0 | 0 | 0 | 0 | 0 | 0 | 0 | 0 | 0 | 0 | 0 | 0 | 0 | 0 | 0 |
| 2.25 | 0 | 0 | 11.94 | 0 | 8.83 | 0 | 0 | 0 | 0 | 0 | 0 | 0 | 0 | 0 | 0 | 0 | 0 | 0 | 0 | 0 | 0 |
| 2.35 | 0 | 0 | 8.52 | 0 | 6.92 | 0 | 0 | 0 | 0 | 0 | 0 | 0 | 0 | 0 | 0 | 0 | 0 | 0 | 0 | 0 | 0 |
| 2.45 | 0 | 0 | 4.47 | 0 | 1.90 | 0.01 | 0 | 0 | 0 | 0 | 0 | 0 | 0 | 0.06 | 0 | 0 | 0 | 0 | 0.05 | 0 | 0 |
| 2.55 | 0 | 0.04 | 2.11 | 0 | 0.33 | 0.13 | 0 | 0 | 0 | 0 | 0 | 0 | 0 | 0.10 | 0 | 0 | 0 | 0 | 0.12 | 0 | 0 |
| 2.65 | 0 | 0.26 | 1.04 | 0 | 0.09 | 0.47 | 0 | 0 | 0 | 0 | 0 | 0 | 0 | 0.22 | 0 | 0 | 0 | 0 | 0.25 | 0.22 | 0 |
| 2.75 | 0 | 1.03 | 0.54 | 0 | 0.09 | 1.25 | 0 | 0 | 0 | 0 | 0 | 0.05 | 0 | 0.38 | 0 | 0 | 0 | 0 | 0.72 | 0.29 | 0 |
| 2.85 | 0.01 | 1.95 | 0.31 | 0.06 | 0.15 | 2.14 | 0 | 0 | 0 | 0.20 | 0 | 0.16 | 0 | 0.44 | 0.03 | 0 | 0 | 0 | 0.90 | 0.94 | 0 |
| 2.95 | 0.07 | 3.32 | 0.23 | 0.28 | 0.21 | 2.59 | 0 | 0.02 | 0 | 0.33 | 0 | 0.41 | 0 | 0.62 | 0 | 0 | 0.01 | 0 | 1.21 | 1.61 | 0 |
| 3.05 | 0.15 | 3.67 | 0.19 | 0.85 | 0.33 | 3.09 | 0 | 0.05 | 0 | 0.38 | 0 | 0.77 | 0 | 0.70 | 0.05 | 0 | 0.11 | 0 | 1.65 | 1.55 | 0 |
| 3.15 | 0.37 | 3.32 | 0.17 | 1.65 | 0.47 | 2.76 | 0 | 0.13 | 0 | 0.78 | 0 | 0.88 | 0.01 | 0.87 | 0.06 | 0 | 0.22 | 0 | 1.22 | 1.74 | 0 |
| 3.25 | 0.68 | 3.10 | 0.16 | 2.44 | 0.57 | 2.61 | 0 | 0.40 | 0 | 0.91 | 0 | 1.21 | 0.02 | 0.95 | 0.30 | 0 | 0.50 | 0.02 | 1.20 | 1.99 | 0 |
| 3.35 | 1.10 | 2.58 | 0.15 | 2.83 | 0.64 | 2.22 | 0 | 0.42 | 0.02 | 1.31 | 0 | 1.11 | 0.07 | 1.19 | 0.28 | 0 | 0.62 | 0.08 | 1.01 | 2.22 | 0.46 |
| 3.45 | 1.56 | 2.15 | 0.18 | 2.93 | 0.80 | 1.90 | 0 | 0.57 | 0.02 | 1.18 | 0 | 1.29 | 0.13 | 1.14 | 0.82 | 0 | 1.03 | 0.02 | 0.94 | 1.80 | 0 |
| 3.55 | 1.94 | 1.79 | 0.22 | 2.75 | 0.85 | 1.73 | 0 | 1.17 | 0.07 | 1.80 | 0 | 1.21 | 0.24 | 1.13 | 0.80 | 0.03 | 1.29 | 0.03 | 0.98 | 2.20 | 0.21 |
| 3.65 | 2.20 | 1.36 | 0.24 | 2.41 | 0.85 | 1.62 | 0.19 | 1.38 | 0.05 | 1.32 | 0.29 | 1.32 | 0.42 | 1.08 | 1.47 | 0.01 | 1.70 | 0.14 | 1.01 | 1.97 | 0.39 |
| 3.75 | 2.27 | 1.23 | 0.26 | 2.17 | 0.90 | 1.25 | 0 | 1.91 | 0.15 | 1.71 | 0.18 | 1.34 | 0.76 | 1.14 | 1.61 | 0.07 | 1.69 | 0.21 | 0.93 | 1.93 | 0 |
| 3.85 | 2.14 | 1.11 | 0.35 | 1.83 | 0.88 | 1.19 | 0.17 | 1.95 | 0.13 | 1.57 | 0.43 | 1.38 | 1.00 | 1.00 | 1.51 | 0.08 | 1.84 | 0.24 | 0.95 | 1.75 | 0.35 |
| 3.95 | 1.91 | 0.92 | 0.40 | 1.53 | 0.91 | 1.04 | 0.33 | 2.21 | 0.19 | 1.82 | 0.32 | 1.42 | 1.28 | 0.90 | 2.09 | 0.09 | 1.64 | 0.31 | 0.96 | 1.29 | 0.33 |
| 4.05 | 1.62 | 0.84 | 0.43 | 1.31 | 0.88 | 0.97 | 0.15 | 2.25 | 0.27 | 1.44 | 0.31 | 1.45 | 1.53 | 0.74 | 2.08 | 0.16 | 1.86 | 0.30 | 0.62 | 1.50 | 0.47 |
| 4.15 | 1.28 | 0.86 | 0.50 | 1.17 | 0.91 | 0.86 | 0.44 | 2.61 | 0.15 | 1.27 | 0.81 | 1.21 | 1.81 | 0.73 | 2.14 | 0.22 | 1.71 | 0.54 | 0.80 | 1.65 | 0.60 |
| 4.25 | 1.13 | 0.67 | 0.61 | 1.02 | 0.84 | 0.84 | 0.57 | 2.29 | 0.35 | 1.70 | 0.71 | 1.02 | 1.93 | 0.65 | 1.84 | 0.33 | 1.68 | 0.65 | 0.84 | 1.40 | 0.43 |
| 4.35 | 1.03 | 0.60 | 0.62 | 0.91 | 0.89 | 0.75 | 1.08 | 2.32 | 0.55 | 1.50 | 0.81 | 0.81 | 2.10 | 0.59 | 1.70 | 0.50 | 1.76 | 0.59 | 0.80 | 1.59 | 0.81 |
| 4.45 | 1.10 | 0.67 | 0.68 | 0.86 | 0.86 | 0.69 | 0.91 | 2.29 | 0.79 | 1.44 | 1.10 | 0.76 | 2.21 | 0.57 | 1.94 | 0.50 | 1.66 | 0.88 | 0.90 | 1.43 | 1.03 |
| 4.55 | 1.13 | 0.70 | 0.76 | 0.80 | 0.85 | 0.75 | 0.62 | 2.37 | 0.77 | 1.17 | 1.36 | 0.71 | 2.14 | 0.59 | 1.87 | 0.69 | 1.56 | 0.78 | 0.86 | 1.27 | 0.74 |
| 4.65 | 0.99 | 0.62 | 0.81 | 0.77 | 0.84 | 0.71 | 1.42 | 2.13 | 0.94 | 1.33 | 1.06 | 0.45 | 1.96 | 0.51 | 1.65 | 0.72 | 1.51 | 1.09 | 0.87 | 1.46 | 0.47 |
| 4.75 | 0.87 | 0.69 | 0.86 | 0.69 | 0.83 | 0.73 | 1.13 | 2.03 | 1.00 | 1.37 | 1.81 | 0.36 | 2.03 | 0.61 | 1.58 | 0.89 | 1.48 | 1.17 | 0.77 | 1.03 | 0.56 |
| 4.85 | 0.77 | 0.75 | 0.89 | 0.73 | 0.90 | 0.72 | 0.76 | 1.94 | 1.06 | 1.28 | 1.74 | 0.37 | 1.97 | 0.62 | 1.69 | 0.86 | 1.62 | 1.11 | 0.76 | 1.33 | 0.76 |
| 4.95 | 0.75 | 0.79 | 0.95 | 0.72 | 0.91 | 0.78 | 1.25 | 1.85 | 1.23 | 1.15 | 1.30 | 0.41 | 1.77 | 0.65 | 1.50 | 0.96 | 1.42 | 1.38 | 0.95 | 1.38 | 0.94 |
| 5.05 | 0.74 | 0.77 | 0.99 | 0.68 | 0.94 | 0.81 | 1.61 | 1.86 | 1.20 | 1.20 | 1.51 | 0.43 | 1.86 | 0.71 | 1.40 | 1.08 | 1.40 | 1.35 | 0.88 | 0.97 | 0.70 |
| 5.15 | 0.73 | 0.75 | 1.05 | 0.71 | 0.99 | 0.73 | 1.83 | 1.50 | 1.23 | 1.06 | 1.83 | 0.36 | 1.80 | 0.71 | 1.41 | 1.14 | 1.32 | 1.35 | 0.92 | 1.18 | 0.87 |
| 5.25 | 0.74 | 0.79 | 1.08 | 0.73 | 0.99 | 0.81 | 1.67 | 1.47 | 1.25 | 1.06 | 1.53 | 0.40 | 1.70 | 0.75 | 1.32 | 1.24 | 1.27 | 1.24 | 0.99 | 1.23 | 0.56 |
| 5.35 | 0.76 | 0.86 | 1.10 | 0.78 | 1.05 | 0.85 | 1.25 | 1.23 | 1.29 | 0.89 | 1.61 | 0.40 | 1.59 | 0.82 | 1.09 | 1.30 | 1.31 | 1.47 | 0.98 | 0.84 | 1.07 |
| 5.45 | 0.75 | 0.92 | 1.16 | 0.74 | 1.06 | 0.89 | 1.29 | 1.20 | 1.25 | 0.88 | 1.33 | 0.50 | 1.46 | 0.84 | 1.10 | 1.31 | 1.13 | 1.35 | 0.82 | 1.04 | 0.78 |
| 5.55 | 0.77 | 0.95 | 1.20 | 0.80 | 1.04 | 0.88 | 1.91 | 1.00 | 1.37 | 0.70 | 1.91 | 0.46 | 1.40 | 0.94 | 0.95 | 1.43 | 1.08 | 1.47 | 0.94 | 1.01 | 0.42 |
| 5.65 | 0.78 | 1.01 | 1.17 | 0.81 | 1.05 | 0.90 | 1.36 | 0.81 | 1.47 | 0.85 | 1.76 | 0.54 | 1.27 | 0.98 | 0.90 | 1.38 | 1.00 | 1.38 | 0.93 | 0.95 | 0.32 |
| 5.75 | 0.80 | 1.01 | 1.19 | 0.85 | 1.01 | 1.00 | 2.40 | 0.92 | 1.44 | 0.63 | 1.47 | 0.61 | 1.16 | 0.98 | 0.83 | 1.42 | 0.90 | 1.39 | 1.02 | 0.92 | 0.93 |
| 5.85 | 0.85 | 1.14 | 1.19 | 0.91 | 1.00 | 0.94 | 1.04 | 0.73 | 1.31 | 0.66 | 1.42 | 0.59 | 0.98 | 0.90 | 0.89 | 1.44 | 0.87 | 1.43 | 0.99 | 0.82 | 0.67 |
| 5.95 | 0.89 | 1.13 | 1.12 | 0.93 | 1.00 | 0.99 | 1.23 | 0.68 | 1.22 | 0.79 | 1.59 | 0.72 | 0.91 | 0.99 | 0.77 | 1.45 | 0.80 | 1.41 | 0.95 | 0.79 | 0.29 |

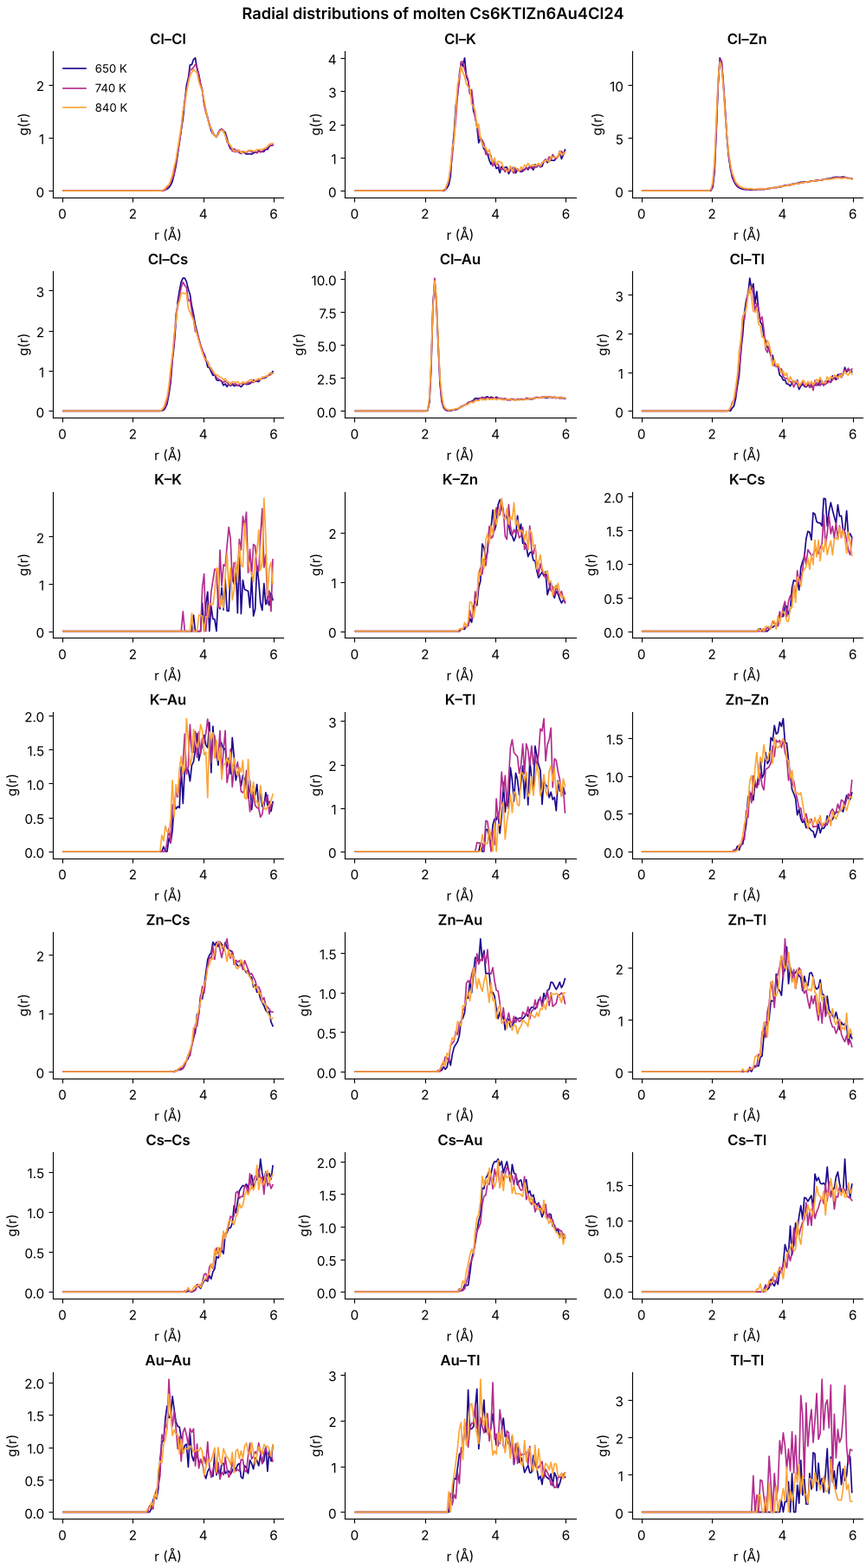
The radial distribution of each pair of elements in molten Cs6KTlZn6Au4Cl24, at 650, 740 and 840 K.

The number of neighbours is the integral of 4πr²ρ g(r) out to the minimum after the first peak, on the finer steps. A peak under 0.8 doesn't count, and a pair is left out unless g(r), smoothed, then falls to under 1 and under 0.6 of the peak within the range gathered.

| T (K) | Pair | Peak (Å) | Height | Minimum (Å) | Of the second round the first | Of the first round the second |
| --- | --- | --- | --- | --- | --- | --- |
| 650 | Cl–Cl | 3.78 | 2.5 | 5.35 | 9.44 | 9.44 |
| 740 | Cl–Cl | 3.78 | 2.4 | 5.15 | 8.32 | 8.32 |
| 840 | Cl–Cl | 3.73 | 2.3 | 5.15 | 7.96 | 7.96 |
| 650 | Cl–K | 3.12 | 4.0 | 4.70 | 0.31 | 7.54 |
| 740 | Cl–K | 3.03 | 3.9 | 4.55 | 0.29 | 6.95 |
| 840 | Cl–K | 3.03 | 3.8 | 4.35 | 0.26 | 6.36 |
| 650 | Cl–Zn | 2.23 | 12.6 | 3.15 | 1.00 | 4.00 |
| 740 | Cl–Zn | 2.23 | 12.4 | 3.25 | 1.00 | 4.01 |
| 840 | Cl–Zn | 2.23 | 12.2 | 3.25 | 1.00 | 3.99 |
| 650 | Cl–Cs | 3.43 | 3.3 | 5.05 | 2.26 | 9.05 |
| 740 | Cl–Cs | 3.43 | 3.2 | 5.00 | 2.14 | 8.56 |
| 840 | Cl–Cs | 3.43 | 2.9 | 5.10 | 2.14 | 8.56 |
| 650 | Cl–Au | 2.27 | 9.8 | 2.70 | 0.33 | 2.00 |
| 740 | Cl–Au | 2.27 | 10.1 | 2.75 | 0.33 | 2.01 |
| 840 | Cl–Au | 2.27 | 9.9 | 2.75 | 0.34 | 2.01 |
| 650 | Cl–Tl | 3.08 | 3.4 | 4.55 | 0.29 | 7.07 |
| 740 | Cl–Tl | 3.12 | 3.2 | 4.90 | 0.33 | 7.90 |
| 840 | Cl–Tl | 3.08 | 3.2 | 4.50 | 0.27 | 6.53 |
| 740 | K–Au | 4.12 | 1.9 | 5.65 | 1.90 | 0.48 |
| 650 | Zn–Zn | 4.03 | 1.8 | 4.95 | 1.39 | 1.39 |
| 740 | Zn–Zn | 4.03 | 1.5 | 4.95 | 1.30 | 1.30 |
| 840 | Zn–Zn | 4.03 | 1.5 | 4.80 | 1.30 | 1.30 |
| 650 | Zn–Au | 3.58 | 1.7 | 4.45 | 0.68 | 1.03 |
| 740 | Zn–Au | 3.78 | 1.5 | 4.60 | 0.80 | 1.19 |
| 840 | Zn–Au | 3.38 | 1.3 | 4.65 | 0.67 | 1.00 |
| 650 | Au–Au | 3.12 | 1.8 | 4.15 | 0.58 | 0.58 |
| 740 | Au–Au | 3.03 | 2.0 | 4.50 | 0.74 | 0.74 |
| 840 | Au–Au | 3.03 | 1.8 | 4.10 | 0.51 | 0.51 |
| 650 | Au–Tl | 3.48 | 2.7 | 5.80 | 0.59 | 2.37 |
| 740 | Au–Tl | 3.43 | 2.4 | 5.70 | 0.57 | 2.27 |
| 840 | Tl–Tl | 4.48 | 1.3 | 4.70 | 0.08 | 0.08 |

### Diffusion

The mean squared displacement of Cl, in Å²:

| Time (ps) | 650 K | 740 K | 840 K |
| --- | --- | --- | --- |
| 0.1 | 0.24 | 0.28 | 0.33 |
| 0.2 | 0.53 | 0.62 | 0.75 |
| 0.3 | 0.74 | 0.89 | 1.11 |
| 0.4 | 0.96 | 1.17 | 1.50 |
| 0.7 | 1.50 | 1.86 | 2.52 |
| 1.2 | 2.11 | 2.70 | 3.94 |
| 1.9 | 2.70 | 3.65 | 5.59 |
| 3.1 | 3.55 | 5.07 | 8.00 |
| 5.0 | 4.74 | 7.05 | 11.50 |
| 7.5 | 6.14 | 9.60 | 15.94 |
| 10.0 | 7.48 | 11.95 | 19.87 |
| 12.5 | 8.85 | 14.40 | 23.90 |
| 15.0 | 10.22 | 16.47 | 27.61 |
| 17.5 | 11.40 | 18.52 | 31.08 |
| 20.0 | 12.61 | 20.61 | 34.23 |

The mean squared displacement of K, in Å²:

| Time (ps) | 650 K | 740 K | 840 K |
| --- | --- | --- | --- |
| 0.1 | 0.31 | 0.35 | 0.41 |
| 0.2 | 0.73 | 0.83 | 1.01 |
| 0.3 | 1.02 | 1.17 | 1.46 |
| 0.4 | 1.22 | 1.41 | 1.82 |
| 0.7 | 1.65 | 1.99 | 2.71 |
| 1.2 | 2.23 | 2.72 | 3.93 |
| 1.9 | 2.78 | 3.73 | 5.34 |
| 3.1 | 3.72 | 5.31 | 7.49 |
| 5.0 | 4.81 | 7.59 | 10.61 |
| 7.5 | 6.07 | 10.32 | 15.41 |
| 10.0 | 7.05 | 12.41 | 20.75 |
| 12.5 | 9.02 | 15.05 | 26.51 |
| 15.0 | 10.98 | 18.22 | 31.39 |
| 17.5 | 11.68 | 21.37 | 34.49 |
| 20.0 | 13.62 | 22.83 | 39.75 |

The mean squared displacement of Zn, in Å²:

| Time (ps) | 650 K | 740 K | 840 K |
| --- | --- | --- | --- |
| 0.1 | 0.14 | 0.16 | 0.19 |
| 0.2 | 0.33 | 0.38 | 0.47 |
| 0.3 | 0.47 | 0.55 | 0.69 |
| 0.4 | 0.60 | 0.71 | 0.91 |
| 0.7 | 0.92 | 1.13 | 1.52 |
| 1.2 | 1.29 | 1.66 | 2.38 |
| 1.9 | 1.65 | 2.28 | 3.40 |
| 3.1 | 2.18 | 3.24 | 4.92 |
| 5.0 | 2.93 | 4.51 | 7.22 |
| 7.5 | 3.90 | 6.25 | 10.37 |
| 10.0 | 4.85 | 7.82 | 13.37 |
| 12.5 | 5.80 | 9.61 | 16.47 |
| 15.0 | 6.88 | 10.96 | 19.68 |
| 17.5 | 7.64 | 12.36 | 22.88 |
| 20.0 | 8.69 | 13.84 | 25.48 |

The mean squared displacement of Cs, in Å²:

| Time (ps) | 650 K | 740 K | 840 K |
| --- | --- | --- | --- |
| 0.1 | 0.11 | 0.12 | 0.15 |
| 0.2 | 0.36 | 0.41 | 0.50 |
| 0.3 | 0.65 | 0.75 | 0.91 |
| 0.4 | 0.90 | 1.07 | 1.32 |
| 0.7 | 1.44 | 1.78 | 2.34 |
| 1.2 | 2.01 | 2.60 | 3.54 |
| 1.9 | 2.57 | 3.56 | 4.90 |
| 3.1 | 3.33 | 5.03 | 7.00 |
| 5.0 | 4.32 | 7.19 | 10.59 |
| 7.5 | 5.48 | 10.10 | 15.48 |
| 10.0 | 6.54 | 13.02 | 20.59 |
| 12.5 | 7.45 | 15.80 | 25.59 |
| 15.0 | 8.42 | 18.89 | 30.68 |
| 17.5 | 9.44 | 21.64 | 36.43 |
| 20.0 | 10.55 | 25.01 | 41.51 |

The mean squared displacement of Au, in Å²:

| Time (ps) | 650 K | 740 K | 840 K |
| --- | --- | --- | --- |
| 0.1 | 0.07 | 0.08 | 0.09 |
| 0.2 | 0.23 | 0.26 | 0.32 |
| 0.3 | 0.42 | 0.48 | 0.60 |
| 0.4 | 0.62 | 0.70 | 0.89 |
| 0.7 | 1.10 | 1.28 | 1.76 |
| 1.2 | 1.61 | 1.98 | 2.97 |
| 1.9 | 2.03 | 2.70 | 4.33 |
| 3.1 | 2.59 | 3.74 | 6.26 |
| 5.0 | 3.32 | 5.20 | 9.11 |
| 7.5 | 4.31 | 7.29 | 12.94 |
| 10.0 | 5.33 | 9.19 | 16.22 |
| 12.5 | 6.20 | 11.26 | 19.88 |
| 15.0 | 7.33 | 13.18 | 23.10 |
| 17.5 | 8.17 | 15.46 | 26.92 |
| 20.0 | 9.03 | 17.59 | 29.61 |

The mean squared displacement of Tl, in Å²:

| Time (ps) | 650 K | 740 K | 840 K |
| --- | --- | --- | --- |
| 0.1 | 0.07 | 0.08 | 0.10 |
| 0.2 | 0.26 | 0.30 | 0.34 |
| 0.3 | 0.50 | 0.59 | 0.67 |
| 0.4 | 0.76 | 0.90 | 1.04 |
| 0.7 | 1.44 | 1.73 | 2.10 |
| 1.2 | 2.20 | 2.64 | 3.52 |
| 1.9 | 3.05 | 3.53 | 5.08 |
| 3.1 | 4.26 | 4.83 | 7.54 |
| 5.0 | 5.77 | 7.15 | 12.01 |
| 7.5 | 7.38 | 10.73 | 18.30 |
| 10.0 | 9.00 | 14.60 | 24.23 |
| 12.5 | 10.32 | 18.80 | 30.01 |
| 15.0 | 11.90 | 22.72 | 36.59 |
| 17.5 | 13.63 | 27.75 | 41.35 |
| 20.0 | 14.66 | 32.10 | 47.30 |

D is a sixth of the slope between a tenth and four tenths of the run, with an error from resampling the atoms. The table has it in 10⁻⁵ cm²/s, which is a tenth of an Å²/ps.

| Element | 650 K | 740 K | 840 K |
| --- | --- | --- | --- |
| Cl | 0.88 ± 0.05 | 1.50 ± 0.08 | 2.52 ± 0.11 |
| K | 0.99 ± 0.24 | 1.75 ± 0.39 | 3.23 ± 0.77 |
| Zn | 0.64 ± 0.06 | 1.03 ± 0.11 | 2.04 ± 0.25 |
| Cs | 0.68 ± 0.10 | 1.96 ± 0.19 | 3.44 ± 0.37 |
| Au | 0.64 ± 0.10 | 1.36 ± 0.14 | 2.29 ± 0.23 |
| Tl | 1.00 ± 0.17 | 2.78 ± 0.57 | 3.90 ± 0.78 |

### Ionic conductivity

If the ions moved independently with their nominal charges, σ would be Σ N q² D / (V kT), which is 16.02 S/cm when q is in e, D in Å²/ps, V in Å³ and kT in eV. At 650 K that is 16.02 × (192 × 1² × 0.0876 + 8 × 1² × 0.0987 + 48 × 2² × 0.0636 + 48 × 1² × 0.0677 + 32 × 1² × 0.0637 + 8 × 1² × 0.0999)/(12064 × 0.0560) = 0.85 S/cm. Ions that are bound in a complex move together and carry less. So the second value uses the growth of the squared total dipole, Σ q r, between 1 and 3 ps, in the place of 6 t Σ N q² D. Its error is from five blocks.

| T (K) | Independent (S/cm) | Dipole's growth over 6 t V (e²/Å ps) | Together (S/cm) |
| --- | --- | --- | --- |
| 650 | 0.85 ± 0.04 | 1.38e-3 ± 1.96e-4 | 0.40 ± 0.06 |
| 740 | 1.32 ± 0.06 | 2.11e-3 ± 3.91e-4 | 0.53 ± 0.10 |
| 840 | 1.99 ± 0.10 | 2.87e-3 ± 4.10e-4 | 0.64 ± 0.09 |

### Viscosity

The viscosity is V/kT times the integral of a shear stress's correlation with itself. Five independent shear stresses were followed, each in two halves of the run, and the error is the standard error of those ten. The table has the integral in mPa s against its upper limit.

| Limit (ps) | 650 K | 740 K | 840 K |
| --- | --- | --- | --- |
| 0.2 | 0.66 ± 0.05 | 0.54 ± 0.03 | 0.52 ± 0.03 |
| 0.4 | 0.97 ± 0.11 | 0.74 ± 0.07 | 0.68 ± 0.06 |
| 0.6 | 1.23 ± 0.17 | 0.91 ± 0.10 | 0.80 ± 0.09 |
| 0.8 | 1.45 ± 0.22 | 1.03 ± 0.13 | 0.88 ± 0.12 |
| 1.0 | 1.64 ± 0.27 | 1.11 ± 0.15 | 0.95 ± 0.14 |
| 1.2 | 1.81 ± 0.32 | 1.17 ± 0.16 | 1.00 ± 0.17 |
| 1.4 | 1.97 ± 0.36 | 1.23 ± 0.18 | 1.05 ± 0.20 |
| 1.6 | 2.13 ± 0.39 | 1.28 ± 0.19 | 1.08 ± 0.22 |
| 1.8 | 2.26 ± 0.43 | 1.34 ± 0.20 | 1.12 ± 0.24 |
| 2.0 | 2.41 ± 0.49 | 1.38 ± 0.21 | 1.18 ± 0.27 |
| 2.2 | 2.53 ± 0.53 | 1.37 ± 0.22 | 1.21 ± 0.28 |
| 2.4 | 2.64 ± 0.57 | 1.36 ± 0.23 | 1.20 ± 0.30 |
| 2.6 | 2.75 ± 0.61 | 1.38 ± 0.23 | 1.21 ± 0.31 |
| 2.8 | 2.89 ± 0.67 | 1.39 ± 0.25 | 1.21 ± 0.31 |
| 3.0 | 3.01 ± 0.71 | 1.38 ± 0.28 | 1.22 ± 0.32 |
| 3.2 | 3.15 ± 0.76 | 1.39 ± 0.29 | 1.22 ± 0.32 |
| 3.4 | 3.30 ± 0.81 | 1.42 ± 0.31 | 1.18 ± 0.33 |
| 3.6 | 3.47 ± 0.87 | 1.47 ± 0.32 | 1.15 ± 0.33 |
| 3.8 | 3.61 ± 0.91 | 1.53 ± 0.32 | 1.13 ± 0.32 |
| 4.0 | 3.77 ± 0.97 | 1.56 ± 0.35 | 1.10 ± 0.32 |

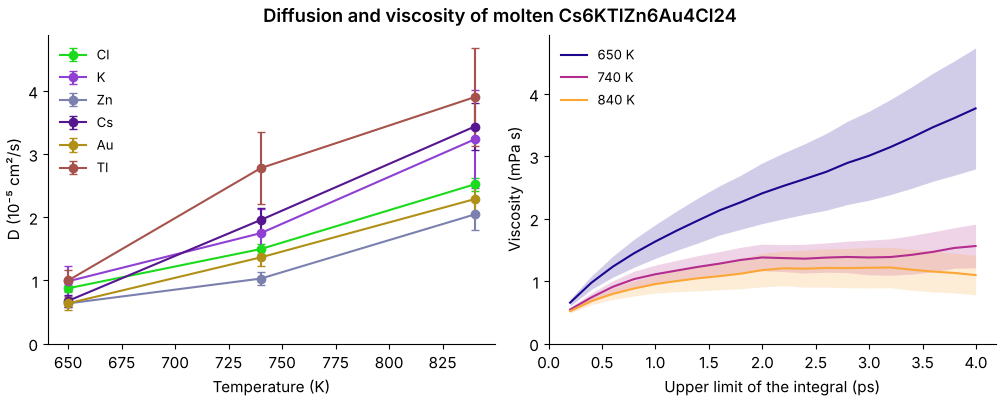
Each element's diffusion coefficient in molten Cs6KTlZn6Au4Cl24 against temperature (left), and the Green–Kubo integral of its shear stress with its standard error (right). Its noise grows with the limit, so a viscosity is read from the first stretch that rises by under 15%, if there is one, and leaves out any later drift.

Noise grows with the limit, so the value taken is the mean over the first stretch, from 0.6, 1, 1.4 or 2 ps to twice that, in which the integral rises by under 15%. Half that stretch's change is added to its error in quadrature. Failing such a stretch the last is used, and gives only a lower limit if the rise is larger than the error. At 650 K it is over 3.05 ± 0.99 mPa s, from 2 to 4 ps. At 740 K it is 1.34 ± 0.23 mPa s, from 1.4 to 2.8 ps. At 840 K it is 1.18 ± 0.31 mPa s, from 2 to 4 ps.

## NMR shieldings of Cs6KTlZn6Au4Cl24, polymorph F1

A magnetic field drives currents in the electrons, whose own field at a nucleus is −σB. The shielding tensor σ has principal values σ₁₁ ≤ σ₂₂ ≤ σ₃₃. Their mean is the isotropic shielding, which places a line under fast spinning. The span σ₃₃ − σ₁₁ and the skew, 3(mean − σ₂₂)/span, give the shape of a powder's line at rest. A spectrum shows shifts and not shieldings, δ = σ(reference) − σ, so each reference here is calculated too.

VASP finds the currents by linear response with gauge-including projectors (GIPAW), at a cutoff of 600 eV and with scalar relativity. It has that response neither for hybrids nor with the kinetic-energy density, so the functional is r²SCAN-L, the form of r²SCAN that takes the density's Laplacian in its place, on the structures as r²SCAN+rVV10 relaxed them. Its gaps are too narrow, which tends to stretch the differences between sites. The k-meshes are moved off Γ, which makes them converge faster, and each crystal is run on two. Their difference is the error bar, which leaves out the functional's error, vibrations and spin–orbit coupling. That last omission matters at and beside Au, Tl.

VASP lists each atom's tensor without and with the field of the sample's own magnetisation. The first is used here, and that field is added for a sphere from the valence electrons' susceptibility, since spherical cores add nothing to another nucleus's isotropic shielding. VASP has two approximations to that susceptibility, and this is the one called vGv, whereas its own second column takes pGv. The tensors are then averaged over the crystal's symmetry, of which VASP may use only a part.

Ordering of polymorph F1: F1-1, P1, 42 atoms, standing for orderings with 100% of the polymorph's weight at 300 K. Taken as metals: Au.

For reference, Cs2ZnCl4, ZnCl2, Cs3Tl2Cl9, CsAuCl4, K2ZnCl4 and Au are relaxed in the same way and put through the same calculation. They made up the lowest mixture of competing phases at 0 K in the learned potential of the structure search. DFT may favour another mixture, so a sample that split could hold other phases, with other spectra.

### Cs6KTlZn6Au4Cl24, polymorph F1, ordering F1-1

Within 0.02 Å its space group is P1, and its cell of 42 atoms has these vectors in Å, which fix x, y and z: a₁ = (9.5031, 0.0000, 0.0000); a₂ = (0.0708, 9.7489, 0.0000); a₃ = (3.1318, 2.0076, 13.5539). Each atom's number in VASP's tables for this cell (a supercell has its own), its site and its fractional coordinates are:

```
  1 Cl1   0.72055 0.65730 0.74128
  2 Cl2   0.23922 0.70587 0.45286
  3 Cl3   0.13870 0.70431 0.72670
  4 Cl4   0.97929 0.16731 0.77398
  5 Cl5   0.83449 0.57612 0.04350
  6 Cl6   0.51875 0.76656 0.17922
  7 Cl7   0.39556 0.69619 0.94390
  8 Cl8   0.70523 0.94055 0.92957
  9 Cl9   0.18954 0.33368 0.90978
 10 Cl10  0.58184 0.28624 0.82721
 11 Cl11  0.44168 0.29353 0.14509
 12 Cl12  0.33097 0.02227 0.03129
 13 Cl13  0.07809 0.31001 0.37241
 14 Cl14  0.69340 0.30843 0.52465
 15 Cl15  0.77767 0.33064 0.25272
 16 Cl16  0.13131 0.68497 0.17935
 17 Cl17  0.51355 0.04751 0.34539
 18 Cl18  0.93862 0.02179 0.15089
 19 Cl19  0.84797 0.99805 0.43092
 20 Cl20  0.69396 0.67053 0.39994
 21 Cl21  0.49719 0.82975 0.58501
 22 Cl22  0.34386 0.03201 0.77571
 23 Cl23  0.17314 0.03631 0.55542
 24 Cl24  0.30379 0.36230 0.61546
 25 K1    0.41625 0.53984 0.74934
 26 Zn1   0.50020 0.84987 0.02182
 27 Zn2   0.84194 0.24574 0.39221
 28 Zn3   0.20154 0.15623 0.68147
 29 Zn4   0.63344 0.89543 0.42324
 30 Zn5   0.36720 0.18313 0.88829
 31 Zn6   0.25423 0.81443 0.57974
 32 Cs1   0.72893 0.01581 0.68389
 33 Cs2   0.78341 0.24901 0.00368
 34 Cs3   0.05361 0.85592 0.94577
 35 Cs4   0.19921 0.98556 0.28769
 36 Cs5   0.96483 0.47872 0.59573
 37 Cs6   0.44006 0.41835 0.36504
 38 Au1   0.77435 0.61221 0.89337
 39 Au2   0.73424 0.88607 0.17396
 40 Au3   0.42717 0.49233 0.04199
 41 Au4   0.90764 0.68272 0.28180
 42 Tl1   0.09053 0.39105 0.13928
```

| Site | Atoms in the cell | Neighbours (within 1.2 times either atom's nearest, as they are or scaled by covalent radii, with no atom but hydrogen between; a cation among anions lists only those) |
| --- | --- | --- |
| Cl1 | 1 | 1 Au at 2.29 Å; 1 K at 3.09 Å; 2 Cs at 3.39–3.47 Å |
| Cl2 | 1 | 1 Zn at 2.23 Å; 3 Cs at 3.39–3.59 Å |
| Cl3 | 1 | 1 Zn at 2.23 Å; 1 K at 3.13 Å; 2 Cs at 3.54–3.68 Å |
| Cl4 | 1 | 1 Zn at 2.23 Å; 4 Cs at 3.37–3.76 Å |
| Cl5 | 1 | 1 Au at 2.29 Å; 2 Cs at 3.37 Å; 1 Tl at 3.42 Å |
| Cl6 | 1 | 1 Zn at 2.29 Å; 1 Au at 2.34 Å; 2 Cs at 3.86–3.94 Å |
| Cl7 | 1 | 1 Au at 2.31 Å; 1 Zn at 2.33 Å; 1 K at 3.29 Å; 1 Cs at 3.59 Å |
| Cl8 | 1 | 1 Zn at 2.20 Å; 3 Cs at 3.38–3.46 Å |
| Cl9 | 1 | 1 Zn at 2.23 Å; 1 K at 3.22 Å; 1 Tl at 3.28 Å; 1 Cs at 3.84 Å |
| Cl10 | 1 | 1 Zn at 2.22 Å; 1 K at 3.12 Å; 2 Cs at 3.44–3.63 Å |
| Cl11 | 1 | 1 Au at 2.27 Å; 3 Cs at 3.47–3.83 Å; 1 Tl at 3.48 Å |
| Cl12 | 1 | 2 Zn at 2.31–2.33 Å; 2 Cs at 3.51–3.61 Å |
| Cl13 | 1 | 1 Zn at 2.28 Å; 1 Tl at 3.23 Å; 3 Cs at 3.58–3.70 Å |
| Cl14 | 1 | 1 Zn at 2.23 Å; 3 Cs at 3.43–3.69 Å |
| Cl15 | 1 | 1 Zn at 2.23 Å; 1 Tl at 3.06 Å; 2 Cs at 3.41–3.69 Å |
| Cl16 | 1 | 1 Au at 2.28 Å; 1 Tl at 3.04 Å; 2 Cs at 3.62–3.69 Å |
| Cl17 | 1 | 1 Zn at 2.18 Å; 1 Cs at 3.35 Å; 1 Cs at 3.72 Å |
| Cl18 | 1 | 1 Au at 2.29 Å; 3 Cs at 3.37–3.47 Å |
| Cl19 | 1 | 2 Zn at 2.31–2.40 Å; 2 Cs at 3.50–3.51 Å |
| Cl20 | 1 | 1 Au at 2.31 Å; 1 Zn at 2.31 Å; 1 Cs at 3.61 Å |
| Cl21 | 1 | 2 Zn at 2.33–2.35 Å; 1 K at 3.36 Å; 1 Cs at 3.50 Å |
| Cl22 | 1 | 2 Zn at 2.32–2.36 Å; 2 Cs at 3.49–3.61 Å |
| Cl23 | 1 | 2 Zn at 2.30–2.32 Å; 1 Cs at 3.82 Å; 1 Cs at 4.20 Å |
| Cl24 | 1 | 1 Zn at 2.22 Å; 1 K at 3.09 Å; 2 Cs at 3.43–3.46 Å |
| K1 | 1 | 7 Cl at 3.09–3.36 Å |
| Zn1 | 1 | 4 Cl at 2.20–2.33 Å |
| Zn2 | 1 | 4 Cl at 2.23–2.40 Å |
| Zn3 | 1 | 4 Cl at 2.22–2.32 Å |
| Zn4 | 1 | 4 Cl at 2.18–2.35 Å |
| Zn5 | 1 | 4 Cl at 2.22–2.36 Å |
| Zn6 | 1 | 4 Cl at 2.23–2.33 Å |
| Cs1 | 1 | 8 Cl at 3.37–3.63 Å; 1 Cl at 4.20 Å |
| Cs2 | 1 | 8 Cl at 3.37–3.84 Å |
| Cs3 | 1 | 9 Cl at 3.37–3.76 Å |
| Cs4 | 1 | 10 Cl at 3.35–3.86 Å |
| Cs5 | 1 | 7 Cl at 3.39–3.70 Å |
| Cs6 | 1 | 9 Cl at 3.41–3.94 Å |
| Au1 | 1 | 2 Cl at 2.29 Å |
| Au2 | 1 | 2 Cl at 2.29–2.34 Å |
| Au3 | 1 | 2 Cl at 2.27–2.31 Å |
| Au4 | 1 | 2 Cl at 2.28–2.31 Å |
| Tl1 | 1 | 6 Cl at 3.04–3.48 Å |

The main mesh makes the crystal repeat after at least 14.1 Å, with 4 k-points. On it r²SCAN-L's least direct gap is 3.53 eV. VASP's susceptibility, in 10⁻⁶ cm³ per mole of cells, and its tensors, in ppm, are:

```
Approximate magnetic susceptibility, vGv (10^-6 cm^3/mole)
     1       -776.771625         -3.331717          0.069981
     2         -3.601835       -775.443699          0.605913
     3          0.408076          0.065719       -776.593590

CSA tensor (J. Mason, Solid State Nucl. Magn. Reson. 2, 285 (1993))
  for chemical shielding  (including the isotropic core contribution)
  BDIR labels direction of applied magnetic field (i.e. B0)
  For BDIR==1, B0 along x-axis, etc.
  Induced field listed along cartesian directions for each BDIR
 ------------------------------------------------------------------------------------------
                 EXCLUDING G=0 CONTRIBUTION              INCLUDING G=0 CONTRIBUTION
 ------------------------------------------------------------------------------------------
  ion  BDIR            X           Y           Z                X           Y           Z
          (   iso_shield        span        skew ) (   iso_shield        span        skew )
 ------------------------------------------------------------------------------------------
    1     1     908.3581    -22.3496    -13.5733         919.7760    -22.3095    -13.5793
          2     -15.9561    903.6437     -5.6335         -15.9168    914.9955     -5.6380
          3     -14.7456      4.8016    913.4454         -14.7568      4.8050    924.8629
          (     908.4824     48.5398     -0.1128 ) (     919.8782     48.5019     -0.1121 )
    2     1     888.4019     -2.6066     -1.4606         899.8199     -2.5666     -1.4667
          2      -0.7904    905.6726     -9.6222          -0.7511    917.0245     -9.6267
          3       0.2266     -5.3759    892.4239           0.2155     -5.3726    903.8414
          (     895.4995     21.7626      0.7594 ) (     906.8953     21.6979      0.7603 )
    3     1     903.5915     -3.1673     -8.1899         915.0094     -3.1273     -8.1959
          2      -7.0611    891.0130     -2.8026          -7.0218    902.3648     -2.8071
          3     -16.0393    -10.2157    928.0024         -16.0504    -10.2124    939.4199
          (     907.5356     47.0001      0.3017 ) (     918.9314     47.0289      0.3035 )
    4     1     872.8657     10.7841     -3.5077         884.2836     10.8242     -3.5138
          2      18.4629    853.0034     17.6697          18.5021    864.3552     17.6653
          3       0.5598     17.3787    873.5703           0.5487     17.3820    884.9878
          (     866.4798     49.4024     -0.4924 ) (     877.8756     49.4697     -0.4936 )
    5     1     825.3797     16.0498     19.3070         836.7976     16.0899     19.3009
          2      20.9710    919.6617      0.7528          21.0103    931.0136      0.7484
          3      17.1239     -7.1235    810.7063          17.1128     -7.1201    822.1238
          (     851.9159    126.1907      0.3877 ) (     863.3117    126.1396      0.3878 )
    6     1     881.9339      4.5356     28.5538         893.3519      4.5756     28.5477
          2      22.6249    877.5060     10.8361          22.6642    888.8578     10.8316
          3      24.3135      8.8943    952.2351          24.3024      8.8976    963.6526
          (     903.8917     98.7620      0.6072 ) (     915.2874     98.8242      0.6061 )
    7     1     944.8594     -9.0699     -8.8560         956.2774     -9.0298     -8.8620
          2     -11.1945    910.1607     19.8444         -11.1552    921.5125     19.8399
          3     -10.3560     20.3042    913.6863         -10.3671     20.3076    925.1038
          (     922.9021     62.0505     -0.0121 ) (     934.2979     62.0563     -0.0130 )
    8     1     789.6857     16.7090      0.2731         801.1037     16.7491      0.2671
          2       9.3273    791.3378      0.5725           9.3666    802.6896      0.5680
          3       0.1024     -5.6281    828.5182           0.0913     -5.6247    839.9357
          (     803.1806     51.3041     -0.0151 ) (     814.5764     51.3740     -0.0166 )
    9     1     846.6578      2.9671      4.8324         858.0758      3.0072      4.8263
          2       0.9709    858.8245     13.9327           1.0102    870.1763     13.9282
          3       9.4832     25.3056    883.2487           9.4721     25.3090    894.6662
          (     862.9103     50.5556      0.8344 ) (     874.3061     50.5220      0.8381 )
   10     1     885.5639      6.2846      2.3400         896.9819      6.3246      2.3340
          2      10.4223    897.6796      5.4263          10.4615    909.0314      5.4218
          3       4.9890      8.0682    870.8565           4.9778      8.0715    882.2740
          (     884.7000     34.6712      0.2937 ) (     896.0958     34.6492      0.2960 )
   11     1     916.3581    -18.8711      0.2591         927.7761    -18.8310      0.2531
          2      -8.6397    897.7234    -17.5075          -8.6005    909.0753    -17.5119
          3       0.4989    -19.9385    874.0884           0.4878    -19.9351    885.5060
          (     896.0567     62.5771     -0.1724 ) (     907.4524     62.5348     -0.1738 )
   12     1     848.4606    -21.7062      0.1538         859.8786    -21.6661      0.1477
          2     -24.0838    887.6231      5.5198         -24.0446    898.9749      5.5153
          3       3.9645      0.6554    870.7625           3.9533      0.6588    882.1800
          (     868.9487     60.6931     -0.0978 ) (     880.3445     60.5894     -0.0989 )
   13     1     851.3206      5.4421     15.6787         862.7386      5.4821     15.6726
          2      -6.1580    854.7123    -18.6646          -6.1188    866.0641    -18.6690
          3      16.9081    -11.6256    857.7804          16.8970    -11.6223    869.1980
          (     854.6045     44.8558      0.1198 ) (     866.0002     44.8454      0.1182 )
   14     1     877.5427      2.0252     -0.4552         888.9607      2.0653     -0.4613
          2      -1.1871    891.9099    -17.7851          -1.1478    903.2618    -17.7896
          3      -0.1029    -16.3535    872.0586          -0.1140    -16.3501    883.4761
          (     880.5038     39.5012      0.2257 ) (     891.8995     39.4709      0.2243 )
   15     1     846.6596      6.5171    -33.0652         858.0776      6.5572    -33.0712
          2      17.5526    784.3545    -21.9834          17.5919    795.7063    -21.9878
          3     -30.5766    -24.8375    802.8637         -30.5877    -24.8341    814.2813
          (     811.2926    101.7055      0.4076 ) (     822.6884    101.7580      0.4083 )
   16     1     850.1195    -11.8483      3.1216         861.5375    -11.8083      3.1156
          2      -4.0146    938.7857     16.2800          -3.9754    950.1375     16.2755
          3     -18.1116     12.4762    837.4844         -18.1227     12.4795    848.9019
          (     875.4632    108.6207      0.6562 ) (     886.8590    108.5586      0.6556 )
   17     1     891.1681    -13.4304     -3.7464         902.5860    -13.3904     -3.7525
          2     -10.6452    839.4599     13.9590         -10.6059    850.8117     13.9546
          3       3.4047     15.9031    834.3542           3.3936     15.9065    845.7717
          (     854.9941     73.1424      0.2029 ) (     866.3898     73.1439      0.2030 )
   18     1     839.0375     -9.8628    -28.4631         850.4555     -9.8227    -28.4691
          2     -45.8783    895.4961    -60.4516         -45.8390    906.8480    -60.4560
          3      11.5780    -35.1171    807.7115          11.5669    -35.1138    819.1290
          (     847.4151    142.3144      0.1672 ) (     858.8108    142.2476      0.1666 )
   19     1     883.0785     23.1688    -11.9322         894.4964     23.2088    -11.9382
          2      29.3300    881.2040     12.6753          29.3693    892.5558     12.6708
          3      -9.0646     10.2617    814.9529          -9.0757     10.2650    826.3705
          (     859.7451     98.6917     -0.0414 ) (     871.1409     98.7106     -0.0402 )
   20     1     855.0799     22.8039    -25.9332         866.4979     22.8440    -25.9392
          2       8.7493    957.1456     -6.3155           8.7885    968.4974     -6.3200
          3     -18.0450    -29.2364    906.3465         -18.0561    -29.2331    917.7640
          (     906.1907    120.8657      0.0231 ) (     917.5864    120.8374      0.0229 )
   21     1     878.0796      2.8236    -19.8078         889.4976      2.8637    -19.8139
          2       7.9447    848.9140     -1.3564           7.9840    860.2659     -1.3609
          3     -22.5548      1.6692    892.5208         -22.5659      1.6726    903.9384
          (     873.1715     60.3620      0.4454 ) (     884.5673     60.4527      0.4434 )
   22     1     849.4842      1.3638     13.4696         860.9022      1.4039     13.4635
          2       7.2618    885.0206      9.2828           7.3011    896.3724      9.2783
          3      12.3925      4.2760    892.8235          12.3813      4.2794    904.2411
          (     875.7761     54.5078     -0.3026 ) (     887.1719     54.4998     -0.3007 )
   23     1     883.8344     -8.4623      6.3979         895.2524     -8.4223      6.3919
          2     -11.5433    929.3629      9.2752         -11.5041    940.7148      9.2707
          3       4.9036     13.2680    896.9683           4.8925     13.2714    908.3859
          (     903.3886     56.0504      0.2948 ) (     914.7843     55.9592      0.2949 )
   24     1     888.1142     12.0956     -1.3961         899.5321     12.1357     -1.4022
          2      14.4491    887.2365      0.6595          14.4884    898.5884      0.6550
          3      -1.6465     -6.4965    900.4631          -1.6576     -6.4931    911.8806
          (     891.9379     29.5046     -0.5759 ) (     903.3337     29.5873     -0.5763 )
   25     1    1204.8064      2.6826      9.3728        1216.2244      2.7226      9.3668
          2       1.9342   1195.7554     -0.5046           1.9735   1207.1072     -0.5090
          3      10.3776     -0.5906   1179.7485          10.3665     -0.5873   1191.1661
          (    1193.4368     32.3039     -0.1939 ) (    1204.8325     32.3058     -0.1890 )
   26     1    1472.1891     36.4125    -44.9477        1483.6070     36.4525    -44.9538
          2      38.4053   1372.6376    -31.7904          38.4446   1383.9894    -31.7949
          3     -45.1323    -35.5628   1486.8080         -45.1434    -35.5595   1498.2255
          (    1443.8782    182.8022      0.1561 ) (    1455.2740    182.8976      0.1557 )
   27     1    1431.4314    -32.8568    -12.7204        1442.8494    -32.8168    -12.7265
          2     -41.3376   1279.3845     20.8060         -41.2983   1290.7364     20.8016
          3      -8.9877     16.9374   1522.1669          -8.9988     16.9408   1533.5844
          (    1410.9943    255.9236     -0.3101 ) (    1422.3901    255.9693     -0.3101 )
   28     1    1427.3849     27.9537    -59.7271        1438.8028     27.9938    -59.7331
          2      28.0557   1417.4050    -60.7386          28.0949   1428.7569    -60.7430
          3     -53.0543    -60.7957   1381.8287         -53.0654    -60.7924   1393.2463
          (    1408.8729    179.7863      0.2356 ) (    1420.2686    179.8048      0.2364 )
   29     1    1483.4180    -95.1309     98.6258        1494.8360    -95.0909     98.6198
          2     -90.5914   1492.8105    -88.7993         -90.5521   1504.1624    -88.8038
          3      93.6945    -85.5567   1386.8501          93.6834    -85.5533   1398.2676
          (    1454.3595    324.7233      0.5386 ) (    1465.7553    324.6661      0.5384 )
   30     1    1526.1029    -29.0631    -96.1138        1537.5209    -29.0230    -96.1198
          2     -33.0195   1408.7481    -37.0466         -32.9803   1420.1000    -37.0510
          3     -98.9510    -36.0565   1321.1133         -98.9621    -36.0531   1332.5308
          (    1418.6548    299.2190     -0.0326 ) (    1430.0506    299.2199     -0.0322 )
   31     1    1308.9294     15.2026      3.6091        1320.3474     15.2427      3.6031
          2      15.5240   1392.8427     16.6396          15.5633   1404.1945     16.6352
          3       1.0356     15.9887   1504.5035           1.0245     15.9920   1515.9210
          (    1402.0919    200.7370      0.1339 ) (    1413.4876    200.7507      0.1343 )
   32     1    5445.5733     34.1854     46.1519        5456.9913     34.2254     46.1458
          2      35.3219   5509.5088    -18.1865          35.3612   5520.8606    -18.1910
          3      50.0910    -24.7193   5539.6119          50.0798    -24.7159   5551.0295
          (    5498.2313    151.8173     -0.5242 ) (    5509.6271    151.8349     -0.5241 )
   33     1    5383.9727    -14.7449     46.2017        5395.3906    -14.7048     46.1956
          2     -14.8510   5535.3500     -5.7411         -14.8118   5546.7018     -5.7455
          3      52.4095    -17.5723   5400.7741          52.3984    -17.5690   5412.1916
          (    5440.0322    196.6678      0.0178 ) (    5451.4280    196.5838      0.0175 )
   34     1    5511.5762     52.0725    -38.3736        5522.9942     52.1125    -38.3796
          2      54.4503   5486.3084      0.0791          54.4895   5497.6602      0.0747
          3     -32.6182     15.8729   5486.6731         -32.6293     15.8763   5498.0906
          (    5494.8525    132.2050      0.0203 ) (    5506.2483    132.2865      0.0203 )
   35     1    5556.7983    -13.9979     38.5488        5568.2163    -13.9578     38.5428
          2      -8.9336   5517.2282     -5.0975          -8.8943   5528.5800     -5.1019
          3      34.5934     -8.7459   5496.2535          34.5823     -8.7425   5507.6710
          (    5523.4267     97.9737      0.2792 ) (    5534.8224     97.9443      0.2800 )
   36     1    5614.1572     13.9401    -16.4052        5625.5752     13.9801    -16.4113
          2       9.6720   5579.6023     43.4187           9.7113   5590.9541     43.4143
          3     -14.5211     42.8994   5542.0686         -14.5322     42.9028   5553.4861
          (    5578.6094    107.8129     -0.8098 ) (    5590.0051    107.8573     -0.8087 )
   37     1    5615.2553     -3.0064    -31.3463        5626.6733     -2.9664    -31.3524
          2      -1.5893   5572.2818     59.8121          -1.5501   5583.6336     59.8077
          3     -29.6295     65.2656   5619.3834         -29.6406     65.2689   5630.8009
          (    5602.3068    148.5357     -0.0758 ) (    5613.7026    148.5633     -0.0766 )
   38     1    6749.3089    -69.6610   1567.0957        6760.7269    -69.6210   1567.0897
          2     -81.7589   5736.0902   -205.2075         -81.7197   5747.4421   -205.2120
          3    1550.8972   -160.9489   9131.2966        1550.8861   -160.9456   9142.7141
          (    7205.5653   4185.4963      0.8791 ) (    7216.9610   4185.5554      0.8790 )
   39     1    8422.5793   1475.4266    -81.0907        8433.9973   1475.4666    -81.0968
          2    1458.8107   6770.5846   -380.4306        1458.8499   6781.9365   -380.4351
          3    -112.9525   -360.0361   5994.0003        -112.9636   -360.0327   6005.4179
          (    7062.3881   3631.5646      0.7011 ) (    7073.7839   3631.6273      0.7011 )
   40     1    6057.0332   -628.9867    530.4593        6068.4512   -628.9467    530.4533
          2    -673.9928   8214.9219  -1931.0716        -673.9535   8226.2738  -1931.0761
          3     542.5956  -1929.0750   7205.6343         542.5845  -1929.0716   7217.0518
          (    7159.1965   4179.7164      0.9213 ) (    7170.5923   4179.6898      0.9213 )
   41     1    8068.5151   -421.6028  -1905.1469        8079.9330   -421.5628  -1905.1530
          2    -378.4880   5790.9537     30.0695        -378.4487   5802.3056     30.0650
          3   -1931.8258     22.7814   7382.4682       -1931.8369     22.7848   7393.8857
          (    7080.6457   4166.7671      0.7737 ) (    7092.0414   4166.7804      0.7737 )
   42     1    9644.5441     66.7968   -117.9935        9655.9621     66.8368   -117.9996
          2      96.9750   9548.4793      8.9469          97.0142   9559.8311      8.9424
          3    -123.4095    -12.5665   9554.3396        -123.4206    -12.5632   9565.7571
          (    9582.4543    305.4246      0.3319 ) (    9593.8501    305.4881      0.3321 )
```

The susceptibility's mean is -776.3. For a cell of 1255.7 Å³ that is -1.027×10⁻⁶ by volume, so the sample's own field adds −(8π/3) × (-1.027) = 8.60 ppm. Atom 1's tensor without that term has the diagonal 908.36, 903.64, 913.45, whose mean is 908.48. With the term, and averaged over like atoms, Cl1 has 917.08 ppm. Like atoms differ by at most 0.00 ppm before they are averaged.

| Site | σ₁₁ | σ₂₂ | σ₃₃ | Isotropic |
| --- | --- | --- | --- | --- |
| Cl1 | 891.9 | 918.9 | 940.4 | 917.1 |
| Cl2 | 896.0 | 898.6 | 917.7 | 904.1 |
| Cl3 | 895.0 | 911.4 | 942.0 | 916.1 |
| Cl4 | 846.3 | 883.2 | 895.7 | 875.1 |
| Cl5 | 805.6 | 844.2 | 931.8 | 860.5 |
| Cl6 | 873.1 | 892.5 | 971.9 | 912.5 |
| Cl7 | 900.4 | 931.8 | 962.4 | 931.5 |
| Cl8 | 786.0 | 812.1 | 837.3 | 811.8 |
| Cl9 | 853.3 | 857.4 | 903.8 | 871.5 |
| Cl10 | 877.7 | 889.9 | 912.4 | 893.3 |
| Cl11 | 871.6 | 908.3 | 934.1 | 904.7 |
| Cl12 | 846.2 | 879.5 | 906.9 | 877.5 |
| Cl13 | 841.7 | 861.4 | 886.5 | 863.2 |
| Cl14 | 870.8 | 886.1 | 910.3 | 889.1 |
| Cl15 | 775.9 | 806.1 | 877.7 | 819.9 |
| Cl16 | 841.6 | 860.3 | 950.2 | 884.1 |
| Cl17 | 829.5 | 858.7 | 902.6 | 863.6 |
| Cl18 | 788.8 | 848.1 | 931.1 | 856.0 |
| Cl19 | 818.3 | 869.7 | 917.0 | 868.3 |
| Cl20 | 854.8 | 913.9 | 975.7 | 914.8 |
| Cl21 | 856.0 | 872.8 | 916.4 | 881.8 |
| Cl22 | 854.4 | 889.9 | 908.9 | 884.4 |
| Cl23 | 886.7 | 906.5 | 942.7 | 912.0 |
| Cl24 | 882.9 | 906.2 | 912.5 | 900.5 |
| K1 | 1184.8 | 1204.1 | 1217.2 | 1202.0 |
| Zn1 | 1365.8 | 1443.0 | 1548.7 | 1452.5 |
| Zn2 | 1278.4 | 1446.0 | 1534.3 | 1419.6 |
| Zn3 | 1334.6 | 1403.3 | 1514.5 | 1417.5 |
| Zn4 | 1329.7 | 1404.7 | 1654.4 | 1463.0 |
| Zn5 | 1276.0 | 1430.5 | 1575.2 | 1427.3 |
| Zn6 | 1314.8 | 1401.7 | 1515.5 | 1410.7 |
| Cs1 | 5417.6 | 5533.4 | 5569.5 | 5506.8 |
| Cs2 | 5350.9 | 5447.5 | 5547.5 | 5448.6 |
| Cs3 | 5437.8 | 5502.6 | 5570.0 | 5503.5 |
| Cs4 | 5487.6 | 5522.9 | 5585.6 | 5532.0 |
| Cs5 | 5518.7 | 5616.3 | 5626.6 | 5587.2 |
| Cs6 | 5534.7 | 5614.7 | 5683.3 | 5610.9 |
| Au1 | 5734.6 | 5987.7 | 9920.1 | 7214.2 |
| Au2 | 5679.5 | 6222.3 | 9311.2 | 7071.0 |
| Au3 | 5719.7 | 5884.2 | 9899.4 | 7167.8 |
| Au4 | 5543.2 | 6014.7 | 9709.9 | 7089.2 |
| Tl1 | 9455.2 | 9557.3 | 9760.7 | 9591.1 |

The coarser mesh makes the crystal repeat after at least 9.5 Å, with 1 k-points. On it r²SCAN-L's least direct gap is 3.75 eV. VASP's susceptibility, in 10⁻⁶ cm³ per mole of cells, and its tensors, in ppm, are:

```
Approximate magnetic susceptibility, vGv (10^-6 cm^3/mole)
     1       -779.907096         -3.480782         -9.772072
     2         -3.135966       -775.884215         -4.728563
     3        -10.266955         -4.193678       -776.141892

CSA tensor (J. Mason, Solid State Nucl. Magn. Reson. 2, 285 (1993))
  for chemical shielding  (including the isotropic core contribution)
  BDIR labels direction of applied magnetic field (i.e. B0)
  For BDIR==1, B0 along x-axis, etc.
  Induced field listed along cartesian directions for each BDIR
 ------------------------------------------------------------------------------------------
                 EXCLUDING G=0 CONTRIBUTION              INCLUDING G=0 CONTRIBUTION
 ------------------------------------------------------------------------------------------
  ion  BDIR            X           Y           Z                X           Y           Z
          (   iso_shield        span        skew ) (   iso_shield        span        skew )
 ------------------------------------------------------------------------------------------
    1     1     940.2796    -35.5353     -6.5885         951.6830    -35.4863     -6.4529
          2     -56.2243    925.8246    -12.9406         -56.2011    937.1370    -12.8967
          3     -19.6585      0.7599    928.3710         -19.5237      0.7960    939.7274
          (     931.4918     97.4436      0.0005 ) (     942.8491     97.3067      0.0020 )
    2     1     972.7896     23.3517     -6.1721         984.1930     23.4007     -6.0364
          2       3.3465    918.5989     -9.4826           3.3697    929.9112     -9.4387
          3      10.6907    -14.6093    957.7417          10.8254    -14.5732    969.0981
          (     949.7101     63.7207     -0.5323 ) (     961.0674     63.8180     -0.5314 )
    3     1     959.8173      5.3602    -24.3316         971.2206      5.4093    -24.1959
          2      -0.1635    863.9317     -1.5642          -0.1403    875.2441     -1.5203
          3     -17.1538     -6.0166    982.9867         -17.0191     -5.9804    994.3431
          (     935.5786    131.5499     -0.2752 ) (     946.9359    131.4863     -0.2788 )
    4     1     867.9438     23.3788     -0.8682         879.3472     23.4278     -0.7326
          2      30.1896    898.4466    -25.6177          30.2128    909.7590    -25.5738
          3     -30.9922    -39.5078    968.5253         -30.8574    -39.4716    979.8817
          (     911.6386    134.2877      0.3488 ) (     922.9960    134.2247      0.3469 )
    5     1     856.5094      9.4261     18.2494         867.9128      9.4752     18.3850
          2      26.7356    952.5282    -30.4959          26.7588    963.8406    -30.4520
          3     -38.9743    -16.3345    876.1214         -38.8396    -16.2983    887.4778
          (     895.0530    111.6705      0.6497 ) (     906.4104    111.5015      0.6520 )
    6     1     893.5370      4.0807     22.4278         904.9403      4.1297     22.5635
          2      -7.5376    891.8480     23.1885          -7.5144    903.1604     23.2323
          3      -4.2449     34.8573   1040.2283          -4.1101     34.8935   1051.5847
          (     941.8711    161.2274      0.8822 ) (     953.2285    161.2941      0.8816 )
    7     1     958.3259     18.4679    -30.4340         969.7292     18.5169    -30.2983
          2     -48.0145    944.5000     20.9294         -47.9913    955.8124     20.9732
          3     -31.2445     -7.7816   1033.9077         -31.1097     -7.7454   1045.2641
          (     978.9112    112.6487      0.5805 ) (     990.2686    112.5113      0.5807 )
    8     1     810.2050     16.1795     -6.5727         821.6084     16.2285     -6.4370
          2      25.7843    869.6035      5.2113          25.8074    880.9158      5.2552
          3      -7.2652     11.1800    888.9610          -7.1305     11.2161    900.3174
          (     856.2565     89.3905     -0.6027 ) (     867.6139     89.3743     -0.6006 )
    9     1     866.7721    -53.7810    -23.6288         878.1754    -53.7319    -23.4931
          2      13.5802    866.4920     21.3745          13.6033    877.8043     21.4183
          3     -11.6697     48.7418    988.5238         -11.5350     48.7779    999.8802
          (     907.2626    156.4621      0.6172 ) (     918.6200    156.4345      0.6167 )
   10     1     895.0430    -16.2988     32.6724         906.4463    -16.2497     32.8081
          2      16.8308    985.6204     -1.4252          16.8540    996.9328     -1.3814
          3      62.9533    -10.9029    911.4830          63.0881    -10.8667    922.8394
          (     930.7155    131.7343     -0.4661 ) (     942.0728    131.7853     -0.4696 )
   11     1    1047.1466    -93.9571    -52.3217        1058.5500    -93.9080    -52.1860
          2       0.3085    888.7498    -69.2449           0.3316    900.0622    -69.2010
          3     -74.2368    -43.2797    835.6615         -74.1020    -43.2436    847.0179
          (     923.8527    293.0376     -0.0039 ) (     935.2100    292.9175     -0.0031 )
   12     1     847.6977     -9.9224    -38.9179         859.1011     -9.8733    -38.7822
          2     -25.6395    938.3752    -24.9570         -25.6163    949.6876    -24.9131
          3      -8.2174    -26.9870    944.6907          -8.0827    -26.9508    956.0471
          (     910.2546    131.2429     -0.3590 ) (     921.6119    131.0516     -0.3582 )
   13     1     865.0977     -4.6437     28.4511         876.5011     -4.5946     28.5868
          2     -17.4828    886.4811    -18.0793         -17.4596    897.7934    -18.0355
          3     -16.8048    -16.6544    874.2669         -16.6701    -16.6183    885.6233
          (     875.2819     42.9935      0.8485 ) (     886.6393     42.8350      0.8586 )
   14     1     931.5409     16.6509     11.0584         942.9443     16.7000     11.1941
          2       7.0268    994.1047    -26.9788           7.0499   1005.4170    -26.9350
          3       9.7525    -15.1743    911.4432           9.8872    -15.1382    922.7996
          (     945.6963     99.5732      0.2961 ) (     957.0536     99.5975      0.2919 )
   15     1     841.8358    -18.8924    -23.8561         853.2392    -18.8433    -23.7205
          2     145.6515    781.6492      2.6994         145.6746    792.9615      2.7432
          3     -46.0499    -45.5336    809.1876         -45.9152    -45.4974    820.5440
          (     810.8909    158.7608      0.3804 ) (     822.2482    158.7538      0.3783 )
   16     1     874.3992    -43.3706     35.1277         885.8026    -43.3216     35.2634
          2      13.1866    916.2376    -22.5013          13.2098    927.5500    -22.4575
          3     -39.6861     44.0269    726.6714         -39.5514     44.0630    738.0278
          (     839.1027    195.6788     -0.4665 ) (     850.4601    195.6242     -0.4676 )
   17     1     924.5589     -1.6762    -30.4935         935.9623     -1.6272    -30.3579
          2      14.6189    869.0834      1.9799          14.6421    880.3957      2.0238
          3      12.0635     -8.2154    851.6560          12.1983     -8.1792    863.0124
          (     881.7661     76.2927      0.5191 ) (     893.1235     76.2714      0.5215 )
   18     1     797.7357    -39.7687    -51.9925         809.1391    -39.7197    -51.8568
          2     -36.9371    956.5538    -32.4965         -36.9139    967.8662    -32.4526
          3     -37.8277     -5.0700    832.3880         -37.6930     -5.0338    843.7444
          (     862.2259    207.9797     -0.0091 ) (     873.5832    207.7538     -0.0075 )
   19     1     859.8751      6.1271     -4.8491         871.2785      6.1761     -4.7134
          2      39.3882    972.5186     -4.4485          39.4114    983.8309     -4.4046
          3     -10.6123    -12.4987    880.1388         -10.4776    -12.4626    891.4952
          (     904.1775    123.8838      0.5718 ) (     915.5349    123.7581      0.5735 )
   20     1     893.9475    -12.2845    -46.0921         905.3509    -12.2355    -45.9564
          2      63.5149   1033.3798     11.5904          63.5381   1044.6921     11.6342
          3     -24.5995    -29.8166    989.2090         -24.4647    -29.7805   1000.5654
          (     972.1788    163.6497     -0.4078 ) (     983.5361    163.4850     -0.4074 )
   21     1     888.2118     13.4610    -23.7116         899.6151     13.5100    -23.5760
          2       9.4313    925.9399     36.5265           9.4545    937.2522     36.5703
          3     -13.9514     14.4268    966.6825         -13.8166     14.4629    978.0389
          (     926.9447    103.1963      0.1187 ) (     938.3021    103.1128      0.1203 )
   22     1     888.2489     -4.5378      8.3504         899.6523     -4.4887      8.4861
          2       3.9714    910.8836      8.7242           3.9946    922.1959      8.7680
          3     -19.0880     -2.6096    985.2160         -18.9533     -2.5735    996.5724
          (     928.1161     97.6863      0.5331 ) (     939.4735     97.6129      0.5350 )
   23     1     911.1281    -13.0556      1.9557         922.5315    -13.0066      2.0913
          2     -14.6706    976.3468     13.1825         -14.6474    987.6591     13.2264
          3       6.4452      9.8633    918.4990           6.5799      9.8994    929.8554
          (     935.3246     76.0300      0.5996 ) (     946.6820     76.0530      0.5946 )
   24     1     911.7022      9.6645    -28.3522         923.1056      9.7136    -28.2165
          2      10.1066    911.8340     -0.6846          10.1297    923.1463     -0.6407
          3     -30.1824      1.2739    938.3182         -30.0477      1.3101    949.6746
          (     920.6181     68.1644      0.2678 ) (     931.9755     67.9589      0.2676 )
   25     1    1206.6748      2.1471      6.8539        1218.0782      2.1962      6.9895
          2       4.6176   1196.7939      6.7161           4.6407   1208.1062      6.7600
          3       9.5815      2.0414   1222.1739           9.7162      2.0775   1233.5303
          (    1208.5475     31.0928      0.4997 ) (    1219.9049     31.2708      0.5030 )
   26     1    1472.5131     40.3546    -48.3941        1483.9165     40.4036    -48.2584
          2      39.7710   1373.2167    -29.6147          39.7942   1384.5290    -29.5708
          3     -44.5225    -34.9611   1486.7182         -44.3877    -34.9249   1498.0746
          (    1444.1493    184.8966      0.1709 ) (    1455.5067    184.8409      0.1683 )
   27     1    1425.3824    -24.9055    -12.5062        1436.7858    -24.8564    -12.3705
          2     -34.5736   1282.0710     29.2137         -34.5504   1293.3833     29.2576
          3     -14.1081     24.9179   1499.0453         -13.9734     24.9540   1510.4017
          (    1402.1662    232.4621     -0.3190 ) (    1413.5236    232.4582     -0.3201 )
   28     1    1425.0698     28.1535    -55.1541        1436.4732     28.2026    -55.0184
          2      32.1139   1407.5046    -56.8464          32.1371   1418.8169    -56.8026
          3     -51.5747    -57.0524   1368.2118         -51.4399    -57.0162   1379.5682
          (    1400.2621    175.5496      0.2353 ) (    1411.6194    175.3635      0.2359 )
   29     1    1480.5361    -92.4301     91.1410        1491.9395    -92.3810     91.2767
          2    -109.7993   1482.9125    -70.9741        -109.7761   1494.2248    -70.9302
          3      90.3925    -89.5606   1389.5872          90.5272    -89.5245   1400.9436
          (    1451.0119    310.6507      0.6701 ) (    1462.3693    310.7598      0.6693 )
   30     1    1527.4453    -22.7229    -96.9351        1538.8487    -22.6739    -96.7994
          2     -39.3819   1397.9651    -38.8584         -39.3588   1409.2774    -38.8146
          3    -100.8260    -31.5246   1310.4678        -100.6912    -31.4884   1321.8242
          (    1411.9594    309.1582      0.0161 ) (    1423.3168    308.9906      0.0167 )
   31     1    1307.7604     16.6171     -0.5529        1319.1638     16.6662     -0.4172
          2       9.6523   1397.0273     23.4899           9.6755   1408.3397     23.5337
          3       3.7157     18.7088   1505.1581           3.8504     18.7450   1516.5145
          (    1403.3153    203.3515      0.1244 ) (    1414.6727    203.3338      0.1252 )
   32     1    5485.0607     52.6520     56.5150        5496.4640     52.7010     56.6507
          2     -21.3896   5607.9454   -126.4809         -21.3664   5619.2577   -126.4371
          3      78.4318    -97.1757   5651.3484          78.5665    -97.1395   5662.7048
          (    5581.4515    311.0380      0.2626 ) (    5592.8088    311.0973      0.2614 )
   33     1    5131.7663     21.4402    145.2351        5143.1697     21.4893    145.3708
          2     -22.7503   5588.8200     44.1921         -22.7271   5600.1324     44.2360
          3     159.7055     -9.0459   5295.1127         159.8403     -9.0098   5306.4691
          (    5338.5663    549.7500     -0.2552 ) (    5349.9237    549.7983     -0.2559 )
   34     1    5526.4945     42.5419    -14.0483        5537.8979     42.5910    -13.9126
          2      64.1610   5497.8983     23.0147          64.1842   5509.2107     23.0586
          3       9.5338     68.8211   5503.9456           9.6686     68.8572   5515.3020
          (    5509.4462    143.6841     -0.1224 ) (    5520.8035    143.8122     -0.1200 )
   35     1    5434.1561     -8.3643    143.2125        5445.5595     -8.3152    143.3481
          2     -13.1402   5726.4311    -77.7046         -13.1171   5737.7434    -77.6608
          3     145.6349    -69.7394   5470.1404         145.7696    -69.7032   5481.4968
          (    5543.5759    452.3179     -0.1970 ) (    5554.9332    452.3698     -0.1981 )
   36     1    5637.4728    -10.1410      1.7189        5648.8761    -10.0919      1.8546
          2       5.4429   5604.1475     40.1792           5.4661   5615.4598     40.2230
          3     -30.9419     24.4108   5690.3493         -30.8072     24.4470   5701.7057
          (    5643.9898    111.0449      0.2587 ) (    5655.3472    111.0699      0.2559 )
   37     1    5646.1340     22.8993    -46.4329        5657.5374     22.9483    -46.2972
          2     -11.4124   5600.2820     67.6607         -11.3892   5611.5943     67.7046
          3       0.8741     19.6448   5704.9884           1.0089     19.6810   5716.3448
          (    5650.4681    143.9719      0.1327 ) (    5661.8255    143.9820      0.1306 )
   38     1    6747.0593    -77.7779   1569.6749        6758.4626    -77.7289   1569.8106
          2      12.5963   5976.0883   -313.4227          12.6194   5987.4006   -313.3788
          3    1525.2541    -42.2343   9119.7133        1525.3888    -42.1982   9131.0697
          (    7280.9536   3965.0398      0.9496 ) (    7292.3110   3965.2222      0.9496 )
   39     1    8373.3340   1430.4123    -73.4979        8384.7373   1430.4614    -73.3623
          2    1513.7331   6756.8947   -345.5957        1513.7563   6768.2070   -345.5518
          3    -174.8850   -265.6526   6220.2647        -174.7503   -265.6164   6231.6211
          (    7116.8311   3478.3847      0.7092 ) (    7128.1885   3478.4821      0.7092 )
   40     1    6151.5402   -605.4001    496.5675        6162.9436   -605.3511    496.7032
          2    -692.4119   8192.1860  -2081.4224        -692.3887   8203.4983  -2081.3785
          3     541.3289  -2042.8906   7126.1228         541.4637  -2042.8545   7137.4792
          (    7156.6163   4440.9986      0.8008 ) (    7167.9737   4440.9450      0.8008 )
   41     1    7980.1747   -497.1341  -2010.1508        7991.5781   -497.0850  -2010.0151
          2    -350.1586   6157.0996     59.5598        -350.1354   6168.4119     59.6037
          3   -1984.1680    109.4169   7430.5629       -1984.0333    109.4531   7441.9193
          (    7189.2791   4159.4014      0.7090 ) (    7200.6364   4159.1292      0.7091 )
   42     1    9640.0061     65.4044   -114.4480        9651.4095     65.4535   -114.3123
          2     107.0532   9532.3757    -24.3528         107.0764   9543.6880    -24.3089
          3    -135.4861    -20.1353   9536.3367        -135.3514    -20.0991   9547.6931
          (    9569.5728    315.4765      0.5368 ) (    9580.9302    315.3182      0.5372 )
```

The susceptibility's mean is -777.3. For a cell of 1255.7 Å³ that is -1.028×10⁻⁶ by volume, so the sample's own field adds −(8π/3) × (-1.028) = 8.61 ppm. Atom 1's tensor without that term has the diagonal 940.28, 925.82, 928.37, whose mean is 931.49. With the term, and averaged over like atoms, Cl1 has 940.10 ppm. Like atoms differ by at most 0.00 ppm before they are averaged.

| Site | σ₁₁ | σ₂₂ | σ₃₃ | Isotropic |
| --- | --- | --- | --- | --- |
| Cl1 | 891.5 | 940.0 | 988.8 | 940.1 |
| Cl2 | 920.8 | 969.6 | 984.6 | 958.3 |
| Cl3 | 872.4 | 956.4 | 1003.8 | 944.2 |
| Cl4 | 860.9 | 904.7 | 995.1 | 920.2 |
| Cl5 | 860.0 | 879.4 | 971.6 | 903.7 |
| Cl6 | 893.6 | 903.1 | 1054.8 | 950.5 |
| Cl7 | 942.2 | 965.7 | 1054.7 | 987.5 |
| Cl8 | 811.2 | 882.8 | 900.6 | 864.9 |
| Cl9 | 853.7 | 883.7 | 1010.2 | 915.9 |
| Cl10 | 863.1 | 959.9 | 994.9 | 939.3 |
| Cl11 | 785.8 | 932.8 | 1078.8 | 932.5 |
| Cl12 | 845.5 | 934.5 | 976.6 | 918.9 |
| Cl13 | 868.6 | 871.6 | 911.4 | 883.9 |
| Cl14 | 909.4 | 944.6 | 1009.0 | 954.3 |
| Cl15 | 750.2 | 799.5 | 908.9 | 819.5 |
| Cl16 | 734.6 | 878.2 | 930.3 | 847.7 |
| Cl17 | 858.9 | 877.1 | 935.1 | 890.4 |
| Cl18 | 766.7 | 871.4 | 974.5 | 870.8 |
| Cl19 | 862.7 | 889.1 | 986.5 | 912.8 |
| Cl20 | 887.9 | 1003.0 | 1051.5 | 980.8 |
| Cl21 | 886.0 | 931.4 | 989.2 | 935.6 |
| Cl22 | 896.6 | 919.3 | 994.2 | 936.7 |
| Cl23 | 913.5 | 928.8 | 989.5 | 943.9 |
| Cl24 | 898.2 | 923.2 | 966.2 | 929.2 |
| K1 | 1204.2 | 1211.9 | 1235.4 | 1217.2 |
| Zn1 | 1365.6 | 1442.4 | 1550.4 | 1452.8 |
| Zn2 | 1282.2 | 1435.6 | 1514.6 | 1410.8 |
| Zn3 | 1328.1 | 1395.1 | 1503.5 | 1408.9 |
| Zn4 | 1338.9 | 1390.3 | 1649.7 | 1459.6 |
| Zn5 | 1266.9 | 1418.9 | 1575.9 | 1420.6 |
| Zn6 | 1314.5 | 1403.5 | 1517.8 | 1411.9 |
| Cs1 | 5448.1 | 5563.0 | 5759.2 | 5590.1 |
| Cs2 | 5048.8 | 5394.0 | 5598.7 | 5347.2 |
| Cs3 | 5443.3 | 5523.8 | 5587.1 | 5518.1 |
| Cs4 | 5311.1 | 5582.0 | 5763.5 | 5552.2 |
| Cs5 | 5601.8 | 5643.1 | 5712.9 | 5652.6 |
| Cs6 | 5590.2 | 5652.8 | 5734.2 | 5659.1 |
| Au1 | 5934.5 | 6034.5 | 9899.7 | 7289.6 |
| Au2 | 5797.4 | 6303.2 | 9275.8 | 7125.4 |
| Au3 | 5537.5 | 5979.8 | 9978.4 | 7165.2 |
| Au4 | 5609.8 | 6214.9 | 9769.0 | 7197.9 |
| Tl1 | 9448.7 | 9521.8 | 9764.1 | 9578.2 |

| Site | Atoms | Isotropic shielding (ppm) | Span (ppm) | Skew |
| --- | --- | --- | --- | --- |
| Cl1 | 1 | 917.1 ± 23.0 | 48.5 ± 48.8 | -0.11 |
| Cl2 | 1 | 904.1 ± 54.2 | 21.7 ± 42.0 | +0.76 |
| Cl3 | 1 | 916.1 ± 28.1 | 47.0 ± 84.5 | +0.30 |
| Cl4 | 1 | 875.1 ± 45.2 | 49.4 ± 84.8 | -0.49 |
| Cl5 | 1 | 860.5 ± 43.1 | 126.2 ± 14.6 | +0.39 |
| Cl6 | 1 | 912.5 ± 38.0 | 98.8 ± 62.5 | +0.61 |
| Cl7 | 1 | 931.5 ± 56.0 | 62.0 ± 50.5 | -0.01 |
| Cl8 | 1 | 811.8 ± 53.1 | 51.3 ± 38.0 | -0.02 |
| Cl9 | 1 | 871.5 ± 44.4 | 50.5 ± 105.9 | +0.84 |
| Cl10 | 1 | 893.3 ± 46.0 | 34.7 ± 97.1 | +0.30 |
| Cl11 | 1 | 904.7 ± 27.8 | 62.5 ± 230.4 | -0.17 |
| Cl12 | 1 | 877.5 ± 41.3 | 60.6 ± 70.4 | -0.10 |
| Cl13 | 1 | 863.2 ± 20.7 | 44.9 ± 2.0 | +0.12 |
| Cl14 | 1 | 889.1 ± 65.2 | 39.5 ± 60.1 | +0.23 |
| Cl15 | 1 | 819.9 ± 0.4 | 101.7 ± 57.0 | +0.41 |
| Cl16 | 1 | 884.1 ± 36.3 | 108.6 ± 87.1 | +0.66 |
| Cl17 | 1 | 863.6 ± 26.8 | 73.1 ± 3.2 | +0.20 |
| Cl18 | 1 | 856.0 ± 14.8 | 142.3 ± 65.5 | +0.17 |
| Cl19 | 1 | 868.3 ± 44.4 | 98.7 ± 25.1 | -0.04 |
| Cl20 | 1 | 914.8 ± 66.0 | 120.9 ± 42.7 | +0.02 |
| Cl21 | 1 | 881.8 ± 53.8 | 60.4 ± 42.7 | +0.44 |
| Cl22 | 1 | 884.4 ± 52.4 | 54.5 ± 43.1 | -0.30 |
| Cl23 | 1 | 912.0 ± 31.9 | 56.0 ± 20.1 | +0.30 |
| Cl24 | 1 | 900.5 ± 28.7 | 29.6 ± 38.4 | -0.58 |
| K1 | 1 | 1202.0 ± 15.1 | 32.3 ± 1.1 | -0.19 |
| Zn1 | 1 | 1452.5 ± 0.3 | 182.9 ± 2.0 | +0.16 |
| Zn2 | 1 | 1419.6 ± 8.8 | 255.9 ± 23.5 | -0.31 |
| Zn3 | 1 | 1417.5 ± 8.6 | 179.8 ± 4.4 | +0.24 |
| Zn4 | 1 | 1463.0 ± 3.3 | 324.7 ± 14.0 | +0.54 |
| Zn5 | 1 | 1427.3 ± 6.7 | 299.2 ± 9.8 | -0.03 |
| Zn6 | 1 | 1410.7 ± 1.2 | 200.7 ± 2.6 | +0.13 |
| Cs1 | 1 | 5506.8 ± 83.2 | 151.8 ± 159.2 | -0.52 |
| Cs2 | 1 | 5448.6 ± 101.5 | 196.6 ± 353.2 | +0.02 |
| Cs3 | 1 | 5503.5 ± 14.6 | 132.3 ± 11.5 | +0.02 |
| Cs4 | 1 | 5532.0 ± 20.2 | 98.0 ± 354.4 | +0.28 |
| Cs5 | 1 | 5587.2 ± 65.4 | 107.8 ± 3.2 | -0.81 |
| Cs6 | 1 | 5610.9 ± 48.2 | 148.5 ± 4.6 | -0.08 |
| Au1 | 1 | 7214.2 ± 75.4 | 4185.5 ± 220.3 | +0.88 |
| Au2 | 1 | 7071.0 ± 54.5 | 3631.6 ± 153.2 | +0.70 |
| Au3 | 1 | 7167.8 ± 2.6 | 4179.7 ± 261.2 | +0.92 |
| Au4 | 1 | 7089.2 ± 108.6 | 4166.7 ± 7.6 | +0.77 |
| Tl1 | 1 | 9591.1 ± 12.9 | 305.5 ± 9.9 | +0.33 |

### Cs2ZnCl4, a competing phase

Within 0.02 Å its space group is Pnma, and its cell of 28 atoms has these vectors in Å, which fix x, y and z: a₁ = (0.0000, -7.2814, 0.0000); a₂ = (-9.7307, 0.0000, 0.0000); a₃ = (0.0000, 0.0000, -12.6910). Each atom's number in VASP's tables for this cell (a supercell has its own), its site and its fractional coordinates are:

```
  1 Cl1   0.75000 0.49171 0.39565
  2 Cl1   0.25000 0.50829 0.60435
  3 Cl1   0.75000 0.99171 0.10435
  4 Cl1   0.25000 0.00829 0.89565
  5 Cl2   0.75000 0.18881 0.58989
  6 Cl2   0.25000 0.81119 0.41011
  7 Cl2   0.75000 0.68881 0.91011
  8 Cl2   0.25000 0.31119 0.08989
  9 Cl3   0.49709 0.17001 0.34590
 10 Cl3   0.99709 0.82999 0.65410
 11 Cl3   0.00291 0.67001 0.15410
 12 Cl3   0.50291 0.32999 0.84590
 13 Cl3   0.50291 0.82999 0.65410
 14 Cl3   0.00291 0.17001 0.34590
 15 Cl3   0.99709 0.32999 0.84590
 16 Cl3   0.49709 0.67001 0.15410
 17 Zn1   0.75000 0.26136 0.42067
 18 Zn1   0.25000 0.73864 0.57933
 19 Zn1   0.75000 0.76136 0.07933
 20 Zn1   0.25000 0.23864 0.92067
 21 Cs1   0.75000 0.85958 0.39798
 22 Cs1   0.25000 0.14042 0.60202
 23 Cs1   0.75000 0.35958 0.10202
 24 Cs1   0.25000 0.64042 0.89798
 25 Cs2   0.75000 0.52537 0.66963
 26 Cs2   0.25000 0.47463 0.33037
 27 Cs2   0.75000 0.02537 0.83037
 28 Cs2   0.25000 0.97463 0.16963
```

| Site | Atoms in the cell | Neighbours (within 1.2 times either atom's nearest, as they are or scaled by covalent radii, with no atom but hydrogen between; a cation among anions lists only those) |
| --- | --- | --- |
| Cl1 | 4 | 1 Zn at 2.26 Å; 5 Cs at 3.49–3.94 Å |
| Cl2 | 4 | 1 Zn at 2.26 Å; 4 Cs at 3.43–3.67 Å; 1 Cs at 4.02 Å |
| Cl3 | 8 | 1 Zn at 2.25 Å; 5 Cs at 3.44–4.05 Å |
| Zn1 | 4 | 4 Cl at 2.25–2.26 Å |
| Cs1 | 4 | 11 Cl at 3.58–4.05 Å |
| Cs2 | 4 | 9 Cl at 3.43–3.74 Å |

The main mesh makes the crystal repeat after at least 19.5 Å, with 12 k-points. On it r²SCAN-L's least direct gap is 5.64 eV. VASP's susceptibility, in 10⁻⁶ cm³ per mole of cells, and its tensors, in ppm, are:

```
Approximate magnetic susceptibility, vGv (10^-6 cm^3/mole)
     1       -559.024526         -0.000000          0.000000
     2         -0.000000       -561.240835          0.000000
     3          0.000000          0.000000       -557.984227

CSA tensor (J. Mason, Solid State Nucl. Magn. Reson. 2, 285 (1993))
  for chemical shielding  (including the isotropic core contribution)
  BDIR labels direction of applied magnetic field (i.e. B0)
  For BDIR==1, B0 along x-axis, etc.
  Induced field listed along cartesian directions for each BDIR
 ------------------------------------------------------------------------------------------
                 EXCLUDING G=0 CONTRIBUTION              INCLUDING G=0 CONTRIBUTION
 ------------------------------------------------------------------------------------------
  ion  BDIR            X           Y           Z                X           Y           Z
          (   iso_shield        span        skew ) (   iso_shield        span        skew )
 ------------------------------------------------------------------------------------------
    1     1     916.5721      0.0000      0.4868         928.0155     -0.0000      0.4868
          2       0.0000    898.7512      0.0000           0.0000    910.2161      0.0000
          3       4.2307      0.0000    915.0438           4.2307      0.0000    926.4502
          (     910.1224     19.5362     -0.4923 ) (     921.5606     19.5019     -0.4903 )
    2     1     916.5721      0.0000      0.4868         928.0155     -0.0000      0.4868
          2       0.0000    898.7512      0.0000           0.0000    910.2161      0.0000
          3       4.2307      0.0000    915.0438           4.2307      0.0000    926.4502
          (     910.1224     19.5362     -0.4923 ) (     921.5606     19.5019     -0.4903 )
    3     1     916.5721      0.0000     -0.4868         928.0155      0.0000     -0.4868
          2       0.0000    898.7512      0.0000           0.0000    910.2161      0.0000
          3      -4.2307     -0.0000    915.0438          -4.2307     -0.0000    926.4502
          (     910.1224     19.5362     -0.4923 ) (     921.5606     19.5019     -0.4903 )
    4     1     916.5721     -0.0000     -0.4868         928.0155     -0.0000     -0.4868
          2       0.0000    898.7512      0.0000           0.0000    910.2161      0.0000
          3      -4.2307      0.0000    915.0438          -4.2307      0.0000    926.4502
          (     910.1224     19.5362     -0.4923 ) (     921.5606     19.5019     -0.4903 )
    5     1     872.2935      0.0000     -8.5452         883.7369     -0.0000     -8.5452
          2       0.0000    885.8590      0.0000           0.0000    897.3240      0.0000
          3      -8.8169      0.0000    888.5537          -8.8169      0.0000    899.9601
          (     882.2354     23.7874     -0.4570 ) (     893.6736     23.7621     -0.4609 )
    6     1     872.2935      0.0000     -8.5452         883.7369     -0.0000     -8.5452
          2       0.0000    885.8590      0.0000           0.0000    897.3240      0.0000
          3      -8.8169      0.0000    888.5537          -8.8169      0.0000    899.9601
          (     882.2354     23.7874     -0.4570 ) (     893.6736     23.7621     -0.4609 )
    7     1     872.2935      0.0000      8.5452         883.7369      0.0000      8.5452
          2       0.0000    885.8590      0.0000           0.0000    897.3240      0.0000
          3       8.8169      0.0000    888.5537           8.8169      0.0000    899.9601
          (     882.2354     23.7874     -0.4570 ) (     893.6736     23.7621     -0.4609 )
    8     1     872.2935     -0.0000      8.5452         883.7369     -0.0000      8.5452
          2      -0.0000    885.8590      0.0000          -0.0000    897.3240      0.0000
          3       8.8169      0.0000    888.5537           8.8169      0.0000    899.9601
          (     882.2354     23.7874     -0.4570 ) (     893.6736     23.7621     -0.4609 )
    9     1     880.1468     -5.5665      5.4112         891.5902     -5.5665      5.4112
          2      -3.2733    871.3057     20.8971          -3.2733    882.7706     20.8971
          3       5.8057     19.3588    873.5338           5.8057     19.3588    884.9402
          (     874.9954     42.1018     -0.4807 ) (     886.4337     42.0977     -0.4811 )
   10     1     880.1468      5.5665      5.4112         891.5902      5.5665      5.4112
          2       3.2733    871.3057    -20.8971           3.2733    882.7706    -20.8971
          3       5.8057    -19.3588    873.5338           5.8057    -19.3588    884.9402
          (     874.9954     42.1018     -0.4807 ) (     886.4337     42.0977     -0.4811 )
   11     1     880.1468      5.5665     -5.4112         891.5902      5.5665     -5.4112
          2       3.2733    871.3057     20.8971           3.2733    882.7706     20.8971
          3      -5.8057     19.3588    873.5338          -5.8057     19.3588    884.9402
          (     874.9954     42.1018     -0.4807 ) (     886.4337     42.0977     -0.4811 )
   12     1     880.1468     -5.5665     -5.4112         891.5902     -5.5665     -5.4112
          2      -3.2733    871.3057    -20.8971          -3.2733    882.7706    -20.8971
          3      -5.8057    -19.3588    873.5338          -5.8057    -19.3588    884.9402
          (     874.9954     42.1018     -0.4807 ) (     886.4337     42.0977     -0.4811 )
   13     1     880.1468     -5.5665      5.4112         891.5902     -5.5665      5.4112
          2      -3.2733    871.3057     20.8971          -3.2733    882.7706     20.8971
          3       5.8057     19.3588    873.5338           5.8057     19.3588    884.9402
          (     874.9954     42.1018     -0.4807 ) (     886.4337     42.0977     -0.4811 )
   14     1     880.1468      5.5665      5.4112         891.5902      5.5665      5.4112
          2       3.2733    871.3057    -20.8971           3.2733    882.7706    -20.8971
          3       5.8057    -19.3588    873.5338           5.8057    -19.3588    884.9402
          (     874.9954     42.1018     -0.4807 ) (     886.4337     42.0977     -0.4811 )
   15     1     880.1468      5.5665     -5.4112         891.5902      5.5665     -5.4112
          2       3.2733    871.3057     20.8971           3.2733    882.7706     20.8971
          3      -5.8057     19.3588    873.5338          -5.8057     19.3588    884.9402
          (     874.9954     42.1018     -0.4807 ) (     886.4337     42.0977     -0.4811 )
   16     1     880.1468     -5.5665     -5.4112         891.5902     -5.5665     -5.4112
          2      -3.2733    871.3057    -20.8971          -3.2733    882.7706    -20.8971
          3      -5.8057    -19.3588    873.5338          -5.8057    -19.3588    884.9402
          (     874.9954     42.1018     -0.4807 ) (     886.4337     42.0977     -0.4811 )
   17     1    1382.8151      0.0000    -20.6401        1394.2585     -0.0000    -20.6401
          2       0.0000   1339.8205      0.0000           0.0000   1351.2854      0.0000
          3     -17.7213      0.0000   1335.4070         -17.7213      0.0000   1346.8134
          (    1352.6809     60.9846      0.6326 ) (    1364.1191     61.0134      0.6310 )
   18     1    1382.8151      0.0000    -20.6401        1394.2585     -0.0000    -20.6401
          2       0.0000   1339.8205      0.0000           0.0000   1351.2854      0.0000
          3     -17.7213      0.0000   1335.4070         -17.7213      0.0000   1346.8134
          (    1352.6809     60.9846      0.6326 ) (    1364.1191     61.0134      0.6310 )
   19     1    1382.8151     -0.0000     20.6401        1394.2585     -0.0000     20.6401
          2       0.0000   1339.8205      0.0000           0.0000   1351.2854      0.0000
          3      17.7213      0.0000   1335.4070          17.7213      0.0000   1346.8134
          (    1352.6809     60.9846      0.6326 ) (    1364.1191     61.0134      0.6310 )
   20     1    1382.8151     -0.0000     20.6401        1394.2585     -0.0000     20.6401
          2       0.0000   1339.8205      0.0000           0.0000   1351.2854      0.0000
          3      17.7213      0.0000   1335.4070          17.7213      0.0000   1346.8134
          (    1352.6809     60.9846      0.6326 ) (    1364.1191     61.0134      0.6310 )
   21     1    5686.5478     -0.0000    -13.0341        5697.9912     -0.0000    -13.0341
          2       0.0000   5658.3799      0.0000           0.0000   5669.8448      0.0000
          3     -17.3115      0.0000   5622.5928         -17.3115      0.0000   5633.9992
          (    5655.8402     70.7891     -0.1076 ) (    5667.2784     70.8225     -0.1087 )
   22     1    5686.5478     -0.0000    -13.0341        5697.9912     -0.0000    -13.0341
          2       0.0000   5658.3799      0.0000           0.0000   5669.8448      0.0000
          3     -17.3115      0.0000   5622.5928         -17.3115      0.0000   5633.9992
          (    5655.8402     70.7891     -0.1076 ) (    5667.2784     70.8225     -0.1087 )
   23     1    5686.5478     -0.0000     13.0341        5697.9912     -0.0000     13.0341
          2      -0.0000   5658.3799      0.0000          -0.0000   5669.8448      0.0000
          3      17.3115      0.0000   5622.5928          17.3115      0.0000   5633.9992
          (    5655.8402     70.7891     -0.1076 ) (    5667.2784     70.8225     -0.1087 )
   24     1    5686.5478      0.0000     13.0341        5697.9912     -0.0000     13.0341
          2       0.0000   5658.3799      0.0000           0.0000   5669.8448      0.0000
          3      17.3115      0.0000   5622.5928          17.3115      0.0000   5633.9992
          (    5655.8402     70.7891     -0.1076 ) (    5667.2784     70.8225     -0.1087 )
   25     1    5531.3873      0.0000     10.6153        5542.8307      0.0000     10.6153
          2       0.0000   5437.1937      0.0000           0.0000   5448.6586      0.0000
          3      12.6631      0.0000   5499.6327          12.6631      0.0000   5511.0391
          (    5489.4046     98.0029     -0.1965 ) (    5500.8428     97.9777     -0.1957 )
   26     1    5531.3873      0.0000     10.6153        5542.8307      0.0000     10.6153
          2      -0.0000   5437.1937      0.0000          -0.0000   5448.6586      0.0000
          3      12.6631      0.0000   5499.6327          12.6631      0.0000   5511.0391
          (    5489.4046     98.0029     -0.1965 ) (    5500.8428     97.9777     -0.1957 )
   27     1    5531.3873      0.0000    -10.6153        5542.8307      0.0000    -10.6153
          2       0.0000   5437.1937      0.0000           0.0000   5448.6586      0.0000
          3     -12.6631      0.0000   5499.6327         -12.6631      0.0000   5511.0391
          (    5489.4046     98.0029     -0.1965 ) (    5500.8428     97.9777     -0.1957 )
   28     1    5531.3873      0.0000    -10.6153        5542.8307      0.0000    -10.6153
          2       0.0000   5437.1937      0.0000           0.0000   5448.6586      0.0000
          3     -12.6631      0.0000   5499.6327         -12.6631      0.0000   5511.0391
          (    5489.4046     98.0029     -0.1965 ) (    5500.8428     97.9777     -0.1957 )
```

The susceptibility's mean is -559.4. For a cell of 899.2 Å³ that is -1.033×10⁻⁶ by volume, so the sample's own field adds −(8π/3) × (-1.033) = 8.65 ppm. Atom 1's tensor without that term has the diagonal 916.57, 898.75, 915.04, whose mean is 910.12. With the term, and averaged over like atoms, Cl1 has 918.78 ppm. Like atoms differ by at most 0.00 ppm before they are averaged.

| Site | σ₁₁ | σ₂₂ | σ₃₃ | Isotropic |
| --- | --- | --- | --- | --- |
| Cl1 | 907.4 | 922.0 | 926.9 | 918.8 |
| Cl2 | 877.2 | 894.5 | 901.0 | 890.9 |
| Cl3 | 859.2 | 890.4 | 901.3 | 883.7 |
| Zn1 | 1337.3 | 1348.5 | 1398.3 | 1361.3 |
| Cs1 | 5627.8 | 5667.1 | 5698.6 | 5664.5 |
| Cs2 | 5445.9 | 5504.5 | 5543.8 | 5498.1 |

| Site | Atoms | Isotropic shielding (ppm) | Span (ppm) | Skew |
| --- | --- | --- | --- | --- |
| Cl1 | 4 | 918.8 | 19.5 | -0.49 |
| Cl2 | 4 | 890.9 | 23.8 | -0.46 |
| Cl3 | 8 | 883.7 | 42.1 | -0.48 |
| Zn1 | 4 | 1361.3 | 61.0 | +0.63 |
| Cs1 | 4 | 5664.5 | 70.8 | -0.11 |
| Cs2 | 4 | 5498.1 | 98.0 | -0.20 |

### ZnCl2, a competing phase

Within 0.02 Å its space group is P42/nmc, and its cell of 6 atoms has these vectors in Å, which fix x, y and z: a₁ = (3.6578, 0.0000, 0.0000); a₂ = (0.0000, 3.6578, 0.0000); a₃ = (0.0000, 0.0000, 10.5681). Each atom's number in VASP's tables for this cell (a supercell has its own), its site and its fractional coordinates are:

```
  1 Cl1   0.00000 0.50000 0.12787
  2 Cl1   0.50000 0.00000 0.37213
  3 Cl1   0.50000 0.00000 0.87213
  4 Cl1   0.00000 0.50000 0.62787
  5 Zn1   0.50000 0.50000 0.00000
  6 Zn1   0.00000 0.00000 0.50000
```

| Site | Atoms in the cell | Neighbours (within 1.2 times either atom's nearest, as they are or scaled by covalent radii, with no atom but hydrogen between; a cation among anions lists only those) |
| --- | --- | --- |
| Cl1 | 4 | 2 Zn at 2.27 Å |
| Zn1 | 2 | 4 Cl at 2.27 Å |

The main mesh makes the crystal repeat after at least 29.3 Å, with 192 k-points. On it r²SCAN-L's least direct gap is 4.48 eV. VASP's susceptibility, in 10⁻⁶ cm³ per mole of cells, and its tensors, in ppm, are:

```
Approximate magnetic susceptibility, vGv (10^-6 cm^3/mole)
     1        -89.622941          0.000000         -0.000000
     2          0.000000        -89.622941          0.000000
     3          0.000000          0.000000        -90.058744

CSA tensor (J. Mason, Solid State Nucl. Magn. Reson. 2, 285 (1993))
  for chemical shielding  (including the isotropic core contribution)
  BDIR labels direction of applied magnetic field (i.e. B0)
  For BDIR==1, B0 along x-axis, etc.
  Induced field listed along cartesian directions for each BDIR
 ------------------------------------------------------------------------------------------
                 EXCLUDING G=0 CONTRIBUTION              INCLUDING G=0 CONTRIBUTION
 ------------------------------------------------------------------------------------------
  ion  BDIR            X           Y           Z                X           Y           Z
          (   iso_shield        span        skew ) (   iso_shield        span        skew )
 ------------------------------------------------------------------------------------------
    1     1     898.0175     -0.0000      0.0000         909.1521     -0.0000      0.0000
          2      -0.0000    871.0261      0.0000          -0.0000    882.1607      0.0000
          3       0.0000      0.0000    887.3047           0.0000      0.0000    898.4352
          (     885.4494     26.9914     -0.2062 ) (     896.5827     26.9914     -0.2059 )
    2     1     898.0175      0.0000      0.0000         909.1521      0.0000      0.0000
          2      -0.0000    871.0261      0.0000          -0.0000    882.1607      0.0000
          3       0.0000     -0.0000    887.3047           0.0000     -0.0000    898.4352
          (     885.4494     26.9914     -0.2062 ) (     896.5827     26.9914     -0.2059 )
    3     1     871.0261     -0.0000     -0.0000         882.1607     -0.0000     -0.0000
          2       0.0000    898.0175      0.0000           0.0000    909.1521      0.0000
          3       0.0000     -0.0000    887.3047           0.0000     -0.0000    898.4352
          (     885.4494     26.9914     -0.2062 ) (     896.5827     26.9914     -0.2059 )
    4     1     871.0261     -0.0000     -0.0000         882.1607     -0.0000     -0.0000
          2      -0.0000    898.0175     -0.0000          -0.0000    909.1521     -0.0000
          3       0.0000     -0.0000    887.3047           0.0000     -0.0000    898.4352
          (     885.4494     26.9914     -0.2062 ) (     896.5827     26.9914     -0.2059 )
    5     1    1402.9575     -0.0000      0.0000        1414.0922     -0.0000      0.0000
          2       0.0000   1402.9575      0.0000           0.0000   1414.0922      0.0000
          3       0.0000      0.0000   1428.8206           0.0000      0.0000   1439.9512
          (    1411.5786     25.8631      1.0000 ) (    1422.7118     25.8590      1.0000 )
    6     1    1402.9575     -0.0000      0.0000        1414.0922     -0.0000      0.0000
          2       0.0000   1402.9575      0.0000           0.0000   1414.0922      0.0000
          3       0.0000      0.0000   1428.8206           0.0000      0.0000   1439.9512
          (    1411.5786     25.8631      1.0000 ) (    1422.7118     25.8590      1.0000 )
```

The susceptibility's mean is -89.8. For a cell of 141.4 Å³ that is -1.054×10⁻⁶ by volume, so the sample's own field adds −(8π/3) × (-1.054) = 8.83 ppm. Atom 1's tensor without that term has the diagonal 898.02, 871.03, 887.30, whose mean is 885.45. With the term, and averaged over like atoms, Cl1 has 894.28 ppm. Like atoms differ by at most 0.00 ppm before they are averaged.

| Site | σ₁₁ | σ₂₂ | σ₃₃ | Isotropic |
| --- | --- | --- | --- | --- |
| Cl1 | 879.8 | 896.2 | 906.8 | 894.3 |
| Zn1 | 1411.8 | 1411.8 | 1437.7 | 1420.4 |

The coarser mesh makes the crystal repeat after at least 21.1 Å, with 72 k-points. On it r²SCAN-L's least direct gap is 4.74 eV. VASP's susceptibility, in 10⁻⁶ cm³ per mole of cells, and its tensors, in ppm, are:

```
Approximate magnetic susceptibility, vGv (10^-6 cm^3/mole)
     1        -89.019454          0.000000          0.000000
     2          0.000000        -89.019454          0.000000
     3          0.000000          0.000000        -89.712271

CSA tensor (J. Mason, Solid State Nucl. Magn. Reson. 2, 285 (1993))
  for chemical shielding  (including the isotropic core contribution)
  BDIR labels direction of applied magnetic field (i.e. B0)
  For BDIR==1, B0 along x-axis, etc.
  Induced field listed along cartesian directions for each BDIR
 ------------------------------------------------------------------------------------------
                 EXCLUDING G=0 CONTRIBUTION              INCLUDING G=0 CONTRIBUTION
 ------------------------------------------------------------------------------------------
  ion  BDIR            X           Y           Z                X           Y           Z
          (   iso_shield        span        skew ) (   iso_shield        span        skew )
 ------------------------------------------------------------------------------------------
    1     1     900.1659      0.0000      0.0000         911.2239      0.0000      0.0000
          2       0.0000    873.9143      0.0000           0.0000    884.9724      0.0000
          3       0.0000     -0.0000    888.8881           0.0000     -0.0000    899.9803
          (     887.6561     26.2516     -0.1408 ) (     898.7255     26.2516     -0.1434 )
    2     1     900.1659      0.0000      0.0000         911.2239      0.0000      0.0000
          2       0.0000    873.9143      0.0000           0.0000    884.9724      0.0000
          3       0.0000     -0.0000    888.8881           0.0000     -0.0000    899.9803
          (     887.6561     26.2516     -0.1408 ) (     898.7255     26.2516     -0.1434 )
    3     1     873.9143      0.0000      0.0000         884.9724      0.0000      0.0000
          2       0.0000    900.1659     -0.0000           0.0000    911.2239     -0.0000
          3       0.0000      0.0000    888.8881           0.0000      0.0000    899.9803
          (     887.6561     26.2516     -0.1408 ) (     898.7255     26.2516     -0.1434 )
    4     1     873.9143      0.0000      0.0000         884.9724      0.0000      0.0000
          2       0.0000    900.1659     -0.0000           0.0000    911.2239     -0.0000
          3       0.0000      0.0000    888.8881           0.0000      0.0000    899.9803
          (     887.6561     26.2516     -0.1408 ) (     898.7255     26.2516     -0.1434 )
    5     1    1404.7090      0.0000      0.0000        1415.7670      0.0000      0.0000
          2      -0.0000   1404.7090      0.0000          -0.0000   1415.7670      0.0000
          3       0.0000      0.0000   1429.2426           0.0000      0.0000   1440.3348
          (    1412.8869     24.5337      1.0000 ) (    1423.9563     24.5678      1.0000 )
    6     1    1404.7090      0.0000      0.0000        1415.7670      0.0000      0.0000
          2      -0.0000   1404.7090      0.0000          -0.0000   1415.7670      0.0000
          3       0.0000     -0.0000   1429.2426           0.0000     -0.0000   1440.3348
          (    1412.8869     24.5337      1.0000 ) (    1423.9563     24.5678      1.0000 )
```

The susceptibility's mean is -89.3. For a cell of 141.4 Å³ that is -1.048×10⁻⁶ by volume, so the sample's own field adds −(8π/3) × (-1.048) = 8.78 ppm. Atom 1's tensor without that term has the diagonal 900.17, 873.91, 888.89, whose mean is 887.66. With the term, and averaged over like atoms, Cl1 has 896.44 ppm. Like atoms differ by at most 0.00 ppm before they are averaged.

| Site | σ₁₁ | σ₂₂ | σ₃₃ | Isotropic |
| --- | --- | --- | --- | --- |
| Cl1 | 882.7 | 897.7 | 908.9 | 896.4 |
| Zn1 | 1413.5 | 1413.5 | 1438.1 | 1421.7 |

| Site | Atoms | Isotropic shielding (ppm) | Span (ppm) | Skew |
| --- | --- | --- | --- | --- |
| Cl1 | 4 | 894.3 ± 2.2 | 27.0 ± 0.7 | -0.21 |
| Zn1 | 2 | 1420.4 ± 1.3 | 25.9 ± 1.3 | +1.00 |

### Cs3Tl2Cl9, a competing phase

Within 0.02 Å its space group is R-3c, and its cell of 28 atoms has these vectors in Å, which fix x, y and z: a₁ = (6.3761, 3.6813, 6.0357); a₂ = (-6.3761, 3.6813, 6.0357); a₃ = (0.0000, -7.3625, 6.0357). Each atom's number in VASP's tables for this cell (a supercell has its own), its site and its fractional coordinates are:

```
  1 Cl1   0.59213 0.90787 0.75000
  2 Cl1   0.75000 0.59213 0.90787
  3 Cl1   0.90787 0.75000 0.59213
  4 Cl1   0.40787 0.09213 0.25000
  5 Cl1   0.25000 0.40787 0.09213
  6 Cl1   0.09213 0.25000 0.40787
  7 Cl2   0.41200 0.58293 0.76483
  8 Cl2   0.76483 0.41200 0.58293
  9 Cl2   0.58293 0.76483 0.41200
 10 Cl2   0.58800 0.41707 0.23517
 11 Cl2   0.23517 0.58800 0.41707
 12 Cl2   0.41707 0.23517 0.58800
 13 Cl2   0.26483 0.08293 0.91200
 14 Cl2   0.08293 0.91200 0.26483
 15 Cl2   0.91200 0.26483 0.08293
 16 Cl2   0.73517 0.91707 0.08800
 17 Cl2   0.91707 0.08800 0.73517
 18 Cl2   0.08800 0.73517 0.91707
 19 Cs1   0.08848 0.41152 0.75000
 20 Cs1   0.75000 0.08848 0.41152
 21 Cs1   0.41152 0.75000 0.08848
 22 Cs1   0.91152 0.58848 0.25000
 23 Cs1   0.25000 0.91152 0.58848
 24 Cs1   0.58848 0.25000 0.91152
 25 Tl1   0.64734 0.64734 0.64734
 26 Tl1   0.35266 0.35266 0.35266
 27 Tl1   0.14734 0.14734 0.14734
 28 Tl1   0.85266 0.85266 0.85266
```

| Site | Atoms in the cell | Neighbours (within 1.2 times either atom's nearest, as they are or scaled by covalent radii, with no atom but hydrogen between; a cation among anions lists only those) |
| --- | --- | --- |
| Cl1 | 6 | 2 Tl at 2.74 Å; 4 Cs at 3.74 Å |
| Cl2 | 12 | 1 Tl at 2.50 Å; 4 Cs at 3.61–3.67 Å |
| Cs1 | 6 | 12 Cl at 3.61–3.74 Å |
| Tl1 | 4 | 6 Cl at 2.50–2.74 Å |

The main mesh makes the crystal repeat after at least 18.1 Å, with 12 k-points. On it r²SCAN-L's least direct gap is 2.63 eV. VASP's susceptibility, in 10⁻⁶ cm³ per mole of cells, and its tensors, in ppm, are:

```
Approximate magnetic susceptibility, vGv (10^-6 cm^3/mole)
     1       -519.591681         -0.000000          0.000000
     2         -0.000000       -521.066067          0.345279
     3          0.000000          0.257984       -522.849471

CSA tensor (J. Mason, Solid State Nucl. Magn. Reson. 2, 285 (1993))
  for chemical shielding  (including the isotropic core contribution)
  BDIR labels direction of applied magnetic field (i.e. B0)
  For BDIR==1, B0 along x-axis, etc.
  Induced field listed along cartesian directions for each BDIR
 ------------------------------------------------------------------------------------------
                 EXCLUDING G=0 CONTRIBUTION              INCLUDING G=0 CONTRIBUTION
 ------------------------------------------------------------------------------------------
  ion  BDIR            X           Y           Z                X           Y           Z
          (   iso_shield        span        skew ) (   iso_shield        span        skew )
 ------------------------------------------------------------------------------------------
    1     1     444.4304     -0.0000      0.0000         456.0698     -0.0000      0.0000
          2      -0.0000      3.6417     -6.8272          -0.0000     15.3119     -6.8317
          3       0.0000     -6.5194    466.3886           0.0000     -6.5247    477.9876
          (     304.8202    462.9393     -0.9047 ) (     316.4564    462.8685     -0.9049 )
    2     1     115.1405   -189.9705      5.6095         126.7799   -189.9705      5.6095
          2    -190.5363    332.6867      3.2553        -190.5363    344.3570      3.2509
          3       6.2331      3.6095    470.3134           6.2331      3.6042    481.9124
          (     306.0469    465.7538     -0.8826 ) (     317.6831    465.7055     -0.8828 )
    3     1     115.1405    189.9705     -5.6095         126.7799    189.9705     -5.6095
          2     190.5363    332.6867      3.2553         190.5363    344.3570      3.2509
          3      -6.2331      3.6095    470.3134          -6.2331      3.6042    481.9124
          (     306.0469    465.7538     -0.8826 ) (     317.6831    465.7055     -0.8828 )
    4     1     444.4304     -0.0000      0.0000         456.0698     -0.0000      0.0000
          2      -0.0000      3.6417     -6.8272          -0.0000     15.3119     -6.8317
          3       0.0000     -6.5194    466.3886           0.0000     -6.5247    477.9876
          (     304.8202    462.9393     -0.9047 ) (     316.4564    462.8685     -0.9049 )
    5     1     115.1405   -189.9705      5.6095         126.7799   -189.9705      5.6095
          2    -190.5363    332.6867      3.2553        -190.5363    344.3570      3.2509
          3       6.2331      3.6095    470.3134           6.2331      3.6042    481.9124
          (     306.0469    465.7538     -0.8826 ) (     317.6831    465.7055     -0.8828 )
    6     1     115.1405    189.9705     -5.6095         126.7799    189.9705     -5.6095
          2     190.5363    332.6867      3.2553         190.5363    344.3570      3.2509
          3      -6.2331      3.6095    470.3134          -6.2331      3.6042    481.9124
          (     306.0469    465.7538     -0.8826 ) (     317.6831    465.7055     -0.8828 )
    7     1     456.5226    205.6473    103.4361         468.1620    205.6473    103.4361
          2     205.8173    710.5368    173.0009         205.8173    722.2070    172.9965
          3     108.9060    172.4834    487.5198         108.9060    172.4781    499.1189
          (     551.5264    579.6117      0.8163 ) (     563.1627    579.6159      0.8164 )
    8     1     826.1000      7.7799   -201.0918         837.7394      7.7799   -201.0918
          2       7.4646    340.9867      3.5186           7.4646    352.6570      3.5142
          3    -204.0221      7.2711    484.4126        -204.0221      7.2658    496.0117
          (     550.4998    580.6262      0.8212 ) (     562.1360    580.5884      0.8214 )
    9     1     469.7329   -213.2113     97.7057         481.3723   -213.2113     97.7057
          2    -213.6015    697.3137   -176.2965        -213.6015    708.9840   -176.3010
          3      95.0405   -180.7105    486.5628          95.0405   -180.7158    498.1618
          (     551.2031    579.8245      0.8176 ) (     562.8394    579.8313      0.8177 )
   10     1     456.5226    205.6473    103.4361         468.1620    205.6473    103.4361
          2     205.8173    710.5368    173.0009         205.8173    722.2070    172.9965
          3     108.9060    172.4834    487.5198         108.9060    172.4781    499.1189
          (     551.5264    579.6117      0.8163 ) (     563.1627    579.6159      0.8164 )
   11     1     826.1000      7.7799   -201.0918         837.7394      7.7799   -201.0918
          2       7.4646    340.9867      3.5186           7.4646    352.6570      3.5142
          3    -204.0221      7.2711    484.4126        -204.0221      7.2658    496.0117
          (     550.4998    580.6262      0.8212 ) (     562.1360    580.5884      0.8214 )
   12     1     469.7329   -213.2113     97.7057         481.3723   -213.2113     97.7057
          2    -213.6015    697.3137   -176.2965        -213.6015    708.9840   -176.3010
          3      95.0405   -180.7105    486.5628          95.0405   -180.7158    498.1618
          (     551.2031    579.8245      0.8176 ) (     562.8394    579.8313      0.8177 )
   13     1     469.7329    213.2113    -97.7057         481.3723    213.2113    -97.7057
          2     213.6015    697.3137   -176.2965         213.6015    708.9840   -176.3010
          3     -95.0405   -180.7105    486.5628         -95.0405   -180.7158    498.1618
          (     551.2031    579.8245      0.8176 ) (     562.8394    579.8313      0.8177 )
   14     1     456.5226   -205.6473   -103.4361         468.1620   -205.6473   -103.4361
          2    -205.8173    710.5368    173.0009        -205.8173    722.2070    172.9965
          3    -108.9060    172.4834    487.5198        -108.9060    172.4781    499.1189
          (     551.5264    579.6117      0.8163 ) (     563.1627    579.6159      0.8164 )
   15     1     826.1000     -7.7799    201.0918         837.7394     -7.7799    201.0918
          2      -7.4646    340.9867      3.5186          -7.4646    352.6570      3.5142
          3     204.0221      7.2711    484.4126         204.0221      7.2658    496.0117
          (     550.4998    580.6262      0.8212 ) (     562.1360    580.5884      0.8214 )
   16     1     469.7329    213.2113    -97.7057         481.3723    213.2113    -97.7057
          2     213.6015    697.3137   -176.2965         213.6015    708.9840   -176.3010
          3     -95.0405   -180.7105    486.5628         -95.0405   -180.7158    498.1618
          (     551.2031    579.8245      0.8176 ) (     562.8394    579.8313      0.8177 )
   17     1     456.5226   -205.6473   -103.4361         468.1620   -205.6473   -103.4361
          2    -205.8173    710.5368    173.0009        -205.8173    722.2070    172.9965
          3    -108.9060    172.4834    487.5198        -108.9060    172.4781    499.1189
          (     551.5264    579.6117      0.8163 ) (     563.1627    579.6159      0.8164 )
   18     1     826.1000     -7.7799    201.0918         837.7394     -7.7799    201.0918
          2      -7.4646    340.9867      3.5186          -7.4646    352.6570      3.5142
          3     204.0221      7.2711    484.4126         204.0221      7.2658    496.0117
          (     550.4998    580.6262      0.8212 ) (     562.1360    580.5884      0.8214 )
   19     1    5631.7739     -0.0000      0.0000        5643.4133     -0.0000      0.0000
          2      -0.0000   5625.1583      7.6691          -0.0000   5636.8285      7.6646
          3       0.0000     11.5967   5627.5016           0.0000     11.5914   5639.1007
          (    5628.1446     19.4078     -0.5610 ) (    5639.7808     19.3897     -0.5620 )
   20     1    5627.8941     -2.1753     -6.5392        5639.5335     -2.1753     -6.5392
          2      -2.1234   5628.6604     -3.8340          -2.1234   5640.3307     -3.8385
          3      -9.9131     -5.8267   5627.5407          -9.9131     -5.8320   5639.1398
          (    5628.0318     19.1845     -0.3583 ) (    5639.6680     19.1839     -0.3626 )
   21     1    5627.8941      2.1753      6.5392        5639.5335      2.1753      6.5392
          2       2.1234   5628.6604     -3.8340           2.1234   5640.3307     -3.8385
          3       9.9131     -5.8267   5627.5407           9.9131     -5.8320   5639.1398
          (    5628.0318     19.1845     -0.3583 ) (    5639.6680     19.1839     -0.3626 )
   22     1    5631.7739     -0.0000      0.0000        5643.4133     -0.0000      0.0000
          2      -0.0000   5625.1583      7.6691          -0.0000   5636.8285      7.6646
          3       0.0000     11.5967   5627.5016           0.0000     11.5914   5639.1007
          (    5628.1446     19.4078     -0.5610 ) (    5639.7808     19.3897     -0.5620 )
   23     1    5627.8941     -2.1753     -6.5392        5639.5335     -2.1753     -6.5392
          2      -2.1234   5628.6604     -3.8340          -2.1234   5640.3307     -3.8385
          3      -9.9131     -5.8267   5627.5407          -9.9131     -5.8320   5639.1398
          (    5628.0318     19.1845     -0.3583 ) (    5639.6680     19.1839     -0.3626 )
   24     1    5627.8941      2.1753      6.5392        5639.5335      2.1753      6.5392
          2       2.1234   5628.6604     -3.8340           2.1234   5640.3307     -3.8385
          3       9.9131     -5.8267   5627.5407           9.9131     -5.8320   5639.1398
          (    5628.0318     19.1845     -0.3583 ) (    5639.6680     19.1839     -0.3626 )
   25     1    7864.2182     -3.3575      0.1295        7875.8576     -3.3575      0.1295
          2       3.5347   7861.9715      0.0620           3.5347   7873.6417      0.0575
          3      -1.9790      0.1588   7432.9769          -1.9790      0.1535   7444.5760
          (    7719.7222    431.2487     -0.9895 ) (    7731.3584    431.2891     -0.9897 )
   26     1    7864.2182     -3.3575      0.1295        7875.8576     -3.3575      0.1295
          2       3.5347   7861.9715      0.0620           3.5347   7873.6417      0.0575
          3      -1.9790      0.1588   7432.9769          -1.9790      0.1535   7444.5760
          (    7719.7222    431.2487     -0.9895 ) (    7731.3584    431.2891     -0.9897 )
   27     1    7864.2182      3.3575     -0.1295        7875.8576      3.3575     -0.1295
          2      -3.5347   7861.9715      0.0620          -3.5347   7873.6417      0.0575
          3       1.9790      0.1588   7432.9769           1.9790      0.1535   7444.5760
          (    7719.7222    431.2487     -0.9895 ) (    7731.3584    431.2891     -0.9897 )
   28     1    7864.2182      3.3575     -0.1295        7875.8576      3.3575     -0.1295
          2      -3.5347   7861.9715      0.0620          -3.5347   7873.6417      0.0575
          3       1.9790      0.1588   7432.9769           1.9790      0.1535   7444.5760
          (    7719.7222    431.2487     -0.9895 ) (    7731.3584    431.2891     -0.9897 )
```

The susceptibility's mean is -521.2. For a cell of 850.0 Å³ that is -1.018×10⁻⁶ by volume, so the sample's own field adds −(8π/3) × (-1.018) = 8.53 ppm. Atom 1's tensor without that term has the diagonal 444.43, 3.64, 466.39, whose mean is 304.82. With the term, and averaged over like atoms, Cl1 has 314.17 ppm. Like atoms differ by at most 1.23 ppm before they are averaged.

| Site | σ₁₁ | σ₂₂ | σ₃₃ | Isotropic |
| --- | --- | --- | --- | --- |
| Cl1 | 12.8 | 452.0 | 477.7 | 314.2 |
| Cl2 | 348.7 | 401.4 | 928.7 | 559.6 |
| Cs1 | 5625.6 | 5639.3 | 5644.8 | 5636.6 |
| Tl1 | 7441.5 | 7871.6 | 7871.6 | 7728.3 |

The coarser mesh makes the crystal repeat after at least 12.8 Å, with 3 k-points. On it r²SCAN-L's least direct gap is 2.74 eV. VASP's susceptibility, in 10⁻⁶ cm³ per mole of cells, and its tensors, in ppm, are:

```
Approximate magnetic susceptibility, vGv (10^-6 cm^3/mole)
     1       -508.792680          0.000000          0.000000
     2          0.000000       -526.425147         -2.187073
     3          0.000000         -1.718589       -393.470495

CSA tensor (J. Mason, Solid State Nucl. Magn. Reson. 2, 285 (1993))
  for chemical shielding  (including the isotropic core contribution)
  BDIR labels direction of applied magnetic field (i.e. B0)
  For BDIR==1, B0 along x-axis, etc.
  Induced field listed along cartesian directions for each BDIR
 ------------------------------------------------------------------------------------------
                 EXCLUDING G=0 CONTRIBUTION              INCLUDING G=0 CONTRIBUTION
 ------------------------------------------------------------------------------------------
  ion  BDIR            X           Y           Z                X           Y           Z
          (   iso_shield        span        skew ) (   iso_shield        span        skew )
 ------------------------------------------------------------------------------------------
    1     1     494.5760      0.0000      0.0000         505.9801      0.0000      0.0000
          2       0.0000    -18.1133    -22.2086           0.0000     -6.3240    -22.1641
          3       0.0000    -33.4183    468.0539           0.0000    -33.3900    477.1030
          (     314.8389    514.2754     -0.9030 ) (     325.5864    513.8949     -0.8938 )
    2     1     165.1592   -180.0627     -6.5995         176.5633   -180.0627     -6.5995
          2    -196.1269    311.5031     -5.9441        -196.1269    323.2925     -5.8995
          3      20.6234     -7.6387    596.7959          20.6234     -7.6104    605.8450
          (     357.8194    560.8863     -0.4373 ) (     368.5669    558.4150     -0.4441 )
    3     1     165.1592    180.0627      6.5995         176.5633    180.0627      6.5995
          2     196.1269    311.5031     -5.9441         196.1269    323.2925     -5.8995
          3     -20.6234     -7.6387    596.7959         -20.6234     -7.6104    605.8450
          (     357.8194    560.8863     -0.4373 ) (     368.5669    558.4150     -0.4441 )
    4     1     494.5760      0.0000      0.0000         505.9801      0.0000      0.0000
          2       0.0000    -18.1133    -22.2086           0.0000     -6.3240    -22.1641
          3       0.0000    -33.4183    468.0539           0.0000    -33.3900    477.1030
          (     314.8389    514.2754     -0.9030 ) (     325.5864    513.8949     -0.8938 )
    5     1     165.1592   -180.0627     -6.5995         176.5633   -180.0627     -6.5995
          2    -196.1269    311.5031     -5.9441        -196.1269    323.2925     -5.8995
          3      20.6234     -7.6387    596.7959          20.6234     -7.6104    605.8450
          (     357.8194    560.8863     -0.4373 ) (     368.5669    558.4150     -0.4441 )
    6     1     165.1592    180.0627      6.5995         176.5633    180.0627      6.5995
          2     196.1269    311.5031     -5.9441         196.1269    323.2925     -5.8995
          3     -20.6234     -7.6387    596.7959         -20.6234     -7.6104    605.8450
          (     357.8194    560.8863     -0.4373 ) (     368.5669    558.4150     -0.4441 )
    7     1     482.5999    201.5924     86.1048         494.0040    201.5924     86.1048
          2     214.0521    696.4393    186.7325         214.0521    708.2286    186.7770
          3     118.5426    150.1597    667.2033         118.5426    150.1880    676.2524
          (     615.4142    601.3804      0.4099 ) (     626.1617    600.7562      0.4148 )
    8     1     853.8192      7.8683   -176.6244         865.2233      7.8683   -176.6244
          2       6.0333    331.6338     11.4946           6.0333    343.4231     11.5392
          3    -187.5804      1.3481    498.1856        -187.5804      1.3763    507.2346
          (     561.2129    599.7576      0.6948 ) (     571.9604    599.0461      0.7023 )
    9     1     490.0601   -208.9755     99.0509         501.4642   -208.9755     99.0509
          2    -217.6453    681.3344   -188.1465        -217.6453    693.1237   -188.1020
          3      70.3054   -177.3380    597.3528          70.3054   -177.3097    606.4019
          (     589.5824    589.8943      0.5339 ) (     600.3299    589.3955      0.5392 )
   10     1     482.5999    201.5924     86.1048         494.0040    201.5924     86.1048
          2     214.0521    696.4393    186.7325         214.0521    708.2286    186.7770
          3     118.5426    150.1597    667.2033         118.5426    150.1880    676.2524
          (     615.4142    601.3804      0.4099 ) (     626.1617    600.7562      0.4148 )
   11     1     853.8192      7.8683   -176.6244         865.2233      7.8683   -176.6244
          2       6.0333    331.6338     11.4946           6.0333    343.4231     11.5392
          3    -187.5804      1.3481    498.1856        -187.5804      1.3763    507.2346
          (     561.2129    599.7576      0.6948 ) (     571.9604    599.0461      0.7023 )
   12     1     490.0601   -208.9755     99.0509         501.4642   -208.9755     99.0509
          2    -217.6453    681.3344   -188.1465        -217.6453    693.1237   -188.1020
          3      70.3054   -177.3380    597.3528          70.3054   -177.3097    606.4019
          (     589.5824    589.8943      0.5339 ) (     600.3299    589.3955      0.5392 )
   13     1     490.0601    208.9755    -99.0509         501.4642    208.9755    -99.0509
          2     217.6453    681.3344   -188.1465         217.6453    693.1237   -188.1020
          3     -70.3054   -177.3380    597.3528         -70.3054   -177.3097    606.4019
          (     589.5824    589.8943      0.5339 ) (     600.3299    589.3955      0.5392 )
   14     1     482.5999   -201.5924    -86.1048         494.0040   -201.5924    -86.1048
          2    -214.0521    696.4393    186.7325        -214.0521    708.2286    186.7770
          3    -118.5426    150.1597    667.2033        -118.5426    150.1880    676.2524
          (     615.4142    601.3804      0.4099 ) (     626.1617    600.7562      0.4148 )
   15     1     853.8192     -7.8683    176.6244         865.2233     -7.8683    176.6244
          2      -6.0333    331.6338     11.4946          -6.0333    343.4231     11.5392
          3     187.5804      1.3481    498.1856         187.5804      1.3763    507.2346
          (     561.2129    599.7576      0.6948 ) (     571.9604    599.0461      0.7023 )
   16     1     490.0601    208.9755    -99.0509         501.4642    208.9755    -99.0509
          2     217.6453    681.3344   -188.1465         217.6453    693.1237   -188.1020
          3     -70.3054   -177.3380    597.3528         -70.3054   -177.3097    606.4019
          (     589.5824    589.8943      0.5339 ) (     600.3299    589.3955      0.5392 )
   17     1     482.5999   -201.5924    -86.1048         494.0040   -201.5924    -86.1048
          2    -214.0521    696.4393    186.7325        -214.0521    708.2286    186.7770
          3    -118.5426    150.1597    667.2033        -118.5426    150.1880    676.2524
          (     615.4142    601.3804      0.4099 ) (     626.1617    600.7562      0.4148 )
   18     1     853.8192     -7.8683    176.6244         865.2233     -7.8683    176.6244
          2      -6.0333    331.6338     11.4946          -6.0333    343.4231     11.5392
          3     187.5804      1.3481    498.1856         187.5804      1.3763    507.2346
          (     561.2129    599.7576      0.6948 ) (     571.9604    599.0461      0.7023 )
   19     1    5688.9717      0.0000      0.0000        5700.3757      0.0000      0.0000
          2       0.0000   5613.7999      9.0422           0.0000   5625.5893      9.0868
          3       0.0000     16.6030   5695.9847           0.0000     16.6313   5705.0338
          (    5666.2521     86.0930     -0.7917 ) (    5676.9996     83.5035     -0.8398 )
   20     1    5670.4396     -8.2055     -7.4272        5681.8436     -8.2055     -7.4272
          2      -8.2767   5600.0464     -0.2507          -8.2767   5611.8358     -0.2062
          3      -6.5834     -4.7236   5658.3176          -6.5834     -4.6953   5667.3666
          (    5642.9345     75.3058     -0.5075 ) (    5653.6820     74.6136     -0.4571 )
   21     1    5670.4396      8.2055      7.4272        5681.8436      8.2055      7.4272
          2       8.2767   5600.0464     -0.2507           8.2767   5611.8358     -0.2062
          3       6.5834     -4.7236   5658.3176           6.5834     -4.6953   5667.3666
          (    5642.9345     75.3058     -0.5075 ) (    5653.6820     74.6136     -0.4571 )
   22     1    5688.9717      0.0000      0.0000        5700.3757      0.0000      0.0000
          2      -0.0000   5613.7999      9.0422          -0.0000   5625.5893      9.0868
          3       0.0000     16.6030   5695.9847           0.0000     16.6313   5705.0338
          (    5666.2521     86.0930     -0.7917 ) (    5676.9996     83.5035     -0.8398 )
   23     1    5670.4396     -8.2055     -7.4272        5681.8436     -8.2055     -7.4272
          2      -8.2767   5600.0464     -0.2507          -8.2767   5611.8358     -0.2062
          3      -6.5834     -4.7236   5658.3176          -6.5834     -4.6953   5667.3666
          (    5642.9345     75.3058     -0.5075 ) (    5653.6820     74.6136     -0.4571 )
   24     1    5670.4396      8.2055      7.4272        5681.8436      8.2055      7.4272
          2       8.2767   5600.0464     -0.2507           8.2767   5611.8358     -0.2062
          3       6.5834     -4.7236   5658.3176           6.5834     -4.6953   5667.3666
          (    5642.9345     75.3058     -0.5075 ) (    5653.6820     74.6136     -0.4571 )
   25     1    7943.8312      7.2259     18.5412        7955.2353      7.2259     18.5412
          2       4.7953   7833.0734     15.9865           4.7953   7844.8627     16.0311
          3     -98.8466     30.2002   7530.3936         -98.8466     30.2284   7539.4426
          (    7769.0994    423.0908     -0.4655 ) (    7779.8469    425.3934     -0.4702 )
   26     1    7943.8312      7.2259     18.5412        7955.2353      7.2259     18.5412
          2       4.7953   7833.0734     15.9865           4.7953   7844.8627     16.0311
          3     -98.8466     30.2002   7530.3936         -98.8466     30.2284   7539.4426
          (    7769.0994    423.0908     -0.4655 ) (    7779.8469    425.3934     -0.4702 )
   27     1    7943.8312     -7.2259    -18.5412        7955.2353     -7.2259    -18.5412
          2      -4.7953   7833.0734     15.9865          -4.7953   7844.8627     16.0311
          3      98.8466     30.2002   7530.3936          98.8466     30.2284   7539.4426
          (    7769.0994    423.0908     -0.4655 ) (    7779.8469    425.3934     -0.4702 )
   28     1    7943.8312     -7.2259    -18.5412        7955.2353     -7.2259    -18.5412
          2      -4.7953   7833.0734     15.9865          -4.7953   7844.8627     16.0311
          3      98.8466     30.2002   7530.3936          98.8466     30.2284   7539.4426
          (    7769.0994    423.0908     -0.4655 ) (    7779.8469    425.3934     -0.4702 )
```

The susceptibility's mean is -476.2. For a cell of 850.0 Å³ that is -0.930×10⁻⁶ by volume, so the sample's own field adds −(8π/3) × (-0.930) = 7.79 ppm. Atom 1's tensor without that term has the diagonal 494.58, -18.11, 468.05, whose mean is 314.84. With the term, and averaged over like atoms, Cl1 has 351.29 ppm. Like atoms differ by at most 54.20 ppm before they are averaged.

| Site | σ₁₁ | σ₂₂ | σ₃₃ | Isotropic |
| --- | --- | --- | --- | --- |
| Cl1 | 28.1 | 465.2 | 560.6 | 351.3 |
| Cl2 | 354.4 | 489.0 | 946.2 | 596.5 |
| Cs1 | 5641.2 | 5654.6 | 5679.6 | 5658.5 |
| Tl1 | 7536.8 | 7896.9 | 7896.9 | 7776.9 |

| Site | Atoms | Isotropic shielding (ppm) | Span (ppm) | Skew |
| --- | --- | --- | --- | --- |
| Cl1 | 6 | 314.2 ± 37.1 | 464.9 ± 67.6 | -0.89 |
| Cl2 | 12 | 559.6 ± 36.9 | 580.0 ± 11.7 | +0.82 |
| Cs1 | 6 | 5636.6 ± 21.9 | 19.2 ± 19.2 | -0.43 |
| Tl1 | 4 | 7728.3 ± 48.6 | 430.1 ± 70.0 | -1.00 |

### CsAuCl4, a competing phase

Within 0.02 Å its space group is C2/c, and its cell of 12 atoms has these vectors in Å, which fix x, y and z: a₁ = (0.0000, -6.1605, 0.0000); a₂ = (-6.6634, 3.0802, 0.0000); a₃ = (3.0487, 0.0000, -8.8132). Each atom's number in VASP's tables for this cell (a supercell has its own), its site and its fractional coordinates are:

```
  1 Cl1   0.08691 0.85114 0.55766
  2 Cl1   0.23577 0.14886 0.94234
  3 Cl1   0.91309 0.14886 0.44234
  4 Cl1   0.76423 0.85114 0.05766
  5 Cl2   0.32598 0.55383 0.36745
  6 Cl2   0.77215 0.44617 0.13255
  7 Cl2   0.67402 0.44617 0.63255
  8 Cl2   0.22785 0.55383 0.86745
  9 Cs1   0.33477 0.00000 0.25000
 10 Cs1   0.66523 0.00000 0.75000
 11 Au1   0.00000 0.50000 0.50000
 12 Au1   0.50000 0.50000 0.00000
```

| Site | Atoms in the cell | Neighbours (within 1.2 times either atom's nearest, as they are or scaled by covalent radii, with no atom but hydrogen between; a cation among anions lists only those) |
| --- | --- | --- |
| Cl1 | 4 | 1 Au at 2.29 Å; 3 Cs at 3.50–3.56 Å |
| Cl2 | 4 | 1 Au at 2.31 Å; 3 Cs at 3.73–3.91 Å |
| Cs1 | 2 | 12 Cl at 3.50–3.91 Å |
| Au1 | 2 | 4 Cl at 2.29–2.31 Å |

The main mesh makes the crystal repeat after at least 37 Å, with 144 k-points. On it r²SCAN-L's least direct gap is 1.93 eV. VASP's susceptibility, in 10⁻⁶ cm³ per mole of cells, and its tensors, in ppm, are:

```
Approximate magnetic susceptibility, vGv (10^-6 cm^3/mole)
     1       -228.921935          0.000000          3.800689
     2          0.000000       -234.324401          0.000000
     3          3.042162          0.000000       -234.151751

CSA tensor (J. Mason, Solid State Nucl. Magn. Reson. 2, 285 (1993))
  for chemical shielding  (including the isotropic core contribution)
  BDIR labels direction of applied magnetic field (i.e. B0)
  For BDIR==1, B0 along x-axis, etc.
  Induced field listed along cartesian directions for each BDIR
 ------------------------------------------------------------------------------------------
                 EXCLUDING G=0 CONTRIBUTION              INCLUDING G=0 CONTRIBUTION
 ------------------------------------------------------------------------------------------
  ion  BDIR            X           Y           Z                X           Y           Z
          (   iso_shield        span        skew ) (   iso_shield        span        skew )
 ------------------------------------------------------------------------------------------
    1     1     826.7584   -123.9327     87.3325         838.5116   -123.9327     87.2169
          2    -148.8157    527.0487    165.5803        -148.8157    538.8582    165.5803
          3      78.2904    188.2017    678.2494          78.2095    188.2017    689.9206
          (     677.3522    524.9159     -0.6704 ) (     689.0968    524.8515     -0.6702 )
    2     1     826.7584    123.9327     87.3325         838.5116    123.9327     87.2169
          2     148.8157    527.0487   -165.5803         148.8157    538.8582   -165.5803
          3      78.2904   -188.2017    678.2494          78.2095   -188.2017    689.9206
          (     677.3522    524.9159     -0.6704 ) (     689.0968    524.8515     -0.6702 )
    3     1     826.7584   -123.9327     87.3325         838.5116   -123.9327     87.2169
          2    -148.8157    527.0487    165.5803        -148.8157    538.8582    165.5803
          3      78.2904    188.2017    678.2494          78.2095    188.2017    689.9206
          (     677.3522    524.9159     -0.6704 ) (     689.0968    524.8515     -0.6702 )
    4     1     826.7584    123.9327     87.3325         838.5116    123.9327     87.2169
          2     148.8157    527.0487   -165.5803         148.8157    538.8582   -165.5803
          3      78.2904   -188.2017    678.2494          78.2095   -188.2017    689.9206
          (     677.3522    524.9159     -0.6704 ) (     689.0968    524.8515     -0.6702 )
    5     1     351.6227    141.0776   -126.0087         363.3759    141.0776   -126.1243
          2     166.1723    852.1972    -21.1897         166.1723    864.0067    -21.1897
          3    -136.5458    -63.4744    770.4644        -136.6266    -63.4744    782.1356
          (     658.0948    655.2149     -0.4552 ) (     669.8394    655.3092     -0.4551 )
    6     1     351.6227   -141.0776   -126.0087         363.3759   -141.0776   -126.1243
          2    -166.1723    852.1972     21.1897        -166.1723    864.0067     21.1897
          3    -136.5458     63.4744    770.4644        -136.6266     63.4744    782.1356
          (     658.0948    655.2149     -0.4552 ) (     669.8394    655.3092     -0.4551 )
    7     1     351.6227    141.0776   -126.0087         363.3759    141.0776   -126.1243
          2     166.1723    852.1972    -21.1897         166.1723    864.0067    -21.1897
          3    -136.5458    -63.4744    770.4644        -136.6266    -63.4744    782.1356
          (     658.0948    655.2149     -0.4552 ) (     669.8394    655.3092     -0.4551 )
    8     1     351.6227   -141.0776   -126.0087         363.3759   -141.0776   -126.1243
          2    -166.1723    852.1972     21.1897        -166.1723    864.0067     21.1897
          3    -136.5458     63.4744    770.4644        -136.6266     63.4744    782.1356
          (     658.0948    655.2149     -0.4552 ) (     669.8394    655.3092     -0.4551 )
    9     1    5553.9124      0.0000    -39.7500        5565.6656      0.0000    -39.8656
          2      -0.0000   5593.7097      0.0000          -0.0000   5605.5192      0.0000
          3     -62.1276     -0.0000   5556.1957         -62.2085     -0.0000   5567.8669
          (    5567.9393    101.9032     -0.7587 ) (    5579.6839    102.0978     -0.7591 )
   10     1    5553.9124      0.0000    -39.7500        5565.6656      0.0000    -39.8656
          2      -0.0000   5593.7097      0.0000          -0.0000   5605.5192      0.0000
          3     -62.1276     -0.0000   5556.1957         -62.2085     -0.0000   5567.8669
          (    5567.9393    101.9032     -0.7587 ) (    5579.6839    102.0978     -0.7591 )
   11     1    6733.0513     86.8743    129.0559        6744.8044     86.8743    128.9403
          2     108.6485   5283.5861  -2032.2150         108.6485   5295.3956  -2032.2150
          3     192.3334  -2005.4173   3697.1032         192.2526  -2005.4173   3708.7745
          (    5237.9135   4428.8782     -0.9621 ) (    5249.6582   4428.8893     -0.9621 )
   12     1    6733.0513    -86.8743    129.0559        6744.8044    -86.8743    128.9403
          2    -108.6485   5283.5861   2032.2150        -108.6485   5295.3956   2032.2150
          3     192.3334   2005.4173   3697.1032         192.2526   2005.4173   3708.7745
          (    5237.9135   4428.8782     -0.9621 ) (    5249.6582   4428.8893     -0.9621 )
```

The susceptibility's mean is -232.5. For a cell of 361.8 Å³ that is -1.067×10⁻⁶ by volume, so the sample's own field adds −(8π/3) × (-1.067) = 8.94 ppm. Atom 1's tensor without that term has the diagonal 826.76, 527.05, 678.25, whose mean is 677.35. With the term, and averaged over like atoms, Cl1 has 686.29 ppm. Like atoms differ by at most 0.00 ppm before they are averaged.

| Site | σ₁₁ | σ₂₂ | σ₃₃ | Isotropic |
| --- | --- | --- | --- | --- |
| Cl1 | 365.3 | 803.6 | 890.0 | 686.3 |
| Cl2 | 289.5 | 766.5 | 945.0 | 667.0 |
| Cs1 | 5512.9 | 5602.7 | 5615.0 | 5576.9 |
| Au1 | 2322.3 | 6667.3 | 6751.0 | 5246.9 |

The coarser mesh makes the crystal repeat after at least 26.7 Å, with 60 k-points. On it r²SCAN-L's least direct gap is 1.96 eV. VASP's susceptibility, in 10⁻⁶ cm³ per mole of cells, and its tensors, in ppm, are:

```
Approximate magnetic susceptibility, vGv (10^-6 cm^3/mole)
     1       -229.692012          0.000000          3.080258
     2          0.000000       -234.271991          0.000000
     3          3.394783          0.000000       -233.547487

CSA tensor (J. Mason, Solid State Nucl. Magn. Reson. 2, 285 (1993))
  for chemical shielding  (including the isotropic core contribution)
  BDIR labels direction of applied magnetic field (i.e. B0)
  For BDIR==1, B0 along x-axis, etc.
  Induced field listed along cartesian directions for each BDIR
 ------------------------------------------------------------------------------------------
                 EXCLUDING G=0 CONTRIBUTION              INCLUDING G=0 CONTRIBUTION
 ------------------------------------------------------------------------------------------
  ion  BDIR            X           Y           Z                X           Y           Z
          (   iso_shield        span        skew ) (   iso_shield        span        skew )
 ------------------------------------------------------------------------------------------
    1     1     826.7931   -123.7729     87.3000         838.5849   -123.7729     87.2070
          2    -148.7628    527.0309    165.7236        -148.7628    538.8332    165.7236
          3      78.1960    188.4484    678.0387          78.0924    188.4484    689.6825
          (     677.2876    525.0016     -0.6707 ) (     689.0335    524.9786     -0.6704 )
    2     1     826.7931    123.7729     87.3000         838.5849    123.7729     87.2070
          2     148.7628    527.0309   -165.7236         148.7628    538.8332   -165.7236
          3      78.1960   -188.4484    678.0387          78.0924   -188.4484    689.6825
          (     677.2876    525.0016     -0.6707 ) (     689.0335    524.9786     -0.6704 )
    3     1     826.7931   -123.7729     87.3000         838.5849   -123.7729     87.2070
          2    -148.7628    527.0309    165.7236        -148.7628    538.8332    165.7236
          3      78.1960    188.4484    678.0387          78.0924    188.4484    689.6825
          (     677.2876    525.0016     -0.6707 ) (     689.0335    524.9786     -0.6704 )
    4     1     826.7931    123.7729     87.3000         838.5849    123.7729     87.2070
          2     148.7628    527.0309   -165.7236         148.7628    538.8332   -165.7236
          3      78.1960   -188.4484    678.0387          78.0924   -188.4484    689.6825
          (     677.2876    525.0016     -0.6707 ) (     689.0335    524.9786     -0.6704 )
    5     1     351.7921    141.0201   -125.9685         363.5838    141.0201   -126.0614
          2     166.0549    852.3653    -21.0797         166.0549    864.1676    -21.0797
          3    -136.6506    -63.2399    770.7093        -136.7542    -63.2399    782.3530
          (     658.2889    655.0516     -0.4562 ) (     670.0348    655.1067     -0.4560 )
    6     1     351.7921   -141.0201   -125.9685         363.5838   -141.0201   -126.0614
          2    -166.0549    852.3653     21.0797        -166.0549    864.1676     21.0797
          3    -136.6506     63.2399    770.7093        -136.7542     63.2399    782.3530
          (     658.2889    655.0516     -0.4562 ) (     670.0348    655.1067     -0.4560 )
    7     1     351.7921    141.0201   -125.9685         363.5838    141.0201   -126.0614
          2     166.0549    852.3653    -21.0797         166.0549    864.1676    -21.0797
          3    -136.6506    -63.2399    770.7093        -136.7542    -63.2399    782.3530
          (     658.2889    655.0516     -0.4562 ) (     670.0348    655.1067     -0.4560 )
    8     1     351.7921   -141.0201   -125.9685         363.5838   -141.0201   -126.0614
          2    -166.0549    852.3653     21.0797        -166.0549    864.1676     21.0797
          3    -136.6506     63.2399    770.7093        -136.7542     63.2399    782.3530
          (     658.2889    655.0516     -0.4562 ) (     670.0348    655.1067     -0.4560 )
    9     1    5553.8749      0.0000    -39.7842        5565.6667      0.0000    -39.8771
          2       0.0000   5593.7658     -0.0000           0.0000   5605.5681     -0.0000
          3     -62.1210      0.0000   5556.1939         -62.2245      0.0000   5567.8376
          (    5567.9449    101.9315     -0.7599 ) (    5579.6908    102.1248     -0.7602 )
   10     1    5553.8749      0.0000    -39.7842        5565.6667      0.0000    -39.8771
          2       0.0000   5593.7658     -0.0000           0.0000   5605.5681     -0.0000
          3     -62.1210      0.0000   5556.1939         -62.2245      0.0000   5567.8376
          (    5567.9449    101.9315     -0.7599 ) (    5579.6908    102.1248     -0.7602 )
   11     1    6732.8304     86.5967    129.0183        6744.6221     86.5967    128.9253
          2     108.4162   5282.9335  -2032.0463         108.4162   5294.7358  -2032.0463
          3     192.0810  -2005.9794   3697.0382         191.9774  -2005.9794   3708.6819
          (    5237.6007   4429.0792     -0.9621 ) (    5249.3466   4429.1487     -0.9621 )
   12     1    6732.8304    -86.5967    129.0183        6744.6221    -86.5967    128.9253
          2    -108.4162   5282.9335   2032.0463        -108.4162   5294.7358   2032.0463
          3     192.0810   2005.9794   3697.0382         191.9774   2005.9794   3708.6819
          (    5237.6007   4429.0792     -0.9621 ) (    5249.3466   4429.1487     -0.9621 )
```

The susceptibility's mean is -232.5. For a cell of 361.8 Å³ that is -1.067×10⁻⁶ by volume, so the sample's own field adds −(8π/3) × (-1.067) = 8.94 ppm. Atom 1's tensor without that term has the diagonal 826.79, 527.03, 678.04, whose mean is 677.29. With the term, and averaged over like atoms, Cl1 has 686.23 ppm. Like atoms differ by at most 0.00 ppm before they are averaged.

| Site | σ₁₁ | σ₂₂ | σ₃₃ | Isotropic |
| --- | --- | --- | --- | --- |
| Cl1 | 365.1 | 803.6 | 889.9 | 686.2 |
| Cl2 | 289.8 | 766.9 | 945.0 | 667.2 |
| Cs1 | 5512.8 | 5602.8 | 5615.0 | 5576.9 |
| Au1 | 2321.9 | 6667.0 | 6750.8 | 5246.5 |

| Site | Atoms | Isotropic shielding (ppm) | Span (ppm) | Skew |
| --- | --- | --- | --- | --- |
| Cl1 | 4 | 686.3 ± 0.1 | 524.7 ± 0.1 | -0.67 |
| Cl2 | 4 | 667.0 ± 0.2 | 655.5 ± 0.2 | -0.46 |
| Cs1 | 2 | 5576.9 ± <0.1 | 102.2 ± <0.1 | -0.76 |
| Au1 | 2 | 5246.9 ± 0.3 | 4428.6 ± 0.2 | -0.96 |

### K2ZnCl4, a competing phase

It has no shieldings, since it ran out of time.

### Au, a competing phase

It has no shieldings, since it has next to no gap in r²SCAN.

### Shifts

Cl's mean shielding in Cs2ZnCl4 is 894.2 ppm, so Cl1 has a shift of 894.2 − (917.1) = -22.8 ppm. The others follow in the same way.

| Element | Reference | Its mean shielding (ppm) |
| --- | --- | --- |
| Cl | Cs2ZnCl4 | 894.2 |
| Zn | Cs2ZnCl4 | 1361.3 |
| Cs | Cs2ZnCl4 | 5581.3 |
| Au | CsAuCl4 | 5246.9 |
| Tl | Cs3Tl2Cl9 | 7728.3 |

| Phase | Site | Reference | Shift (ppm) |
| --- | --- | --- | --- |
| F1-1 | Cl1 | Cs2ZnCl4 | -22.8 |
| F1-1 | Cl2 | Cs2ZnCl4 | -9.9 |
| F1-1 | Cl3 | Cs2ZnCl4 | -21.9 |
| F1-1 | Cl4 | Cs2ZnCl4 | +19.2 |
| F1-1 | Cl5 | Cs2ZnCl4 | +33.7 |
| F1-1 | Cl6 | Cs2ZnCl4 | -18.2 |
| F1-1 | Cl7 | Cs2ZnCl4 | -37.3 |
| F1-1 | Cl8 | Cs2ZnCl4 | +82.5 |
| F1-1 | Cl9 | Cs2ZnCl4 | +22.7 |
| F1-1 | Cl10 | Cs2ZnCl4 | +0.9 |
| F1-1 | Cl11 | Cs2ZnCl4 | -10.4 |
| F1-1 | Cl12 | Cs2ZnCl4 | +16.7 |
| F1-1 | Cl13 | Cs2ZnCl4 | +31.0 |
| F1-1 | Cl14 | Cs2ZnCl4 | +5.1 |
| F1-1 | Cl15 | Cs2ZnCl4 | +74.3 |
| F1-1 | Cl16 | Cs2ZnCl4 | +10.2 |
| F1-1 | Cl17 | Cs2ZnCl4 | +30.6 |
| F1-1 | Cl18 | Cs2ZnCl4 | +38.2 |
| F1-1 | Cl19 | Cs2ZnCl4 | +25.9 |
| F1-1 | Cl20 | Cs2ZnCl4 | -20.5 |
| F1-1 | Cl21 | Cs2ZnCl4 | +12.5 |
| F1-1 | Cl22 | Cs2ZnCl4 | +9.9 |
| F1-1 | Cl23 | Cs2ZnCl4 | -17.7 |
| F1-1 | Cl24 | Cs2ZnCl4 | -6.3 |
| Cs2ZnCl4 | Cl1 | Cs2ZnCl4 | -24.5 |
| Cs2ZnCl4 | Cl2 | Cs2ZnCl4 | +3.4 |
| Cs2ZnCl4 | Cl3 | Cs2ZnCl4 | +10.6 |
| ZnCl2 | Cl1 | Cs2ZnCl4 | +0.0 |
| Cs3Tl2Cl9 | Cl1 | Cs2ZnCl4 | +580.1 |
| Cs3Tl2Cl9 | Cl2 | Cs2ZnCl4 | +334.6 |
| CsAuCl4 | Cl1 | Cs2ZnCl4 | +208.0 |
| CsAuCl4 | Cl2 | Cs2ZnCl4 | +227.2 |
| F1-1 | Zn1 | Cs2ZnCl4 | -91.1 |
| F1-1 | Zn2 | Cs2ZnCl4 | -58.3 |
| F1-1 | Zn3 | Cs2ZnCl4 | -56.1 |
| F1-1 | Zn4 | Cs2ZnCl4 | -101.6 |
| F1-1 | Zn5 | Cs2ZnCl4 | -65.9 |
| F1-1 | Zn6 | Cs2ZnCl4 | -49.4 |
| ZnCl2 | Zn1 | Cs2ZnCl4 | -59.1 |
| F1-1 | Cs1 | Cs2ZnCl4 | +74.4 |
| F1-1 | Cs2 | Cs2ZnCl4 | +132.6 |
| F1-1 | Cs3 | Cs2ZnCl4 | +77.8 |
| F1-1 | Cs4 | Cs2ZnCl4 | +49.3 |
| F1-1 | Cs5 | Cs2ZnCl4 | -5.9 |
| F1-1 | Cs6 | Cs2ZnCl4 | -29.6 |
| Cs2ZnCl4 | Cs1 | Cs2ZnCl4 | -83.2 |
| Cs2ZnCl4 | Cs2 | Cs2ZnCl4 | +83.2 |
| Cs3Tl2Cl9 | Cs1 | Cs2ZnCl4 | -55.3 |
| CsAuCl4 | Cs1 | Cs2ZnCl4 | +4.4 |
| F1-1 | Au1 | CsAuCl4 | -1967.3 ± 75.7 |
| F1-1 | Au2 | CsAuCl4 | -1824.1 ± 54.8 |
| F1-1 | Au3 | CsAuCl4 | -1920.9 ± 2.3 |
| F1-1 | Au4 | CsAuCl4 | -1842.4 ± 109.0 |
| F1-1 | Tl1 | Cs3Tl2Cl9 | -1862.8 ± 61.5 |

### Pictures

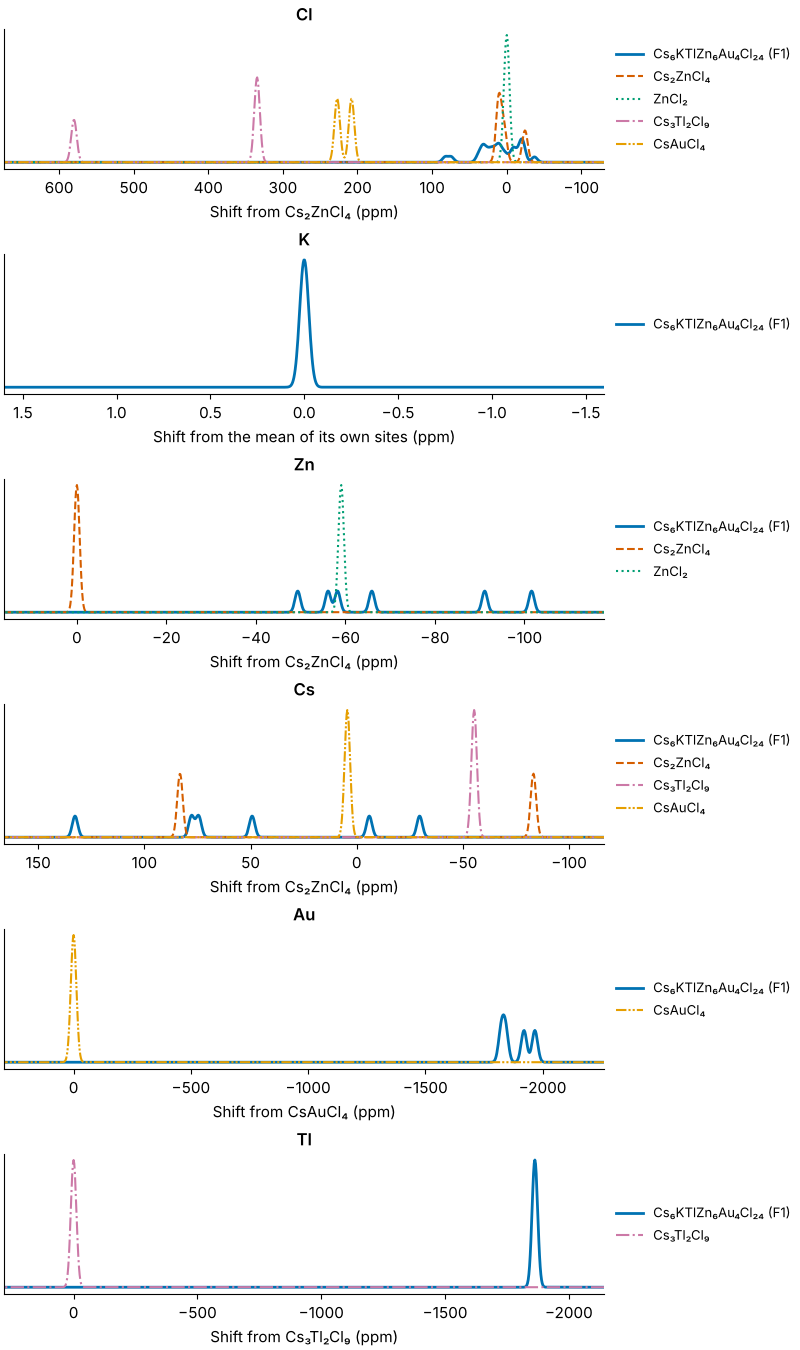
The isotropic NMR lines of Cs6KTlZn6Au4Cl24 (F1) and of its competing phases, as fast spinning would leave them, in r²SCAN-L. Areas follow the numbers of atoms. The widths are only for drawing, and quadrupolar shifts and broadening are left out.

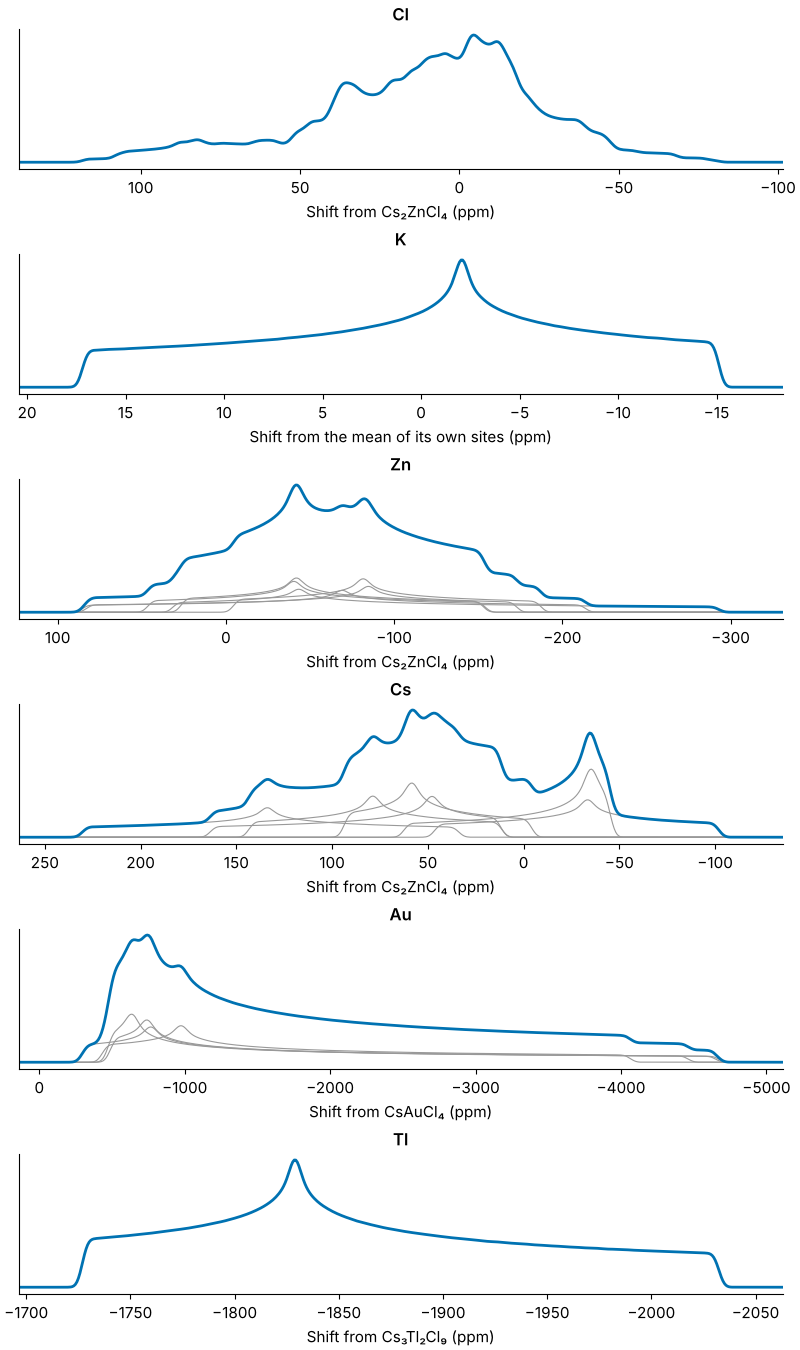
The lines of a powder of Cs6KTlZn6Au4Cl24 (F1-1) at rest, from the shieldings' anisotropy alone. Thick lines are the sums, and thin ones single sites. Quadrupolar and dipolar broadening are left out.

### Wall times

Each is the whole time from the start to the converged result. Like runs can differ several times over from one machine to another.

```
VASP, r²SCAN-L, NMR shieldings, Cs6KTlZn6Au4Cl24 (F1-1), 42 atoms, 600 eV, 4 k-points: 284.2 min on 60 virtual CPU cores (Intel(R) Xeon(R) Processor)
VASP, r²SCAN-L, NMR shieldings, Cs6KTlZn6Au4Cl24 (F1-1), 42 atoms, 600 eV, 1 k-points: 118.3 min on 60 virtual CPU cores (AMD EPYC)
VASP, r²SCAN-L, NMR shieldings, Cs2ZnCl4, 28 atoms, 600 eV, 12 k-points: 76.2 min on 16 virtual CPU cores (AMD EPYC)
VASP, r²SCAN-L, NMR shieldings, ZnCl2, 6 atoms, 600 eV, 192 k-points: 2.8 min on 16 virtual CPU cores (AMD EPYC)
VASP, r²SCAN-L, NMR shieldings, ZnCl2, 6 atoms, 600 eV, 72 k-points: 1.8 min on 16 virtual CPU cores (Intel(R) Xeon(R) Processor)
VASP, r²SCAN-L, NMR shieldings, Cs3Tl2Cl9, 28 atoms, 600 eV, 12 k-points: 51.3 min on 60 virtual CPU cores (Intel(R) Xeon(R) Processor)
VASP, r²SCAN-L, NMR shieldings, Cs3Tl2Cl9, 28 atoms, 600 eV, 3 k-points: 42.4 min on 16 virtual CPU cores (AMD EPYC)
VASP, r²SCAN-L, NMR shieldings, CsAuCl4, 12 atoms, 600 eV, 144 k-points: 71.0 min on 60 virtual CPU cores (Intel(R) Xeon(R) Processor)
VASP, r²SCAN-L, NMR shieldings, CsAuCl4, 12 atoms, 600 eV, 60 k-points: 41.9 min on 16 virtual CPU cores (AMD EPYC)
```

## Core-level photoemission of Cs6KTlZn6Au4Cl24, polymorph F1

A core electron's binding energy is the cost of taking it out, and has two parts. The first is the depth of its level in the ground state, which follows the electrostatic potential at the atom. The second is the energy that the other electrons gain as they screen the hole. The second's change between crystals can outweigh the first's, so both are calculated. What the hole adds to the depth is E(hole) − E(ground) + the level in that supercell + the images' correction, or in a metal less the Fermi level in place of that correction. Softer PAW files move the zero of all levels, so a supercell's level differs from that in the crystal's own cell.

The depths come from the crystal's own cell, in r²SCAN at a cutoff of 500 eV, on the structure that r²SCAN+rVV10 relaxed. They are repeated in LAK, a meta-GGA of another design, for an error bar. A level includes exchange and correlation, and feels the potential over its own shell, so its shifts differ from shell to shell, and from those of the electrostatic potential at the core. The holes are made one at a time in supercells, in the same functional at 450 eV with the atoms held, and with softer PAW files for the atoms that only screen. They are made on sites that are picked to differ in depth and in neighbours, and each other site takes the screening of the one that is most like it in both.

Every energy with a hole holds a constant of that atom's PAW file, so the sums below aren't binding energies, and only their differences between crystals or sites have meaning. Each crystal's energies are counted from its own valence top, or from its Fermi level if it has no gap. A spectrometer counts from the Fermi level, whose place in a gap depends on the sample, so a measurement would shift all of one insulator's lines together, and their spacings are the safer test. Spin–orbit partners, multiplets and satellites aren't calculated.

Ordering of polymorph F1: F1-1, P1, 42 atoms, standing for orderings with 100% of the polymorph's weight at 300 K. Taken as metals: Au.

For reference, Cs2ZnCl4, ZnCl2, Cs3Tl2Cl9, CsAuCl4, K2ZnCl4 and Au are relaxed in the same way and put through the same calculation. They made up the lowest mixture of competing phases at 0 K in the learned potential of the structure search. DFT may favour another mixture, so a sample that split could hold other phases, with other spectra.

### Cs6KTlZn6Au4Cl24, polymorph F1, ordering F1-1

Within 0.02 Å its space group is P1, and its cell of 42 atoms has these vectors in Å, which fix x, y and z: a₁ = (9.5031, 0.0002, 0.0186); a₂ = (0.0705, 9.7488, 0.0501); a₃ = (3.1053, 1.9381, 13.5701). Each atom's number in VASP's tables for this cell (a supercell has its own), its site and its fractional coordinates are:

(This output is printed above, under “Field gradients at the nuclei of Cs6KTlZn6Au4Cl24, polymorph F1”.)

(This table is printed above, under “NMR shieldings of Cs6KTlZn6Au4Cl24, polymorph F1”.)

The ground state in r²SCAN, on a 3×3×2 mesh, where the highest filled level is at 0.3227 and the lowest empty one at 3.8980 eV. Its core levels, by atom, are:

```
       N       E                     dE             d eps       ncg     rms          rms(c)
DAV:  11    -0.681883000268E+03    0.21024E-05   -0.19304E-05  4080   0.302E-02
   1 F= -.68188300E+03 E0= -.68188300E+03  d E =-.191132E-31

the core state eigenenergies are
   1-  1s  -2776.6039  2s   -254.5973  2p   -193.4901
   2-  1s  -2776.3339  2s   -254.3598  2p   -193.2498
   3-  1s  -2776.3377  2s   -254.3591  2p   -193.2496
   4-  1s  -2776.3012  2s   -254.3363  2p   -193.2256
   5-  1s  -2776.6037  2s   -254.5810  2p   -193.4754
   6-  1s  -2777.6948  2s   -255.6572  2p   -194.5529
   7-  1s  -2777.9052  2s   -255.8839  2p   -194.7781
   8-  1s  -2776.5271  2s   -254.5715  2p   -193.4600
   9-  1s  -2776.4383  2s   -254.4554  2p   -193.3463
  10-  1s  -2776.3977  2s   -254.4255  2p   -193.3154
  11-  1s  -2776.8445  2s   -254.8220  2p   -193.7164
  12-  1s  -2777.3038  2s   -255.3369  2p   -194.2263
  13-  1s  -2776.3630  2s   -254.3829  2p   -193.2735
  14-  1s  -2776.1350  2s   -254.1603  2p   -193.0504
  15-  1s  -2776.1642  2s   -254.1959  2p   -193.0855
  16-  1s  -2776.9264  2s   -254.8976  2p   -193.7925
  17-  1s  -2776.2500  2s   -254.2771  2p   -193.1671
  18-  1s  -2776.7003  2s   -254.6887  2p   -193.5821
  19-  1s  -2777.1107  2s   -255.1375  2p   -194.0275
  20-  1s  -2777.6695  2s   -255.6378  2p   -194.5330
  21-  1s  -2777.1237  2s   -255.1576  2p   -194.0470
  22-  1s  -2777.2420  2s   -255.2700  2p   -194.1599
  23-  1s  -2777.0711  2s   -255.0910  2p   -193.9816
  24-  1s  -2776.3109  2s   -254.3489  2p   -193.2379
  25-  1s  -3553.1547  2s   -357.6590  2p   -284.6130
  26-  1s  -9583.8713  2s  -1173.9759  2p  -1020.8909  3s   -132.9144  3p    -86.3158
  27-  1s  -9583.2225  2s  -1173.3310  2p  -1020.2459  3s   -132.2619  3p    -85.6628
  28-  1s  -9583.4712  2s  -1173.5818  2p  -1020.4963  3s   -132.5173  3p    -85.9185
  29-  1s  -9583.6803  2s  -1173.7824  2p  -1020.6978  3s   -132.7129  3p    -86.1137
  30-  1s  -9583.5939  2s  -1173.7029  2p  -1020.6177  3s   -132.6320  3p    -86.0328
  31-  1s  -9583.4392  2s  -1173.5501  2p  -1020.4646  3s   -132.4832  3p    -85.8843
  32-  1s -35916.4569  2s  -5656.5436  2p  -5080.1797  3s  -1182.4213  3p   -995.7722
       3d   -722.1383  4s   -222.7937  4p   -162.5227  4d    -74.2268
  33-  1s -35916.3893  2s  -5656.4753  2p  -5080.1115  3s  -1182.3527  3p   -995.7036
       3d   -722.0697  4s   -222.7249  4p   -162.4539  4d    -74.1579
  34-  1s -35916.5569  2s  -5656.6424  2p  -5080.2786  3s  -1182.5185  3p   -995.8694
       3d   -722.2358  4s   -222.8884  4p   -162.6172  4d    -74.3206
  35-  1s -35916.5338  2s  -5656.6193  2p  -5080.2555  3s  -1182.4950  3p   -995.8459
       3d   -722.2122  4s   -222.8641  4p   -162.5928  4d    -74.2960
  36-  1s -35916.6199  2s  -5656.7039  2p  -5080.3404  3s  -1182.5767  3p   -995.9277
       3d   -722.2943  4s   -222.9407  4p   -162.6689  4d    -74.3709
  37-  1s -35916.5120  2s  -5656.5960  2p  -5080.2325  3s  -1182.4686  3p   -995.8195
       3d   -722.1862  4s   -222.8321  4p   -162.5603  4d    -74.2622
  38-  1s -80957.6162  2s -14323.6570  2p -12390.4731  3s  -3397.5614  3p  -2835.2635
       3d  -2236.5111  4s   -746.0205  4p   -560.5919  4d   -337.7014  4f    -89.9460
  39-  1s -80957.7976  2s -14323.8288  2p -12390.6449  3s  -3397.7364  3p  -2835.4385
       3d  -2236.6851  4s   -746.1997  4p   -560.7711  4d   -337.8804  4f    -90.1258
  40-  1s -80958.0611  2s -14324.0987  2p -12390.9149  3s  -3398.0046  3p  -2835.7068
       3d  -2236.9539  4s   -746.4658  4p   -561.0373  4d   -338.1468  4f    -90.3917
  41-  1s -80957.8325  2s -14323.8674  2p -12390.6835  3s  -3397.7737  3p  -2835.4758
       3d  -2236.7228  4s   -746.2353  4p   -560.8067  4d   -337.9161  4f    -90.1611
  42-  1s -85809.1390  2s -15317.4506  2p -13181.3726  3s  -3672.4572  3p  -3056.0386
       3d  -2419.5285  4s   -827.6396  4p   -624.5156  4d   -386.2489  4f   -122.4786
       5p    -76.1133
```

The ground state in LAK, on a 3×3×2 mesh, where the highest filled level is at 0.3616 and the lowest empty one at 4.0345 eV. Its core levels, by atom, are:

```
       N       E                     dE             d eps       ncg     rms          rms(c)
DAV:  12     0.528263490900E+03    0.44368E-05   -0.46646E-06  3750   0.241E-02
   1 F= 0.52826349E+03 E0= 0.52826349E+03  d E =-.961297E-41

the core state eigenenergies are
   1-  1s  -2781.4389  2s   -257.2762  2p   -196.0188
   2-  1s  -2781.2012  2s   -257.0635  2p   -195.8043
   3-  1s  -2781.2167  2s   -257.0745  2p   -195.8155
   4-  1s  -2781.1705  2s   -257.0424  2p   -195.7824
   5-  1s  -2781.4143  2s   -257.2448  2p   -195.9878
   6-  1s  -2782.5123  2s   -258.3282  2p   -197.0724
   7-  1s  -2782.7188  2s   -258.5507  2p   -197.2937
   8-  1s  -2781.3630  2s   -257.2513  2p   -195.9900
   9-  1s  -2781.2945  2s   -257.1527  2p   -195.8938
  10-  1s  -2781.2634  2s   -257.1289  2p   -195.8694
  11-  1s  -2781.6652  2s   -257.4904  2p   -196.2338
  12-  1s  -2782.1544  2s   -258.0301  2p   -196.7698
  13-  1s  -2781.2144  2s   -257.0733  2p   -195.8143
  14-  1s  -2780.9997  2s   -256.8614  2p   -195.6022
  15-  1s  -2780.9803  2s   -256.8556  2p   -195.5953
  16-  1s  -2781.7355  2s   -257.5594  2p   -196.3029
  17-  1s  -2781.1066  2s   -256.9738  2p   -195.7141
  18-  1s  -2781.5168  2s   -257.3551  2p   -196.0976
  19-  1s  -2781.9691  2s   -257.8386  2p   -196.5788
  20-  1s  -2782.4828  2s   -258.3052  2p   -197.0488
  21-  1s  -2781.9772  2s   -257.8523  2p   -196.5921
  22-  1s  -2782.1035  2s   -257.9742  2p   -196.7142
  23-  1s  -2781.9391  2s   -257.8006  2p   -196.5413
  24-  1s  -2781.1814  2s   -257.0548  2p   -195.7947
  25-  1s  -3559.1737  2s   -360.6316  2p   -287.6281
  26-  1s  -9595.6321  2s  -1179.5513  2p  -1027.1842  3s   -135.5708  3p    -88.6048
  27-  1s  -9594.9666  2s  -1178.8893  2p  -1026.5221  3s   -134.9037  3p    -87.9373
  28-  1s  -9595.2188  2s  -1179.1434  2p  -1026.7758  3s   -135.1642  3p    -88.1981
  29-  1s  -9595.4481  2s  -1179.3644  2p  -1026.9978  3s   -135.3716  3p    -88.4048
  30-  1s  -9595.3522  2s  -1179.2752  2p  -1026.9080  3s   -135.2871  3p    -88.3205
  31-  1s  -9595.1840  2s  -1179.1085  2p  -1026.7410  3s   -135.1264  3p    -88.1601
  32-  1s -35942.1646  2s  -5671.1848  2p  -5096.0377  3s  -1188.3064  3p  -1001.8720
       3d   -729.0755  4s   -225.8688  4p   -165.4813  4d    -76.7056
  33-  1s -35942.1050  2s  -5671.1251  2p  -5095.9781  3s  -1188.2475  3p  -1001.8131
       3d   -729.0165  4s   -225.8113  4p   -165.4240  4d    -76.6485
  34-  1s -35942.2893  2s  -5671.3086  2p  -5096.1617  3s  -1188.4293  3p  -1001.9949
       3d   -729.1985  4s   -225.9900  4p   -165.6024  4d    -76.8262
  35-  1s -35942.2375  2s  -5671.2563  2p  -5096.1094  3s  -1188.3758  3p  -1001.9414
       3d   -729.1451  4s   -225.9346  4p   -165.5468  4d    -76.7702
  36-  1s -35942.3331  2s  -5671.3500  2p  -5096.2034  3s  -1188.4661  3p  -1002.0318
       3d   -729.2358  4s   -226.0190  4p   -165.6307  4d    -76.8527
  37-  1s -35942.2035  2s  -5671.2201  2p  -5096.0736  3s  -1188.3356  3p  -1001.9012
       3d   -729.1054  4s   -225.8873  4p   -165.4989  4d    -76.7207
  38-  1s -80991.7262  2s -14345.2285  2p -12414.1276  3s  -3407.2352  3p  -2845.4844
       3d  -2248.0565  4s   -750.6323  4p   -565.1438  4d   -342.2955  4f    -93.8968
  39-  1s -80991.8893  2s -14345.3811  2p -12414.2801  3s  -3407.3929  3p  -2845.6423
       3d  -2248.2130  4s   -750.7970  4p   -565.3083  4d   -342.4597  4f    -94.0626
  40-  1s -80992.1620  2s -14345.6612  2p -12414.5603  3s  -3407.6699  3p  -2845.9192
       3d  -2248.4908  4s   -751.0699  4p   -565.5814  4d   -342.7331  4f    -94.3350
  41-  1s -80991.9422  2s -14345.4383  2p -12414.3374  3s  -3407.4478  3p  -2845.6971
       3d  -2248.2684  4s   -750.8486  4p   -565.3599  4d   -342.5114  4f    -94.1136
  42-  1s -85843.9907  2s -15339.6878  2p -13205.9395  3s  -3682.5158  3p  -3066.7063
       3d  -2431.5261  4s   -832.4251  4p   -629.2401  4d   -391.0449  4f   -126.7196
       5p    -77.5524
```

A level's depth is the highest filled level less its own energy:

| Site | Shell | Depth in r²SCAN (eV) | Depth in LAK (eV) |
| --- | --- | --- | --- |
| Cl1 | 2p | 193.813 | 196.380 |
| Cl2 | 2p | 193.572 | 196.166 |
| Cl3 | 2p | 193.572 | 196.177 |
| Cl4 | 2p | 193.548 | 196.144 |
| Cl5 | 2p | 193.798 | 196.349 |
| Cl6 | 2p | 194.876 | 197.434 |
| Cl7 | 2p | 195.101 | 197.655 |
| Cl8 | 2p | 193.783 | 196.352 |
| Cl9 | 2p | 193.669 | 196.255 |
| Cl10 | 2p | 193.638 | 196.231 |
| Cl11 | 2p | 194.039 | 196.595 |
| Cl12 | 2p | 194.549 | 197.131 |
| Cl13 | 2p | 193.596 | 196.176 |
| Cl14 | 2p | 193.373 | 195.964 |
| Cl15 | 2p | 193.408 | 195.957 |
| Cl16 | 2p | 194.115 | 196.665 |
| Cl17 | 2p | 193.490 | 196.076 |
| Cl18 | 2p | 193.905 | 196.459 |
| Cl19 | 2p | 194.350 | 196.940 |
| Cl20 | 2p | 194.856 | 197.410 |
| Cl21 | 2p | 194.370 | 196.954 |
| Cl22 | 2p | 194.483 | 197.076 |
| Cl23 | 2p | 194.304 | 196.903 |
| Cl24 | 2p | 193.561 | 196.156 |
| K1 | 2p | 284.936 | 287.990 |
| Zn1 | 2p | 1021.214 | 1027.546 |
| Zn2 | 2p | 1020.569 | 1026.884 |
| Zn3 | 2p | 1020.819 | 1027.137 |
| Zn4 | 2p | 1021.021 | 1027.359 |
| Zn5 | 2p | 1020.940 | 1027.270 |
| Zn6 | 2p | 1020.787 | 1027.103 |
| Cs1 | 3d | 722.461 | 729.437 |
| Cs2 | 3d | 722.392 | 729.378 |
| Cs3 | 3d | 722.559 | 729.560 |
| Cs4 | 3d | 722.535 | 729.507 |
| Cs5 | 3d | 722.617 | 729.597 |
| Cs6 | 3d | 722.509 | 729.467 |
| Au1 | 4f | 90.269 | 94.258 |
| Au2 | 4f | 90.448 | 94.424 |
| Au3 | 4f | 90.714 | 94.697 |
| Au4 | 4f | 90.484 | 94.475 |
| Tl1 | 4f | 122.801 | 127.081 |

Its holes are made in a supercell of 84 atoms, in which a hole's images lie at least 13.6 Å away. The electron leaves the cell, whose charge a uniform background cancels.

The charge's images are screened by the electrons' permittivity, which r²SCAN gives, for independent particles and at zero frequency, as:

```
  frequency dependent      REAL DIELECTRIC FUNCTION (independent particle, no local field effects) density-density
     E(ev)        X           Y           Z
  ------------------------------------------------
    0.000000    3.252013    3.168206    3.228530
```

Only the diagonal is shown and used.

With it, Ewald's sum for a point charge in this supercell gives 0.471 eV, which the images have taken off the hole's energy and is added back.

A hole in Cl6's 2p shell, on a 2×2×2 mesh. The settings with the hole are below, and then the last cycles without it and with it.

```
ENCUT = 450
LREAL = Auto
NBANDS = 361
ISMEAR = 0
SIGMA = 0.03
METAGGA = R2SCAN
ICORELEVEL = 2
CLNT = 1
CLN = 2
CLL = 1
CLZ = 1
NELECT = 696.0

       N       E                     dE             d eps       ncg     rms          rms(c)
DAV:   7    -0.134451966031E+04   -0.22070E-03   -0.90109E-04  6330   0.165E-01    0.437E-02
DAV:   8    -0.134451969174E+04   -0.31435E-04   -0.20036E-04  3900   0.644E-02
   1 F= -.13445197E+04 E0= -.13445197E+04  d E =-.538226E-18
the core state eigenenergies are
   1-  1s  -2778.1609  2s   -256.1227  2p   -195.0184

       N       E                     dE             d eps       ncg     rms          rms(c)
DAV:  15    -0.143013572269E+04   -0.15773E-03   -0.26272E-03  6915   0.127E-01    0.121E-01
DAV:  16    -0.143013568453E+04    0.38153E-04   -0.53039E-05  3645   0.453E-02
   1 F= -.14301357E+04 E0= -.14301357E+04  d E =-.159071E-15
```

VASP's list of core levels for the supercell without the hole has it at -195.0184 eV. So the hole adds (-1430.136) − (-1344.520) + (-195.018) + 0.471 = -280.163 eV to the level's depth.

A hole in Cl7's 2p shell, on a 2×2×2 mesh. The settings with the hole are below, and then the last cycles without it and with it.

```
ENCUT = 450
LREAL = Auto
NBANDS = 361
ISMEAR = 0
SIGMA = 0.03
METAGGA = R2SCAN
ICORELEVEL = 2
CLNT = 1
CLN = 2
CLL = 1
CLZ = 1
NELECT = 696.0

       N       E                     dE             d eps       ncg     rms          rms(c)
DAV:   7    -0.134451954622E+04   -0.22115E-03   -0.91920E-04  6300   0.168E-01    0.439E-02
DAV:   8    -0.134451957899E+04   -0.32769E-04   -0.20412E-04  3900   0.649E-02
   1 F= -.13445196E+04 E0= -.13445196E+04  d E =-.494990E-18
the core state eigenenergies are
   1-  1s  -2778.3727  2s   -256.3515  2p   -195.2456

       N       E                     dE             d eps       ncg     rms          rms(c)
DAV:  11    -0.142988320152E+04   -0.17768E-02   -0.19716E-02  6480   0.287E-01    0.456E-01
DAV:  12    -0.142988312679E+04    0.74730E-04   -0.49675E-04  6360   0.431E-02
   1 F= -.14298831E+04 E0= -.14298831E+04  d E =-.532853E-15
```

VASP's list of core levels for the supercell without the hole has it at -195.2456 eV. So the hole adds (-1429.883) − (-1344.520) + (-195.246) + 0.471 = -280.138 eV to the level's depth.

A hole in Cl9's 2p shell, on a 2×2×2 mesh. The settings with the hole are below, and then the last cycles without it and with it.

```
ENCUT = 450
LREAL = Auto
NBANDS = 361
ISMEAR = 0
SIGMA = 0.03
METAGGA = R2SCAN
ICORELEVEL = 2
CLNT = 1
CLN = 2
CLL = 1
CLZ = 1
NELECT = 696.0

       N       E                     dE             d eps       ncg     rms          rms(c)
DAV:   7    -0.134452421398E+04   -0.22180E-03   -0.93345E-04  6480   0.168E-01    0.444E-02
DAV:   8    -0.134452424658E+04   -0.32601E-04   -0.19985E-04  3900   0.642E-02
   1 F= -.13445242E+04 E0= -.13445242E+04  d E =-.521259E-18
the core state eigenenergies are
   1-  1s  -2776.8894  2s   -254.9073  2p   -193.7981

       N       E                     dE             d eps       ncg     rms          rms(c)
DAV:  18    -0.143112121194E+04   -0.12619E-03   -0.90784E-04  7755   0.894E-02    0.815E-02
DAV:  19    -0.143112129221E+04   -0.80267E-04   -0.76804E-04  7845   0.817E-02
   1 F= -.14311213E+04 E0= -.14311213E+04  d E =-.201301E-16
```

VASP's list of core levels for the supercell without the hole has it at -193.7981 eV. So the hole adds (-1431.121) − (-1344.524) + (-193.798) + 0.471 = -279.924 eV to the level's depth.

A hole in Cl12's 2p shell, on a 2×2×2 mesh. The settings with the hole are below, and then the last cycles without it and with it.

```
ENCUT = 450
LREAL = Auto
NBANDS = 361
ISMEAR = 0
SIGMA = 0.03
METAGGA = R2SCAN
ICORELEVEL = 2
CLNT = 1
CLN = 2
CLL = 1
CLZ = 1
NELECT = 696.0

       N       E                     dE             d eps       ncg     rms          rms(c)
DAV:   7    -0.134452340884E+04   -0.22205E-03   -0.92812E-04  6495   0.167E-01    0.443E-02
DAV:   8    -0.134452343958E+04   -0.30736E-04   -0.19976E-04  3885   0.648E-02
   1 F= -.13445234E+04 E0= -.13445234E+04  d E =-.415914E-18
the core state eigenenergies are
   1-  1s  -2777.7613  2s   -255.7948  2p   -194.6842

       N       E                     dE             d eps       ncg     rms          rms(c)
DAV:  16    -0.143026295209E+04   -0.11296E-03   -0.24078E-03  6525   0.805E-02    0.162E-01
DAV:  17    -0.143026292549E+04    0.26593E-04   -0.14642E-04  3945   0.427E-02
   1 F= -.14302629E+04 E0= -.14302629E+04  d E =-.155484E-11
```

VASP's list of core levels for the supercell without the hole has it at -194.6842 eV. So the hole adds (-1430.263) − (-1344.523) + (-194.684) + 0.471 = -279.953 eV to the level's depth.

A hole in Cl14's 2p shell, on a 2×2×2 mesh. The settings with the hole are below, and then the last cycles without it and with it.

```
ENCUT = 450
LREAL = Auto
NBANDS = 361
ISMEAR = 0
SIGMA = 0.03
METAGGA = R2SCAN
ICORELEVEL = 2
CLNT = 1
CLN = 2
CLL = 1
CLZ = 1
NELECT = 696.0

       N       E                     dE             d eps       ncg     rms          rms(c)
DAV:   7    -0.134452438776E+04   -0.22113E-03   -0.92637E-04  6435   0.167E-01    0.448E-02
DAV:   8    -0.134452442007E+04   -0.32306E-04   -0.20138E-04  3900   0.650E-02
   1 F= -.13445244E+04 E0= -.13445244E+04  d E =-.570697E-18
the core state eigenenergies are
   1-  1s  -2776.5839  2s   -254.6100  2p   -193.5000

       N       E                     dE             d eps       ncg     rms          rms(c)
DAV:  20    -0.143127945799E+04   -0.17969E-03   -0.18834E-03  6480   0.753E-02    0.182E-01
DAV:  21    -0.143127949735E+04   -0.39363E-04   -0.60461E-05  3675   0.297E-02
   1 F= -.14312795E+04 E0= -.14312795E+04  d E =-.233116E-16
```

VASP's list of core levels for the supercell without the hole has it at -193.5000 eV. So the hole adds (-1431.279) − (-1344.524) + (-193.500) + 0.471 = -279.784 eV to the level's depth.

A hole in Cl16's 2p shell, on a 2×2×2 mesh. The settings with the hole are below, and then the last cycles without it and with it.

```
ENCUT = 450
LREAL = Auto
NBANDS = 361
ISMEAR = 0
SIGMA = 0.03
METAGGA = R2SCAN
ICORELEVEL = 2
CLNT = 1
CLN = 2
CLL = 1
CLZ = 1
NELECT = 696.0

       N       E                     dE             d eps       ncg     rms          rms(c)
DAV:   7    -0.134451993540E+04   -0.22403E-03   -0.92024E-04  6465   0.167E-01    0.440E-02
DAV:   8    -0.134451996474E+04   -0.29335E-04   -0.19951E-04  3915   0.648E-02
   1 F= -.13445200E+04 E0= -.13445200E+04  d E =-.627710E-18
the core state eigenenergies are
   1-  1s  -2777.3835  2s   -255.3546  2p   -194.2496

       N       E                     dE             d eps       ncg     rms          rms(c)
DAV:  16    -0.143095073292E+04    0.11704E-03   -0.10336E-03  8265   0.922E-02    0.115E-01
DAV:  17    -0.143095075831E+04   -0.25388E-04   -0.66939E-04  6450   0.453E-02
   1 F= -.14309508E+04 E0= -.14309508E+04  d E =-.432512E-14
```

VASP's list of core levels for the supercell without the hole has it at -194.2496 eV. So the hole adds (-1430.951) − (-1344.520) + (-194.250) + 0.471 = -280.209 eV to the level's depth.

A hole in Cl18's 2p shell, on a 2×2×2 mesh. The settings with the hole are below, and then the last cycles without it and with it.

```
ENCUT = 450
LREAL = Auto
NBANDS = 361
ISMEAR = 0
SIGMA = 0.03
METAGGA = R2SCAN
ICORELEVEL = 2
CLNT = 1
CLN = 2
CLL = 1
CLZ = 1
NELECT = 696.0

       N       E                     dE             d eps       ncg     rms          rms(c)
DAV:   7    -0.134452090300E+04   -0.22278E-03   -0.92287E-04  6435   0.168E-01    0.445E-02
DAV:   8    -0.134452093419E+04   -0.31190E-04   -0.20027E-04  3900   0.646E-02
   1 F= -.13445209E+04 E0= -.13445209E+04  d E =-.355987E-18
the core state eigenenergies are
   1-  1s  -2777.1562  2s   -255.1448  2p   -194.0382

       N       E                     dE             d eps       ncg     rms          rms(c)
DAV:  12    -0.143109729728E+04   -0.71986E-04   -0.10036E-03  7005   0.719E-02    0.473E-01
DAV:  13    -0.143109733532E+04   -0.38033E-04   -0.26929E-05  3705   0.151E-02
   1 F= -.14310973E+04 E0= -.14310973E+04  d E =-.322916E-16
```

VASP's list of core levels for the supercell without the hole has it at -194.0382 eV. So the hole adds (-1431.097) − (-1344.521) + (-194.038) + 0.471 = -280.144 eV to the level's depth.

A hole in Cl21's 2p shell, on a 2×2×2 mesh. The settings with the hole are below, and then the last cycles without it and with it.

```
ENCUT = 450
LREAL = Auto
NBANDS = 361
ISMEAR = 0
SIGMA = 0.03
METAGGA = R2SCAN
ICORELEVEL = 2
CLNT = 1
CLN = 2
CLL = 1
CLZ = 1
NELECT = 696.0

       N       E                     dE             d eps       ncg     rms          rms(c)
DAV:   7    -0.134452442530E+04   -0.22289E-03   -0.93151E-04  6480   0.168E-01    0.445E-02
DAV:   8    -0.134452445670E+04   -0.31397E-04   -0.19987E-04  3900   0.646E-02
   1 F= -.13445245E+04 E0= -.13445245E+04  d E =-.606704E-18
the core state eigenenergies are
   1-  1s  -2777.5769  2s   -255.6116  2p   -194.5009

       N       E                     dE             d eps       ncg     rms          rms(c)
DAV:  17    -0.143041337422E+04    0.11472E-03   -0.46664E-04  6375   0.123E-01    0.753E-02
DAV:  18    -0.143041338754E+04   -0.13318E-04   -0.43004E-04  5640   0.443E-02
   1 F= -.14304134E+04 E0= -.14304134E+04  d E =-.192906E-16
```

VASP's list of core levels for the supercell without the hole has it at -194.5009 eV. So the hole adds (-1430.413) − (-1344.524) + (-194.501) + 0.471 = -279.919 eV to the level's depth.

A hole in K1's 2p shell, on a 2×2×2 mesh. The settings with the hole are below, and then the last cycles without it and with it.

```
ENCUT = 450
LREAL = Auto
NBANDS = 362
ISMEAR = 0
SIGMA = 0.03
NELECT = 698.0
METAGGA = R2SCAN
ICORELEVEL = 2
CLNT = 2
CLN = 2
CLL = 1
CLZ = 1

       N       E                     dE             d eps       ncg     rms          rms(c)
DAV:   7    -0.134704104669E+04   -0.94908E-04   -0.21078E-03  7875   0.177E-01    0.606E-02
DAV:   8    -0.134704106071E+04   -0.14019E-04   -0.66447E-04  5790   0.115E-01
   1 F= -.13470411E+04 E0= -.13470411E+04  d E =-.178415E-11
the core state eigenenergies are
  49-  1s  -3553.5236  2s   -358.0338  2p   -284.9872

       N       E                     dE             d eps       ncg     rms          rms(c)
DAV:  14    -0.148493748053E+04    0.56160E-03   -0.19384E-03  7680   0.933E-02    0.353E-01
DAV:  15    -0.148493739739E+04    0.83142E-04   -0.76752E-04  6450   0.628E-02
   1 F= -.14849374E+04 E0= -.14849374E+04  d E =-.119859E-30
```

VASP's list of core levels for the supercell without the hole has it at -284.9872 eV. So the hole adds (-1484.937) − (-1347.041) + (-284.987) + 0.471 = -422.412 eV to the level's depth.

A hole in Zn1's 2p shell, on a 2×2×2 mesh. The settings with the hole are below, and then the last cycles without it and with it.

```
ENCUT = 450
LREAL = Auto
NBANDS = 361
ISMEAR = 0
SIGMA = 0.03
METAGGA = R2SCAN
ICORELEVEL = 2
CLNT = 3
CLN = 2
CLL = 1
CLZ = 1
NELECT = 696.0

       N       E                     dE             d eps       ncg     rms          rms(c)
DAV:   7    -0.134453632648E+04   -0.18394E-03   -0.85170E-04  6225   0.157E-01    0.503E-02
DAV:   8    -0.134453638557E+04   -0.59097E-04   -0.22017E-04  3990   0.684E-02
   1 F= -.13445364E+04 E0= -.13445364E+04  d E =-.613129E-18
the core state eigenenergies are
  51-  1s  -9584.3469  2s  -1174.4436  2p  -1021.3606  3s   -133.3435  3p    -86.7438

       N       E                     dE             d eps       ncg     rms          rms(c)
DAV:  15    -0.165669009232E+04   -0.12642E-03   -0.16263E-03  6705   0.813E-02    0.590E-02
DAV:  16    -0.165669008498E+04    0.73447E-05   -0.80385E-05  3720   0.424E-02
   1 F= -.16566901E+04 E0= -.16566901E+04  d E =-.118630E-14
```

VASP's list of core levels for the supercell without the hole has it at -1021.3606 eV. So the hole adds (-1656.690) − (-1344.536) + (-1021.361) + 0.471 = -1333.043 eV to the level's depth.

A hole in Zn2's 2p shell, on a 2×2×2 mesh. The settings with the hole are below, and then the last cycles without it and with it.

```
ENCUT = 450
LREAL = Auto
NBANDS = 361
ISMEAR = 0
SIGMA = 0.03
METAGGA = R2SCAN
ICORELEVEL = 2
CLNT = 3
CLN = 2
CLL = 1
CLZ = 1
NELECT = 696.0

       N       E                     dE             d eps       ncg     rms          rms(c)
DAV:   7    -0.134453564009E+04   -0.17673E-03   -0.10047E-03  5895   0.175E-01    0.551E-02
DAV:   8    -0.134453572044E+04   -0.80354E-04   -0.27247E-04  4290   0.750E-02
   1 F= -.13445357E+04 E0= -.13445357E+04  d E =-.253594E-17
the core state eigenenergies are
  51-  1s  -9583.6898  2s  -1173.7902  2p  -1020.7071  3s   -132.6805  3p    -86.0803

       N       E                     dE             d eps       ncg     rms          rms(c)
DAV:  13    -0.165727345704E+04   -0.60319E-03   -0.70290E-03  6615   0.168E-01    0.130E-01
DAV:  14    -0.165727352667E+04   -0.69639E-04   -0.36548E-04  5685   0.715E-02
   1 F= -.16572735E+04 E0= -.16572735E+04  d E =-.215490E-17
```

VASP's list of core levels for the supercell without the hole has it at -1020.7071 eV. So the hole adds (-1657.274) − (-1344.536) + (-1020.707) + 0.471 = -1332.974 eV to the level's depth.

A hole in Zn3's 2p shell, on a 2×2×2 mesh. The settings with the hole are below, and then the last cycles without it and with it.

```
ENCUT = 450
LREAL = Auto
NBANDS = 361
ISMEAR = 0
SIGMA = 0.03
METAGGA = R2SCAN
ICORELEVEL = 2
CLNT = 3
CLN = 2
CLL = 1
CLZ = 1
NELECT = 696.0

       N       E                     dE             d eps       ncg     rms          rms(c)
DAV:   7    -0.134453603441E+04   -0.15362E-03   -0.76642E-04  5805   0.142E-01    0.498E-02
DAV:   8    -0.134453610017E+04   -0.65753E-04   -0.20768E-04  4110   0.703E-02
   1 F= -.13445361E+04 E0= -.13445361E+04  d E =-.936246E-18
the core state eigenenergies are
  51-  1s  -9583.9390  2s  -1174.0418  2p  -1020.9584  3s   -132.9383  3p    -86.3384

       N       E                     dE             d eps       ncg     rms          rms(c)
DAV:  13    -0.165699739871E+04   -0.64109E-03   -0.65928E-03  6465   0.174E-01    0.127E-01
DAV:  14    -0.165699740656E+04   -0.78434E-05   -0.27052E-04  5190   0.726E-02
   1 F= -.16569974E+04 E0= -.16569974E+04  d E =-.137996E-14
```

VASP's list of core levels for the supercell without the hole has it at -1020.9584 eV. So the hole adds (-1656.997) − (-1344.536) + (-1020.958) + 0.471 = -1332.949 eV to the level's depth.

A hole in Zn5's 2p shell, on a 2×2×2 mesh. The settings with the hole are below, and then the last cycles without it and with it.

```
ENCUT = 450
LREAL = Auto
NBANDS = 361
ISMEAR = 0
SIGMA = 0.03
METAGGA = R2SCAN
ICORELEVEL = 2
CLNT = 3
CLN = 2
CLL = 1
CLZ = 1
NELECT = 696.0

       N       E                     dE             d eps       ncg     rms          rms(c)
DAV:   7    -0.134453606957E+04   -0.16464E-03   -0.86412E-04  6075   0.155E-01    0.491E-02
DAV:   8    -0.134453614045E+04   -0.70880E-04   -0.23962E-04  4185   0.695E-02
   1 F= -.13445361E+04 E0= -.13445361E+04  d E =-.548195E-19
the core state eigenenergies are
  51-  1s  -9584.0638  2s  -1174.1651  2p  -1021.0819  3s   -133.0558  3p    -86.4556

       N       E                     dE             d eps       ncg     rms          rms(c)
DAV:  13    -0.165690682840E+04   -0.40677E-03   -0.39511E-03  6660   0.155E-01    0.135E-01
DAV:  14    -0.165690675403E+04    0.74366E-04   -0.22743E-04  4830   0.895E-02
   1 F= -.16569068E+04 E0= -.16569068E+04  d E =-.748393E-11
```

VASP's list of core levels for the supercell without the hole has it at -1021.0819 eV. So the hole adds (-1656.907) − (-1344.536) + (-1021.082) + 0.471 = -1332.981 eV to the level's depth.

A hole in Cs1's 3d shell, on a 2×2×2 mesh. The settings with the hole are below, and then the last cycles without it and with it.

```
ENCUT = 450
LREAL = Auto
NBANDS = 361
ISMEAR = 0
SIGMA = 0.03
METAGGA = R2SCAN
ICORELEVEL = 2
CLNT = 4
CLN = 3
CLL = 2
CLZ = 1
NELECT = 696.0

       N       E                     dE             d eps       ncg     rms          rms(c)
DAV:   7    -0.134621534241E+04   -0.22591E-03   -0.12596E-03  7245   0.157E-01    0.579E-02
DAV:   8    -0.134621538271E+04   -0.40299E-04   -0.26514E-04  4200   0.769E-02
   1 F= -.13462154E+04 E0= -.13462154E+04  d E =-.173873E-18
the core state eigenenergies are
  63-  1s -35916.8850  2s  -5656.9713  2p  -5080.6074  3s  -1182.8482  3p   -996.1991
       3d   -722.5654  4s   -223.2195  4p   -162.9485  4d    -74.6523

       N       E                     dE             d eps       ncg     rms          rms(c)
DAV:  25    -0.135799380321E+04    0.50577E-04   -0.84294E-04  7335   0.618E-02    0.224E-01
DAV:  26    -0.135799378603E+04    0.17183E-04   -0.11543E-04  4020   0.269E-02
   1 F= -.13579938E+04 E0= -.13579938E+04  d E =-.797181E-26
```

VASP's list of core levels for the supercell without the hole has it at -722.5654 eV. So the hole adds (-1357.994) − (-1346.215) + (-722.565) + 0.471 = -733.873 eV to the level's depth.

A hole in Cs2's 3d shell, on a 2×2×2 mesh. The settings with the hole are below, and then the last cycles without it and with it.

```
ENCUT = 450
LREAL = Auto
NBANDS = 361
ISMEAR = 0
SIGMA = 0.03
METAGGA = R2SCAN
ICORELEVEL = 2
CLNT = 4
CLN = 3
CLL = 2
CLZ = 1
NELECT = 696.0

       N       E                     dE             d eps       ncg     rms          rms(c)
DAV:   7    -0.134621651460E+04   -0.21904E-03   -0.11864E-03  6690   0.146E-01    0.565E-02
DAV:   8    -0.134621657554E+04   -0.60942E-04   -0.23509E-04  3900   0.743E-02
   1 F= -.13462166E+04 E0= -.13462166E+04  d E =-.572456E-20
the core state eigenenergies are
  63-  1s -35916.8167  2s  -5656.9021  2p  -5080.5383  3s  -1182.7787  3p   -996.1296
       3d   -722.4958  4s   -223.1497  4p   -162.8786  4d    -74.5823

       N       E                     dE             d eps       ncg     rms          rms(c)
DAV:  22    -0.135817756892E+04   -0.31664E-03   -0.29046E-03  8145   0.163E-01    0.174E-01
DAV:  23    -0.135817757716E+04   -0.82374E-05   -0.54699E-04  6045   0.556E-02
   1 F= -.13581776E+04 E0= -.13581776E+04  d E =-.163919E-23
```

VASP's list of core levels for the supercell without the hole has it at -722.4958 eV. So the hole adds (-1358.178) − (-1346.217) + (-722.496) + 0.471 = -733.986 eV to the level's depth.

A hole in Cs3's 3d shell, on a 2×2×2 mesh. The settings with the hole are below, and then the last cycles without it and with it.

```
ENCUT = 450
LREAL = Auto
NBANDS = 361
ISMEAR = 0
SIGMA = 0.03
METAGGA = R2SCAN
ICORELEVEL = 2
CLNT = 4
CLN = 3
CLL = 2
CLZ = 1
NELECT = 696.0

       N       E                     dE             d eps       ncg     rms          rms(c)
DAV:   7    -0.134621555588E+04   -0.21701E-03   -0.11299E-03  7005   0.153E-01    0.543E-02
DAV:   8    -0.134621559833E+04   -0.42454E-04   -0.24491E-04  4035   0.689E-02
   1 F= -.13462156E+04 E0= -.13462156E+04  d E =-.690302E-18
the core state eigenenergies are
  63-  1s -35916.9852  2s  -5657.0703  2p  -5080.7066  3s  -1182.9458  3p   -996.2968
       3d   -722.6631  4s   -223.3148  4p   -163.0436  4d    -74.7468

       N       E                     dE             d eps       ncg     rms          rms(c)
DAV:  24    -0.135795745961E+04    0.30473E-03   -0.74895E-04  7335   0.105E-01    0.859E-02
DAV:  25    -0.135795741399E+04    0.45613E-04   -0.55744E-04  6390   0.710E-02
   1 F= -.13579574E+04 E0= -.13579574E+04  d E =-.118492E-20
```

VASP's list of core levels for the supercell without the hole has it at -722.6631 eV. So the hole adds (-1357.957) − (-1346.216) + (-722.663) + 0.471 = -733.934 eV to the level's depth.

A hole in Cs4's 3d shell, on a 2×2×2 mesh. The settings with the hole are below, and then the last cycles without it and with it.

```
ENCUT = 450
LREAL = Auto
NBANDS = 361
ISMEAR = 0
SIGMA = 0.03
METAGGA = R2SCAN
ICORELEVEL = 2
CLNT = 4
CLN = 3
CLL = 2
CLZ = 1
NELECT = 696.0

       N       E                     dE             d eps       ncg     rms          rms(c)
DAV:   7    -0.134621483698E+04   -0.22677E-03   -0.11307E-03  6705   0.186E-01    0.520E-02
DAV:   8    -0.134621487731E+04   -0.40331E-04   -0.25465E-04  4080   0.673E-02
   1 F= -.13462149E+04 E0= -.13462149E+04  d E =-.136448E-17
the core state eigenenergies are
  63-  1s -35916.9652  2s  -5657.0504  2p  -5080.6867  3s  -1182.9257  3p   -996.2766
       3d   -722.6430  4s   -223.2941  4p   -163.0228  4d    -74.7258

       N       E                     dE             d eps       ncg     rms          rms(c)
DAV:  26    -0.135796513755E+04   -0.53987E-04   -0.10294E-03  6795   0.768E-02    0.446E-01
DAV:  27    -0.135796510283E+04    0.34726E-04   -0.14875E-04  4335   0.317E-02
   1 F= -.13579651E+04 E0= -.13579651E+04  d E =-.435088E-11
```

VASP's list of core levels for the supercell without the hole has it at -722.6430 eV. So the hole adds (-1357.965) − (-1346.215) + (-722.643) + 0.471 = -733.922 eV to the level's depth.

A hole in Cs5's 3d shell, on a 2×2×2 mesh. The settings with the hole are below, and then the last cycles without it and with it.

```
ENCUT = 450
LREAL = Auto
NBANDS = 361
ISMEAR = 0
SIGMA = 0.03
METAGGA = R2SCAN
ICORELEVEL = 2
CLNT = 4
CLN = 3
CLL = 2
CLZ = 1
NELECT = 696.0

       N       E                     dE             d eps       ncg     rms          rms(c)
DAV:   7    -0.134621345455E+04   -0.22406E-03   -0.11723E-03  6750   0.139E-01    0.492E-02
DAV:   8    -0.134621349068E+04   -0.36132E-04   -0.25438E-04  4125   0.758E-02
   1 F= -.13462135E+04 E0= -.13462135E+04  d E =-.680595E-18
the core state eigenenergies are
  63-  1s -35917.0476  2s  -5657.1310  2p  -5080.7676  3s  -1183.0029  3p   -996.3539
       3d   -722.7206  4s   -223.3655  4p   -163.0935  4d    -74.7952

       N       E                     dE             d eps       ncg     rms          rms(c)
DAV:  22    -0.135776593958E+04    0.11070E-02   -0.37433E-03  7680   0.134E-01    0.362E-01
DAV:  23    -0.135776589476E+04    0.44820E-04   -0.55833E-04  6735   0.475E-02
   1 F= -.13577659E+04 E0= -.13577659E+04  d E =-.812606E-17
```

VASP's list of core levels for the supercell without the hole has it at -722.7206 eV. So the hole adds (-1357.766) − (-1346.213) + (-722.721) + 0.471 = -733.802 eV to the level's depth.

A hole in Au1's 4f shell, on a 2×2×2 mesh. The settings with the hole are below, and then the last cycles without it and with it.

```
ENCUT = 450
LREAL = Auto
NBANDS = 365
ISMEAR = 0
SIGMA = 0.03
NELECT = 704.0
METAGGA = R2SCAN
ICORELEVEL = 2
CLNT = 5
CLN = 4
CLL = 3
CLZ = 1

       N       E                     dE             d eps       ncg     rms          rms(c)
DAV:   7    -0.134381797346E+04   -0.28135E-03   -0.25997E-03  8130   0.172E-01    0.721E-02
DAV:   8    -0.134381801285E+04   -0.39391E-04   -0.42076E-04  4425   0.129E-01
   1 F= -.13438180E+04 E0= -.13438180E+04  d E =-.386383E-23
the core state eigenenergies are
  75-  1s -80958.0924  2s -14324.1338  2p -12390.9501  3s  -3398.0347  3p  -2835.7368
       3d  -2236.9850  4s   -746.4882  4p   -561.0590  4d   -338.1680  4f    -90.4112

       N       E                     dE             d eps       ncg     rms          rms(c)
DAV:  16    -0.170991460233E+04    0.38869E-03   -0.87227E-04  7905   0.239E-01    0.170E-01
DAV:  17    -0.170991462019E+04   -0.17861E-04   -0.70680E-04  6300   0.785E-02
   1 F= -.17099146E+04 E0= -.17099146E+04  d E =-.153327-102
```

VASP's list of core levels for the supercell without the hole has it at -90.4112 eV. So the hole adds (-1709.915) − (-1343.818) + (-90.411) + 0.471 = -456.037 eV to the level's depth.

A hole in Au2's 4f shell, on a 2×2×2 mesh. The settings with the hole are below, and then the last cycles without it and with it.

```
ENCUT = 450
LREAL = Auto
NBANDS = 365
ISMEAR = 0
SIGMA = 0.03
NELECT = 704.0
METAGGA = R2SCAN
ICORELEVEL = 2
CLNT = 5
CLN = 4
CLL = 3
CLZ = 1

       N       E                     dE             d eps       ncg     rms          rms(c)
DAV:   7    -0.134382108396E+04   -0.24437E-03   -0.28364E-03  9585   0.206E-01    0.709E-02
DAV:   8    -0.134382111005E+04   -0.26085E-04   -0.45934E-04  4485   0.126E-01
   1 F= -.13438211E+04 E0= -.13438211E+04  d E =-.233517E-27
the core state eigenenergies are
  75-  1s -80958.2718  2s -14324.3033  2p -12391.1196  3s  -3398.2075  3p  -2835.9096
       3d  -2237.1568  4s   -746.6651  4p   -561.2360  4d   -338.3448  4f    -90.5889

       N       E                     dE             d eps       ncg     rms          rms(c)
DAV:  16    -0.170985862147E+04    0.20252E-03   -0.88406E-04  8535   0.161E-01    0.328E-01
DAV:  17    -0.170985862128E+04    0.19187E-06   -0.80625E-04  7950   0.973E-02
   1 F= -.17098586E+04 E0= -.17098586E+04  d E =-.429456-100
```

VASP's list of core levels for the supercell without the hole has it at -90.5889 eV. So the hole adds (-1709.859) − (-1343.821) + (-90.589) + 0.471 = -456.155 eV to the level's depth.

A hole in Au3's 4f shell, on a 2×2×2 mesh. The settings with the hole are below, and then the last cycles without it and with it.

```
ENCUT = 450
LREAL = Auto
NBANDS = 365
ISMEAR = 0
SIGMA = 0.03
NELECT = 704.0
METAGGA = R2SCAN
ICORELEVEL = 2
CLNT = 5
CLN = 4
CLL = 3
CLZ = 1

       N       E                     dE             d eps       ncg     rms          rms(c)
DAV:   7    -0.134382032550E+04   -0.23568E-03   -0.26782E-03  9330   0.192E-01    0.693E-02
DAV:   8    -0.134382035817E+04   -0.32675E-04   -0.40705E-04  4575   0.119E-01
   1 F= -.13438204E+04 E0= -.13438204E+04  d E =-.435807E-21
the core state eigenenergies are
  75-  1s -80958.5449  2s -14324.5829  2p -12391.3992  3s  -3398.4850  3p  -2836.1871
       3d  -2237.4350  4s   -746.9402  4p   -561.5110  4d   -338.6200  4f    -90.8636

       N       E                     dE             d eps       ncg     rms          rms(c)
DAV:  17    -0.170953488868E+04    0.21493E-03   -0.15237E-03  9615   0.185E-01    0.158E-01
DAV:  18    -0.170953488666E+04    0.20178E-05   -0.55427E-04  5910   0.551E-02
   1 F= -.17095349E+04 E0= -.17095349E+04  d E =-.723779E-26
```

VASP's list of core levels for the supercell without the hole has it at -90.8636 eV. So the hole adds (-1709.535) − (-1343.820) + (-90.864) + 0.471 = -456.107 eV to the level's depth.

A hole in Au4's 4f shell, on a 2×2×2 mesh. The settings with the hole are below, and then the last cycles without it and with it.

```
ENCUT = 450
LREAL = Auto
NBANDS = 365
ISMEAR = 0
SIGMA = 0.03
NELECT = 704.0
METAGGA = R2SCAN
ICORELEVEL = 2
CLNT = 5
CLN = 4
CLL = 3
CLZ = 1

       N       E                     dE             d eps       ncg     rms          rms(c)
DAV:   7    -0.134381985055E+04   -0.25648E-03   -0.28332E-03  9630   0.242E-01    0.620E-02
DAV:   8    -0.134381984064E+04    0.99111E-05   -0.48076E-04  4815   0.125E-01
   1 F= -.13438198E+04 E0= -.13438198E+04  d E =-.159486E-26
the core state eigenenergies are
  75-  1s -80958.3046  2s -14324.3400  2p -12391.1563  3s  -3398.2430  3p  -2835.9451
       3d  -2237.1927  4s   -746.6992  4p   -561.2700  4d   -338.3789  4f    -90.6227

       N       E                     dE             d eps       ncg     rms          rms(c)
DAV:  26    -0.170979721081E+04    0.42219E-03   -0.81325E-04  8160   0.862E-02    0.335E-01
DAV:  27    -0.170979716398E+04    0.46830E-04   -0.72894E-04  6090   0.149E-01
   1 F= -.17097972E+04 E0= -.17097972E+04  d E =-.189729E-98
```

VASP's list of core levels for the supercell without the hole has it at -90.6227 eV. So the hole adds (-1709.797) − (-1343.820) + (-90.623) + 0.471 = -456.129 eV to the level's depth.

The hole in Tl1 gave nothing, since the electrons didn't settle.

| Site | Depth (eV) | Hole taken from | What it adds (eV) | Sum (eV) |
| --- | --- | --- | --- | --- |
| Cl1 | 193.813 | Cl18 | -280.144 | -86.331 |
| Cl2 | 193.572 | Cl14 | -279.784 | -86.212 |
| Cl3 | 193.572 | Cl9 | -279.924 | -86.352 |
| Cl4 | 193.548 | Cl14 | -279.784 | -86.236 |
| Cl5 | 193.798 | Cl18 | -280.144 | -86.345 |
| Cl6 | 194.876 | Cl6 | -280.163 | -85.288 |
| Cl7 | 195.101 | Cl7 | -280.138 | -85.037 |
| Cl8 | 193.783 | Cl14 | -279.784 | -86.001 |
| Cl9 | 193.669 | Cl9 | -279.924 | -86.255 |
| Cl10 | 193.638 | Cl9 | -279.924 | -86.286 |
| Cl11 | 194.039 | Cl18 | -280.144 | -86.104 |
| Cl12 | 194.549 | Cl12 | -279.953 | -85.404 |
| Cl13 | 193.596 | Cl14 | -279.784 | -86.188 |
| Cl14 | 193.373 | Cl14 | -279.784 | -86.411 |
| Cl15 | 193.408 | Cl14 | -279.784 | -86.376 |
| Cl16 | 194.115 | Cl16 | -280.209 | -86.094 |
| Cl17 | 193.490 | Cl14 | -279.784 | -86.294 |
| Cl18 | 193.905 | Cl18 | -280.144 | -86.239 |
| Cl19 | 194.350 | Cl12 | -279.953 | -85.602 |
| Cl20 | 194.856 | Cl6 | -280.163 | -85.308 |
| Cl21 | 194.370 | Cl21 | -279.919 | -85.549 |
| Cl22 | 194.483 | Cl12 | -279.953 | -85.470 |
| Cl23 | 194.304 | Cl12 | -279.953 | -85.648 |
| Cl24 | 193.561 | Cl9 | -279.924 | -86.363 |
| K1 | 284.936 | K1 | -422.412 | -137.477 |
| Zn1 | 1021.214 | Zn1 | -1333.043 | -311.830 |
| Zn2 | 1020.569 | Zn2 | -1332.974 | -312.405 |
| Zn3 | 1020.819 | Zn3 | -1332.949 | -312.130 |
| Zn4 | 1021.021 | Zn1 | -1333.043 | -312.023 |
| Zn5 | 1020.940 | Zn5 | -1332.981 | -312.041 |
| Zn6 | 1020.787 | Zn2 | -1332.974 | -312.187 |
| Cs1 | 722.461 | Cs1 | -733.873 | -11.412 |
| Cs2 | 722.392 | Cs2 | -733.986 | -11.593 |
| Cs3 | 722.559 | Cs3 | -733.934 | -11.375 |
| Cs4 | 722.535 | Cs4 | -733.922 | -11.387 |
| Cs5 | 722.617 | Cs5 | -733.802 | -11.185 |
| Cs6 | 722.509 | Cs1 | -733.873 | -11.364 |
| Au1 | 90.269 | Au1 | -456.037 | -365.768 |
| Au2 | 90.448 | Au2 | -456.155 | -365.707 |
| Au3 | 90.714 | Au3 | -456.107 | -365.393 |
| Au4 | 90.484 | Au4 | -456.129 | -365.645 |

### Cs2ZnCl4, a competing phase

Within 0.02 Å its space group is Pnma, and its cell of 28 atoms has these vectors in Å, which fix x, y and z: a₁ = (0.0000, -7.2814, 0.0000); a₂ = (-9.7307, 0.0000, 0.0000); a₃ = (0.0000, 0.0000, -12.6910). Each atom's number in VASP's tables for this cell (a supercell has its own), its site and its fractional coordinates are:

(This output is printed above, under “NMR shieldings of Cs6KTlZn6Au4Cl24, polymorph F1”.)

(This table is printed above, under “NMR shieldings of Cs6KTlZn6Au4Cl24, polymorph F1”.)

The ground state in r²SCAN, on a 3×3×2 mesh, where the highest filled level is at -0.5035 and the lowest empty one at 4.9203 eV. Its core levels, by atom, are:

```
       N       E                     dE             d eps       ncg     rms          rms(c)
DAV:   9    -0.400964697825E+03    0.20857E-05   -0.39761E-06  1773   0.235E-02
   1 F= -.40096470E+03 E0= -.40096470E+03  d E =-.272475E-24

the core state eigenenergies are
   1-  1s  -2776.3856  2s   -254.4062  2p   -193.2967
   2-  1s  -2776.3856  2s   -254.4062  2p   -193.2967
   3-  1s  -2776.3856  2s   -254.4062  2p   -193.2967
   4-  1s  -2776.3856  2s   -254.4062  2p   -193.2967
   5-  1s  -2776.2707  2s   -254.3040  2p   -193.1934
   6-  1s  -2776.2707  2s   -254.3040  2p   -193.1934
   7-  1s  -2776.2707  2s   -254.3040  2p   -193.1934
   8-  1s  -2776.2707  2s   -254.3040  2p   -193.1934
   9-  1s  -2776.2111  2s   -254.2459  2p   -193.1352
  10-  1s  -2776.2111  2s   -254.2459  2p   -193.1352
  11-  1s  -2776.2111  2s   -254.2459  2p   -193.1352
  12-  1s  -2776.2111  2s   -254.2459  2p   -193.1352
  13-  1s  -2776.2111  2s   -254.2459  2p   -193.1352
  14-  1s  -2776.2111  2s   -254.2459  2p   -193.1352
  15-  1s  -2776.2111  2s   -254.2459  2p   -193.1352
  16-  1s  -2776.2111  2s   -254.2459  2p   -193.1352
  17-  1s  -9583.1391  2s  -1173.2618  2p  -1020.1753  3s   -132.1919  3p    -85.5927
  18-  1s  -9583.1391  2s  -1173.2618  2p  -1020.1753  3s   -132.1919  3p    -85.5927
  19-  1s  -9583.1391  2s  -1173.2618  2p  -1020.1753  3s   -132.1919  3p    -85.5927
  20-  1s  -9583.1391  2s  -1173.2618  2p  -1020.1753  3s   -132.1919  3p    -85.5927
  21-  1s -35916.8497  2s  -5656.9312  2p  -5080.5680  3s  -1182.7993  3p   -996.1503
       3d   -722.5175  4s   -223.1553  4p   -162.8826  4d    -74.5826
  22-  1s -35916.8497  2s  -5656.9312  2p  -5080.5680  3s  -1182.7993  3p   -996.1503
       3d   -722.5175  4s   -223.1553  4p   -162.8826  4d    -74.5826
  23-  1s -35916.8497  2s  -5656.9312  2p  -5080.5680  3s  -1182.7993  3p   -996.1503
       3d   -722.5175  4s   -223.1553  4p   -162.8826  4d    -74.5826
  24-  1s -35916.8497  2s  -5656.9312  2p  -5080.5680  3s  -1182.7993  3p   -996.1503
       3d   -722.5175  4s   -223.1553  4p   -162.8826  4d    -74.5826
  25-  1s -35916.3758  2s  -5656.4623  2p  -5080.0984  3s  -1182.3400  3p   -995.6909
       3d   -722.0570  4s   -222.7124  4p   -162.4414  4d    -74.1454
  26-  1s -35916.3758  2s  -5656.4623  2p  -5080.0984  3s  -1182.3400  3p   -995.6909
       3d   -722.0570  4s   -222.7124  4p   -162.4414  4d    -74.1454
  27-  1s -35916.3758  2s  -5656.4623  2p  -5080.0984  3s  -1182.3400  3p   -995.6909
       3d   -722.0570  4s   -222.7124  4p   -162.4414  4d    -74.1454
  28-  1s -35916.3758  2s  -5656.4623  2p  -5080.0984  3s  -1182.3400  3p   -995.6909
       3d   -722.0570  4s   -222.7124  4p   -162.4414  4d    -74.1454
```

The ground state in LAK, on a 3×3×2 mesh, where the highest filled level is at -0.5471 and the lowest empty one at 4.9488 eV. Its core levels, by atom, are:

```
       N       E                     dE             d eps       ncg     rms          rms(c)
DAV:   9     0.291948674372E+03    0.34816E-05   -0.21851E-05  2295   0.704E-02
   1 F= 0.29194867E+03 E0= 0.29194867E+03  d E =-.661867E-16

the core state eigenenergies are
   1-  1s  -2781.2849  2s   -257.1406  2p   -195.8819
   2-  1s  -2781.2849  2s   -257.1406  2p   -195.8819
   3-  1s  -2781.2849  2s   -257.1406  2p   -195.8819
   4-  1s  -2781.2849  2s   -257.1406  2p   -195.8819
   5-  1s  -2781.1474  2s   -257.0167  2p   -195.7570
   6-  1s  -2781.1474  2s   -257.0167  2p   -195.7570
   7-  1s  -2781.1474  2s   -257.0167  2p   -195.7570
   8-  1s  -2781.1474  2s   -257.0167  2p   -195.7570
   9-  1s  -2781.0818  2s   -256.9530  2p   -195.6931
  10-  1s  -2781.0818  2s   -256.9530  2p   -195.6931
  11-  1s  -2781.0818  2s   -256.9530  2p   -195.6931
  12-  1s  -2781.0818  2s   -256.9530  2p   -195.6931
  13-  1s  -2781.0818  2s   -256.9530  2p   -195.6931
  14-  1s  -2781.0818  2s   -256.9530  2p   -195.6931
  15-  1s  -2781.0818  2s   -256.9530  2p   -195.6931
  16-  1s  -2781.0818  2s   -256.9530  2p   -195.6931
  17-  1s  -9594.8724  2s  -1178.8090  2p  -1026.4404  3s   -134.8363  3p    -87.8705
  18-  1s  -9594.8724  2s  -1178.8090  2p  -1026.4404  3s   -134.8363  3p    -87.8705
  19-  1s  -9594.8724  2s  -1178.8090  2p  -1026.4404  3s   -134.8363  3p    -87.8705
  20-  1s  -9594.8724  2s  -1178.8090  2p  -1026.4404  3s   -134.8363  3p    -87.8705
  21-  1s -35942.5996  2s  -5671.6133  2p  -5096.4672  3s  -1188.7240  3p  -1002.2896
       3d   -729.4943  4s   -226.2675  4p   -165.8783  4d    -77.0981
  22-  1s -35942.5996  2s  -5671.6133  2p  -5096.4672  3s  -1188.7240  3p  -1002.2896
       3d   -729.4943  4s   -226.2675  4p   -165.8783  4d    -77.0981
  23-  1s -35942.5996  2s  -5671.6133  2p  -5096.4672  3s  -1188.7240  3p  -1002.2896
       3d   -729.4943  4s   -226.2675  4p   -165.8783  4d    -77.0981
  24-  1s -35942.5996  2s  -5671.6133  2p  -5096.4672  3s  -1188.7240  3p  -1002.2896
       3d   -729.4943  4s   -226.2675  4p   -165.8783  4d    -77.0981
  25-  1s -35942.0901  2s  -5671.1101  2p  -5095.9630  3s  -1188.2318  3p  -1001.7974
       3d   -729.0009  4s   -225.7943  4p   -165.4069  4d    -76.6312
  26-  1s -35942.0901  2s  -5671.1101  2p  -5095.9630  3s  -1188.2318  3p  -1001.7974
       3d   -729.0009  4s   -225.7943  4p   -165.4069  4d    -76.6312
  27-  1s -35942.0901  2s  -5671.1101  2p  -5095.9630  3s  -1188.2318  3p  -1001.7974
       3d   -729.0009  4s   -225.7943  4p   -165.4069  4d    -76.6312
  28-  1s -35942.0901  2s  -5671.1101  2p  -5095.9630  3s  -1188.2318  3p  -1001.7974
       3d   -729.0009  4s   -225.7943  4p   -165.4069  4d    -76.6312
```

A level's depth is the highest filled level less its own energy:

| Site | Shell | Depth in r²SCAN (eV) | Depth in LAK (eV) |
| --- | --- | --- | --- |
| Cl1 | 2p | 192.793 | 195.335 |
| Cl2 | 2p | 192.690 | 195.210 |
| Cl3 | 2p | 192.632 | 195.146 |
| Zn1 | 2p | 1019.672 | 1025.893 |
| Cs1 | 3d | 722.014 | 728.947 |
| Cs2 | 3d | 721.553 | 728.454 |

Its holes are made in a supercell of 56 atoms, in which a hole's images lie at least 12.2 Å away. The electron leaves the cell, whose charge a uniform background cancels.

The charge's images are screened by the electrons' permittivity, which r²SCAN gives, for independent particles and at zero frequency, as:

```
  frequency dependent      REAL DIELECTRIC FUNCTION (independent particle, no local field effects) density-density
     E(ev)        X           Y           Z          XY          YZ          ZX
  --------------------------------------------------------------------------------------------------------------
    0.000000    2.893042    2.847548    2.846612    0.000000    0.000000    0.000000
```

With it, Ewald's sum for a point charge in this supercell gives 0.592 eV, which the images have taken off the hole's energy and is added back.

A hole in Cl1's 2p shell, on a 2×2×2 mesh. The settings with the hole are below, and then the last cycles without it and with it.

```
ENCUT = 450
LREAL = Auto
NBANDS = 241
ISMEAR = 0
SIGMA = 0.03
METAGGA = R2SCAN
ICORELEVEL = 2
CLNT = 1
CLN = 2
CLL = 1
CLZ = 1
NELECT = 464.0

       N       E                     dE             d eps       ncg     rms          rms(c)
DAV:   6    -0.774936281717E+03   -0.17866E-03   -0.95065E-04  4050   0.130E-01    0.359E-02
DAV:   7    -0.774936319174E+03   -0.37457E-04   -0.14433E-04  2250   0.631E-02
   1 F= -.77493632E+03 E0= -.77493632E+03  d E =-.333125E-25
the core state eigenenergies are
   1-  1s  -2777.0256  2s   -255.0477  2p   -193.9381

       N       E                     dE             d eps       ncg     rms          rms(c)
DAV:  14    -0.861316453225E+03    0.15197E-03   -0.11779E-03  4170   0.133E-01    0.769E-02
DAV:  15    -0.861316481423E+03   -0.28198E-04   -0.46026E-04  3315   0.779E-02
   1 F= -.86131648E+03 E0= -.86131648E+03  d E =-.347512E-15
```

VASP's list of core levels for the supercell without the hole has it at -193.9381 eV. So the hole adds (-861.316) − (-774.936) + (-193.938) + 0.592 = -279.727 eV to the level's depth.

A hole in Cl3's 2p shell, on a 2×2×2 mesh. The settings with the hole are below, and then the last cycles without it and with it.

```
ENCUT = 450
LREAL = Auto
NBANDS = 241
ISMEAR = 0
SIGMA = 0.03
METAGGA = R2SCAN
ICORELEVEL = 2
CLNT = 1
CLN = 2
CLL = 1
CLZ = 1
NELECT = 464.0

       N       E                     dE             d eps       ncg     rms          rms(c)
DAV:   6    -0.774935476060E+03   -0.17035E-03   -0.92689E-04  5100   0.145E-01    0.385E-02
DAV:   7    -0.774935527793E+03   -0.51733E-04   -0.16760E-04  3090   0.719E-02
   1 F= -.77493553E+03 E0= -.77493553E+03  d E =-.296145E-25
the core state eigenenergies are
   1-  1s  -2776.8516  2s   -254.8877  2p   -193.7769

       N       E                     dE             d eps       ncg     rms          rms(c)
DAV:  14    -0.861492448245E+03   -0.31367E-04   -0.84781E-04  4560   0.106E-01    0.677E-02
DAV:  15    -0.861492450714E+03   -0.24685E-05   -0.61353E-05  2640   0.211E-02
   1 F= -.86149245E+03 E0= -.86149245E+03  d E =-.364323E-17
```

VASP's list of core levels for the supercell without the hole has it at -193.7769 eV. So the hole adds (-861.492) − (-774.936) + (-193.777) + 0.592 = -279.742 eV to the level's depth.

A hole in Zn1's 2p shell, on a 2×2×2 mesh. The settings with the hole are below, and then the last cycles without it and with it.

```
ENCUT = 450
LREAL = Auto
NBANDS = 241
ISMEAR = 0
SIGMA = 0.03
METAGGA = R2SCAN
ICORELEVEL = 2
CLNT = 2
CLN = 2
CLL = 1
CLZ = 1
NELECT = 464.0

       N       E                     dE             d eps       ncg     rms          rms(c)
DAV:   7    -0.774946728607E+03   -0.10008E-03   -0.21636E-04  2775   0.710E-02    0.138E-02
DAV:   8    -0.774946726187E+03    0.24199E-05   -0.48401E-05  1905   0.535E-02
   1 F= -.77494673E+03 E0= -.77494673E+03  d E =-.123030E-10
the core state eigenenergies are
  33-  1s  -9583.7908  2s  -1173.9056  2p  -1020.8212  3s   -132.7971  3p    -86.1969

       N       E                     dE             d eps       ncg     rms          rms(c)
DAV:  14    -0.108762766074E+04   -0.16612E-04   -0.56892E-04  3645   0.774E-02    0.508E-02
DAV:  15    -0.108762764690E+04    0.13848E-04   -0.62533E-05  2025   0.329E-02
   1 F= -.10876276E+04 E0= -.10876276E+04  d E =-.192720E-12
```

VASP's list of core levels for the supercell without the hole has it at -1020.8212 eV. So the hole adds (-1087.628) − (-774.947) + (-1020.821) + 0.592 = -1332.910 eV to the level's depth.

A hole in Cs1's 3d shell, on a 2×2×2 mesh. The settings with the hole are below, and then the last cycles without it and with it.

```
ENCUT = 450
LREAL = Auto
NBANDS = 241
ISMEAR = 0
SIGMA = 0.03
METAGGA = R2SCAN
ICORELEVEL = 2
CLNT = 3
CLN = 3
CLL = 2
CLZ = 1
NELECT = 464.0

       N       E                     dE             d eps       ncg     rms          rms(c)
DAV:   7    -0.776622339005E+03   -0.58501E-04   -0.18657E-04  2400   0.816E-02    0.284E-02
DAV:   8    -0.776622339391E+03   -0.38536E-06   -0.82950E-05  2295   0.491E-02
   1 F= -.77662234E+03 E0= -.77662234E+03  d E =-.114437E-10
the core state eigenenergies are
  41-  1s -35917.4576  2s  -5657.5385  2p  -5081.1754  3s  -1183.4057  3p   -996.7567
       3d   -723.1240  4s   -223.7604  4p   -163.4876  4d    -75.1873

       N       E                     dE             d eps       ncg     rms          rms(c)
DAV:  22    -0.787831215206E+03    0.80357E-04   -0.30669E-04  3255   0.441E-02    0.117E-01
DAV:  23    -0.787831201827E+03    0.13379E-04   -0.69581E-05  2340   0.294E-02
   1 F= -.78783120E+03 E0= -.78783120E+03  d E =-.988196E-27
```

VASP's list of core levels for the supercell without the hole has it at -723.1240 eV. So the hole adds (-787.831) − (-776.622) + (-723.124) + 0.592 = -733.741 eV to the level's depth.

A hole in Cs2's 3d shell, on a 2×2×2 mesh. The settings with the hole are below, and then the last cycles without it and with it.

```
ENCUT = 450
LREAL = Auto
NBANDS = 241
ISMEAR = 0
SIGMA = 0.03
METAGGA = R2SCAN
ICORELEVEL = 2
CLNT = 3
CLN = 3
CLL = 2
CLZ = 1
NELECT = 464.0

       N       E                     dE             d eps       ncg     rms          rms(c)
DAV:   7    -0.776626159660E+03   -0.70323E-04   -0.23393E-04  2520   0.705E-02    0.298E-02
DAV:   8    -0.776626152907E+03    0.67528E-05   -0.77967E-05  2145   0.580E-02
   1 F= -.77662615E+03 E0= -.77662615E+03  d E =-.297752E-25
the core state eigenenergies are
  41-  1s -35916.9854  2s  -5657.0713  2p  -5080.7075  3s  -1182.9480  3p   -996.2990
       3d   -722.6652  4s   -223.3190  4p   -163.0479  4d    -74.7516

       N       E                     dE             d eps       ncg     rms          rms(c)
DAV:  39    -0.788401246493E+03    0.84277E-04   -0.11887E-04  2460   0.527E-02    0.165E-01
DAV:  40    -0.788401227819E+03    0.18675E-04   -0.20728E-04  2745   0.274E-02
   1 F= -.78840123E+03 E0= -.78840123E+03  d E =-.213769E-16
```

VASP's list of core levels for the supercell without the hole has it at -722.6652 eV. So the hole adds (-788.401) − (-776.626) + (-722.665) + 0.592 = -733.849 eV to the level's depth.

| Site | Depth (eV) | Hole taken from | What it adds (eV) | Sum (eV) |
| --- | --- | --- | --- | --- |
| Cl1 | 192.793 | Cl1 | -279.727 | -86.933 |
| Cl2 | 192.690 | Cl3 | -279.742 | -87.052 |
| Cl3 | 192.632 | Cl3 | -279.742 | -87.110 |
| Zn1 | 1019.672 | Zn1 | -1332.910 | -313.239 |
| Cs1 | 722.014 | Cs1 | -733.741 | -11.727 |
| Cs2 | 721.553 | Cs2 | -733.849 | -12.295 |

### ZnCl2, a competing phase

Within 0.02 Å its space group is P42/nmc, and its cell of 6 atoms has these vectors in Å, which fix x, y and z: a₁ = (3.6578, 0.0000, 0.0000); a₂ = (0.0000, 3.6578, 0.0000); a₃ = (0.0000, 0.0000, 10.5681). Each atom's number in VASP's tables for this cell (a supercell has its own), its site and its fractional coordinates are:

```
  1 Cl1   0.00000 0.50000 0.12787
  2 Cl1   0.50000 0.00000 0.37213
  3 Cl1   0.50000 0.00000 0.87213
  4 Cl1   0.00000 0.50000 0.62787
  5 Zn1   0.50000 0.50000 0.00000
  6 Zn1   0.00000 0.00000 0.50000
```

| Site | Atoms in the cell | Neighbours (within 1.2 times either atom's nearest, as they are or scaled by covalent radii, with no atom but hydrogen between; a cation among anions lists only those) |
| --- | --- | --- |
| Cl1 | 4 | 2 Zn at 2.27 Å |
| Zn1 | 2 | 4 Cl at 2.27 Å |

The ground state in r²SCAN, on a 6×6×2 mesh, where the highest filled level is at -0.2979 and the lowest empty one at 4.1854 eV. Its core levels, by atom, are:

```
       N       E                     dE             d eps       ncg     rms          rms(c)
DAV:  10    -0.501169532424E+02    0.33343E-06   -0.46868E-08  1840   0.393E-03
   1 F= -.50116953E+02 E0= -.50116953E+02  d E =-.320355E-11

the core state eigenenergies are
   1-  1s  -2776.7093  2s   -254.7272  2p   -193.6180
   2-  1s  -2776.7093  2s   -254.7272  2p   -193.6180
   3-  1s  -2776.7093  2s   -254.7272  2p   -193.6180
   4-  1s  -2776.7093  2s   -254.7272  2p   -193.6180
   5-  1s  -9583.3223  2s  -1173.4286  2p  -1020.3435  3s   -132.3631  3p    -85.7640
   6-  1s  -9583.3223  2s  -1173.4286  2p  -1020.3435  3s   -132.3631  3p    -85.7640
```

The ground state in LAK, on a 6×6×2 mesh, where the highest filled level is at -0.3196 and the lowest empty one at 4.4047 eV. Its core levels, by atom, are:

```
       N       E                     dE             d eps       ncg     rms          rms(c)
DAV:  11     0.230589357698E+02   -0.30945E-06   -0.99478E-08  1584   0.682E-03
   1 F= 0.23058936E+02 E0= 0.23058936E+02  d E =-.116587E-16

the core state eigenenergies are
   1-  1s  -2781.5349  2s   -257.3966  2p   -196.1373
   2-  1s  -2781.5349  2s   -257.3966  2p   -196.1373
   3-  1s  -2781.5349  2s   -257.3966  2p   -196.1373
   4-  1s  -2781.5349  2s   -257.3966  2p   -196.1373
   5-  1s  -9595.0473  2s  -1178.9681  2p  -1026.6009  3s   -134.9865  3p    -88.0201
   6-  1s  -9595.0473  2s  -1178.9681  2p  -1026.6009  3s   -134.9865  3p    -88.0201
```

A level's depth is the highest filled level less its own energy:

| Site | Shell | Depth in r²SCAN (eV) | Depth in LAK (eV) |
| --- | --- | --- | --- |
| Cl1 | 2p | 193.320 | 195.818 |
| Zn1 | 2p | 1020.046 | 1026.281 |

Its holes are made in a supercell of 48 atoms, in which a hole's images lie at least 10.3 Å away. The electron leaves the cell, whose charge a uniform background cancels.

The charge's images are screened by the electrons' permittivity, which r²SCAN gives, for independent particles and at zero frequency, as:

```
  frequency dependent      REAL DIELECTRIC FUNCTION (independent particle, no local field effects) density-density
     E(ev)        X           Y           Z          XY          YZ          ZX
  --------------------------------------------------------------------------------------------------------------
    0.000000    3.294201    3.294201    3.288407    0.000000    0.000000    0.000000
```

With it, Ewald's sum for a point charge in this supercell gives 0.601 eV, which the images have taken off the hole's energy and is added back.

A hole in Cl1's 2p shell, on a 2×2×2 mesh. The settings with the hole are below, and then the last cycles without it and with it.

```
ENCUT = 450
LREAL = Auto
NBANDS = 216
ISMEAR = 0
SIGMA = 0.03
METAGGA = R2SCAN
ICORELEVEL = 2
CLNT = 1
CLN = 2
CLL = 1
CLZ = 1
NELECT = 416.0

       N       E                     dE             d eps       ncg     rms          rms(c)
DAV:   7    -0.401013544190E+03   -0.24198E-03   -0.87682E-04  4032   0.216E-01    0.474E-02
DAV:   8    -0.401013523167E+03    0.21023E-04   -0.15448E-04  2448   0.151E-01
   1 F= -.40101352E+03 E0= -.40101352E+03  d E =-.299599E-22
the core state eigenenergies are
   1-  1s  -2777.1807  2s   -255.1986  2p   -194.0894

       N       E                     dE             d eps       ncg     rms          rms(c)
DAV:  13    -0.487472942844E+03   -0.23146E-03   -0.32260E-03  4296   0.243E-01    0.129E-01
DAV:  14    -0.487472944075E+03   -0.12315E-05   -0.22147E-04  2976   0.953E-02
   1 F= -.48747294E+03 E0= -.48747294E+03  d E =-.151401E-16
```

VASP's list of core levels for the supercell without the hole has it at -194.0894 eV. So the hole adds (-487.473) − (-401.014) + (-194.089) + 0.601 = -279.947 eV to the level's depth.

A hole in Zn1's 2p shell, on a 2×2×2 mesh. The settings with the hole are below, and then the last cycles without it and with it.

```
ENCUT = 450
LREAL = Auto
NBANDS = 216
ISMEAR = 0
SIGMA = 0.03
METAGGA = R2SCAN
ICORELEVEL = 2
CLNT = 2
CLN = 2
CLL = 1
CLZ = 1
NELECT = 416.0

       N       E                     dE             d eps       ncg     rms          rms(c)
DAV:   8    -0.401027478493E+03   -0.66733E-04   -0.87751E-05  1944   0.919E-02    0.185E-02
DAV:   9    -0.401027491614E+03   -0.13121E-04   -0.65194E-05  1896   0.926E-02
   1 F= -.40102749E+03 E0= -.40102749E+03  d E =-.389489E-14
the core state eigenenergies are
  33-  1s  -9583.7883  2s  -1173.8864  2p  -1020.8034  3s   -132.7793  3p    -86.1791

       N       E                     dE             d eps       ncg     rms          rms(c)
DAV:  19    -0.713845693984E+03   -0.46402E-04   -0.55359E-04  3560   0.677E-02    0.113E-01
DAV:  20    -0.713845684967E+03    0.90176E-05   -0.11253E-05  1920   0.317E-02
   1 F= -.71384568E+03 E0= -.71384568E+03  d E =-.243735E-21
```

VASP's list of core levels for the supercell without the hole has it at -1020.8034 eV. So the hole adds (-713.846) − (-401.027) + (-1020.803) + 0.601 = -1333.020 eV to the level's depth.

| Site | Depth (eV) | Hole taken from | What it adds (eV) | Sum (eV) |
| --- | --- | --- | --- | --- |
| Cl1 | 193.320 | Cl1 | -279.947 | -86.627 |
| Zn1 | 1020.046 | Zn1 | -1333.020 | -312.975 |

### Cs3Tl2Cl9, a competing phase

Within 0.02 Å its space group is R-3c, and its cell of 28 atoms has these vectors in Å, which fix x, y and z: a₁ = (6.3761, 3.6813, 6.0357); a₂ = (-6.3761, 3.6813, 6.0357); a₃ = (0.0000, -7.3625, 6.0357). Each atom's number in VASP's tables for this cell (a supercell has its own), its site and its fractional coordinates are:

(This output is printed above, under “NMR shieldings of Cs6KTlZn6Au4Cl24, polymorph F1”.)

(This table is printed above, under “NMR shieldings of Cs6KTlZn6Au4Cl24, polymorph F1”.)

The ground state in r²SCAN, on a 3×3×3 mesh, where the highest filled level is at -0.4440 and the lowest empty one at 2.1465 eV. Its core levels, by atom, are:

```
       N       E                     dE             d eps       ncg     rms          rms(c)
DAV:   8    -0.524761498013E+03   -0.39152E-05   -0.52916E-06  1341   0.155E-02
   1 F= -.52476150E+03 E0= -.52476150E+03  d E =-.112660E-16

the core state eigenenergies are
   1-  1s  -2776.4750  2s   -254.5062  2p   -193.3961
   2-  1s  -2776.4750  2s   -254.5062  2p   -193.3961
   3-  1s  -2776.4750  2s   -254.5062  2p   -193.3961
   4-  1s  -2776.4750  2s   -254.5062  2p   -193.3961
   5-  1s  -2776.4750  2s   -254.5062  2p   -193.3961
   6-  1s  -2776.4750  2s   -254.5062  2p   -193.3961
   7-  1s  -2776.2693  2s   -254.2898  2p   -193.1805
   8-  1s  -2776.2693  2s   -254.2898  2p   -193.1805
   9-  1s  -2776.2693  2s   -254.2898  2p   -193.1805
  10-  1s  -2776.2693  2s   -254.2898  2p   -193.1805
  11-  1s  -2776.2693  2s   -254.2898  2p   -193.1805
  12-  1s  -2776.2693  2s   -254.2898  2p   -193.1805
  13-  1s  -2776.2693  2s   -254.2898  2p   -193.1805
  14-  1s  -2776.2693  2s   -254.2898  2p   -193.1805
  15-  1s  -2776.2693  2s   -254.2898  2p   -193.1805
  16-  1s  -2776.2693  2s   -254.2898  2p   -193.1805
  17-  1s  -2776.2693  2s   -254.2898  2p   -193.1805
  18-  1s  -2776.2693  2s   -254.2898  2p   -193.1805
  19-  1s -35916.3143  2s  -5656.3972  2p  -5080.0338  3s  -1182.2679  3p   -995.6188
       3d   -721.9857  4s   -222.6283  4p   -162.3561  4d    -74.0572
  20-  1s -35916.3143  2s  -5656.3972  2p  -5080.0338  3s  -1182.2679  3p   -995.6188
       3d   -721.9857  4s   -222.6283  4p   -162.3561  4d    -74.0572
  21-  1s -35916.3143  2s  -5656.3972  2p  -5080.0338  3s  -1182.2679  3p   -995.6188
       3d   -721.9857  4s   -222.6283  4p   -162.3561  4d    -74.0572
  22-  1s -35916.3143  2s  -5656.3972  2p  -5080.0338  3s  -1182.2679  3p   -995.6188
       3d   -721.9857  4s   -222.6283  4p   -162.3561  4d    -74.0572
  23-  1s -35916.3143  2s  -5656.3972  2p  -5080.0338  3s  -1182.2679  3p   -995.6188
       3d   -721.9857  4s   -222.6283  4p   -162.3561  4d    -74.0572
  24-  1s -35916.3143  2s  -5656.3972  2p  -5080.0338  3s  -1182.2679  3p   -995.6188
       3d   -721.9857  4s   -222.6283  4p   -162.3561  4d    -74.0572
  25-  1s -85809.7238  2s -15317.9918  2p -13181.9110  3s  -3673.0403  3p  -3056.6224
       3d  -2420.1047  4s   -828.2732  4p   -625.1514  4d   -386.8854  4f   -123.1218
       5p    -76.8648
  26-  1s -85809.7238  2s -15317.9918  2p -13181.9110  3s  -3673.0403  3p  -3056.6224
       3d  -2420.1047  4s   -828.2732  4p   -625.1514  4d   -386.8854  4f   -123.1218
       5p    -76.8648
  27-  1s -85809.7238  2s -15317.9918  2p -13181.9110  3s  -3673.0403  3p  -3056.6224
       3d  -2420.1047  4s   -828.2732  4p   -625.1514  4d   -386.8854  4f   -123.1218
       5p    -76.8648
  28-  1s -85809.7238  2s -15317.9918  2p -13181.9110  3s  -3673.0403  3p  -3056.6224
       3d  -2420.1047  4s   -828.2732  4p   -625.1514  4d   -386.8854  4f   -123.1218
       5p    -76.8648
```

The ground state in LAK, on a 3×3×3 mesh, where the highest filled level is at -0.4888 and the lowest empty one at 2.2909 eV. Its core levels, by atom, are:

```
       N       E                     dE             d eps       ncg     rms          rms(c)
DAV:  10     0.400690869319E+03   -0.18413E-05   -0.26719E-06  1260   0.147E-02
   1 F= 0.40069087E+03 E0= 0.40069087E+03  d E =-.547422E-21

the core state eigenenergies are
   1-  1s  -2781.2975  2s   -257.1757  2p   -195.9151
   2-  1s  -2781.2975  2s   -257.1757  2p   -195.9151
   3-  1s  -2781.2975  2s   -257.1757  2p   -195.9151
   4-  1s  -2781.2975  2s   -257.1757  2p   -195.9151
   5-  1s  -2781.2975  2s   -257.1757  2p   -195.9151
   6-  1s  -2781.2975  2s   -257.1757  2p   -195.9151
   7-  1s  -2781.1151  2s   -256.9766  2p   -195.7173
   8-  1s  -2781.1151  2s   -256.9766  2p   -195.7173
   9-  1s  -2781.1151  2s   -256.9766  2p   -195.7173
  10-  1s  -2781.1151  2s   -256.9766  2p   -195.7173
  11-  1s  -2781.1151  2s   -256.9766  2p   -195.7173
  12-  1s  -2781.1151  2s   -256.9766  2p   -195.7173
  13-  1s  -2781.1151  2s   -256.9766  2p   -195.7173
  14-  1s  -2781.1151  2s   -256.9766  2p   -195.7173
  15-  1s  -2781.1151  2s   -256.9766  2p   -195.7173
  16-  1s  -2781.1151  2s   -256.9766  2p   -195.7173
  17-  1s  -2781.1151  2s   -256.9766  2p   -195.7173
  18-  1s  -2781.1151  2s   -256.9766  2p   -195.7173
  19-  1s -35942.0313  2s  -5671.0468  2p  -5095.9004  3s  -1188.1606  3p  -1001.7263
       3d   -728.9306  4s   -225.7094  4p   -165.3207  4d    -76.5418
  20-  1s -35942.0313  2s  -5671.0468  2p  -5095.9004  3s  -1188.1606  3p  -1001.7263
       3d   -728.9306  4s   -225.7094  4p   -165.3207  4d    -76.5418
  21-  1s -35942.0313  2s  -5671.0468  2p  -5095.9004  3s  -1188.1606  3p  -1001.7263
       3d   -728.9306  4s   -225.7094  4p   -165.3207  4d    -76.5418
  22-  1s -35942.0313  2s  -5671.0468  2p  -5095.9004  3s  -1188.1606  3p  -1001.7263
       3d   -728.9306  4s   -225.7094  4p   -165.3207  4d    -76.5418
  23-  1s -35942.0313  2s  -5671.0468  2p  -5095.9004  3s  -1188.1606  3p  -1001.7263
       3d   -728.9306  4s   -225.7094  4p   -165.3207  4d    -76.5418
  24-  1s -35942.0313  2s  -5671.0468  2p  -5095.9004  3s  -1188.1606  3p  -1001.7263
       3d   -728.9306  4s   -225.7094  4p   -165.3207  4d    -76.5418
  25-  1s -85844.5410  2s -15340.1974  2p -13206.4456  3s  -3683.0841  3p  -3067.2758
       3d  -2432.0861  4s   -833.0701  4p   -629.8868  4d   -391.6926  4f   -127.3815
       5p    -78.4615
  26-  1s -85844.5410  2s -15340.1974  2p -13206.4456  3s  -3683.0841  3p  -3067.2758
       3d  -2432.0861  4s   -833.0701  4p   -629.8868  4d   -391.6926  4f   -127.3815
       5p    -78.4615
  27-  1s -85844.5410  2s -15340.1974  2p -13206.4456  3s  -3683.0841  3p  -3067.2758
       3d  -2432.0861  4s   -833.0701  4p   -629.8868  4d   -391.6926  4f   -127.3815
       5p    -78.4615
  28-  1s -85844.5410  2s -15340.1974  2p -13206.4456  3s  -3683.0841  3p  -3067.2758
       3d  -2432.0861  4s   -833.0701  4p   -629.8868  4d   -391.6926  4f   -127.3815
       5p    -78.4615
```

A level's depth is the highest filled level less its own energy:

| Site | Shell | Depth in r²SCAN (eV) | Depth in LAK (eV) |
| --- | --- | --- | --- |
| Cl1 | 2p | 192.952 | 195.426 |
| Cl2 | 2p | 192.736 | 195.228 |
| Cs1 | 3d | 721.542 | 728.442 |
| Tl1 | 4f | 122.678 | 126.893 |

Its holes are made in a supercell of 56 atoms, in which a hole's images lie at least 12.8 Å away. The electron leaves the cell, whose charge a uniform background cancels.

The charge's images are screened by the electrons' permittivity, which r²SCAN gives, for independent particles and at zero frequency, as:

```
  frequency dependent      REAL DIELECTRIC FUNCTION (independent particle, no local field effects) density-density
     E(ev)        X           Y           Z          XY          YZ          ZX
  --------------------------------------------------------------------------------------------------------------
    0.000000    3.675339    3.675339    3.470836    0.000000   -0.000000    0.000000
```

With it, Ewald's sum for a point charge in this supercell gives 0.481 eV, which the images have taken off the hole's energy and is added back.

A hole in Cl1's 2p shell, on a 2×2×2 mesh. The settings with the hole are below, and then the last cycles without it and with it.

```
ENCUT = 450
LREAL = Auto
NBANDS = 201
ISMEAR = 0
SIGMA = 0.03
METAGGA = R2SCAN
ICORELEVEL = 2
CLNT = 1
CLN = 2
CLL = 1
CLZ = 1
NELECT = 384.0

       N       E                     dE             d eps       ncg     rms          rms(c)
DAV:   5    -0.102871476640E+04   -0.87309E-04   -0.90308E-04  3210   0.640E-02    0.580E-02
DAV:   6    -0.102871480414E+04   -0.37743E-04   -0.82850E-05  1530   0.225E-02
   1 F= -.10287148E+04 E0= -.10287148E+04  d E =-.470899E-17
the core state eigenenergies are
   1-  1s  -2776.5498  2s   -254.5873  2p   -193.4767

       N       E                     dE             d eps       ncg     rms          rms(c)
DAV:  12    -0.111618302882E+04   -0.25431E-04   -0.13285E-03  2970   0.929E-02    0.781E-02
DAV:  13    -0.111618300304E+04    0.25772E-04   -0.48298E-04  2700   0.551E-02
   1 F= -.11161830E+04 E0= -.11161830E+04  d E =-.277683E-20
```

VASP's list of core levels for the supercell without the hole has it at -193.4767 eV. So the hole adds (-1116.183) − (-1028.715) + (-193.477) + 0.481 = -280.464 eV to the level's depth.

A hole in Cl2's 2p shell, on a 2×2×2 mesh. The settings with the hole are below, and then the last cycles without it and with it.

```
ENCUT = 450
LREAL = Auto
NBANDS = 201
ISMEAR = 0
SIGMA = 0.03
METAGGA = R2SCAN
ICORELEVEL = 2
CLNT = 1
CLN = 2
CLL = 1
CLZ = 1
NELECT = 384.0

       N       E                     dE             d eps       ncg     rms          rms(c)
DAV:   5    -0.102871381903E+04   -0.84671E-04   -0.88546E-04  4290   0.624E-02    0.607E-02
DAV:   6    -0.102871385965E+04   -0.40620E-04   -0.79049E-05  2040   0.219E-02
   1 F= -.10287139E+04 E0= -.10287139E+04  d E =-.419979E-17
the core state eigenenergies are
   1-  1s  -2776.3552  2s   -254.3881  2p   -193.2778

       N       E                     dE             d eps       ncg     rms          rms(c)
DAV:  13    -0.111625970488E+04    0.68019E-06   -0.76063E-04  3720   0.710E-02    0.398E-02
DAV:  14    -0.111625969521E+04    0.96687E-05   -0.23962E-04  3210   0.372E-02
   1 F= -.11162597E+04 E0= -.11162597E+04  d E =-.389816E-15
```

VASP's list of core levels for the supercell without the hole has it at -193.2778 eV. So the hole adds (-1116.260) − (-1028.714) + (-193.278) + 0.481 = -280.343 eV to the level's depth.

A hole in Cs1's 3d shell, on a 2×2×2 mesh. The settings with the hole are below, and then the last cycles without it and with it.

```
ENCUT = 450
LREAL = Auto
NBANDS = 201
ISMEAR = 0
SIGMA = 0.03
METAGGA = R2SCAN
ICORELEVEL = 2
CLNT = 2
CLN = 3
CLL = 2
CLZ = 1
NELECT = 384.0

       N       E                     dE             d eps       ncg     rms          rms(c)
DAV:   5    -0.103040080057E+04    0.26474E-03   -0.14060E-03  3165   0.917E-02    0.103E-01
DAV:   6    -0.103040078028E+04    0.20286E-04   -0.44149E-04  2715   0.458E-02
   1 F= -.10304008E+04 E0= -.10304008E+04  d E =-.388301E-17
the core state eigenenergies are
  37-  1s -35916.3873  2s  -5656.4680  2p  -5080.1050  3s  -1182.3357  3p   -995.6866
       3d   -722.0539  4s   -222.6911  4p   -162.4184  4d    -74.1183

       N       E                     dE             d eps       ncg     rms          rms(c)
DAV:   4    -0.104278808520E+04   -0.43889E-07   -0.53104E-07  1530   0.252E-03    0.273E-02
DAV:   5    -0.104278808533E+04   -0.12979E-06   -0.57578E-07  1530   0.160E-03
   1 F= -.10427881E+04 E0= -.10427881E+04  d E =-.631427E-16
```

VASP's list of core levels for the supercell without the hole has it at -722.0539 eV. So the hole adds (-1042.788) − (-1030.401) + (-722.054) + 0.481 = -733.961 eV to the level's depth.

A hole in Tl1's 4f shell, on a 2×2×2 mesh. The settings with the hole are below, and then the last cycles without it and with it.

```
ENCUT = 450
LREAL = Auto
NBANDS = 207
ISMEAR = 0
SIGMA = 0.03
NELECT = 396.0
METAGGA = R2SCAN
ICORELEVEL = 2
CLNT = 3
CLN = 4
CLL = 3
CLZ = 1

       N       E                     dE             d eps       ncg     rms          rms(c)
DAV:   5    -0.102879365211E+04   -0.10131E-03   -0.69327E-04  2310   0.976E-02    0.555E-02
DAV:   6    -0.102879370793E+04   -0.55822E-04   -0.66303E-05   970   0.230E-02
   1 F= -.10287937E+04 E0= -.10287937E+04  d E =-.377946-120
the core state eigenenergies are
  49-  1s -85809.8195  2s -15318.0905  2p -13182.0095  3s  -3673.1431  3p  -3056.7252
       3d  -2420.2071  4s   -828.3821  4p   -625.2609  4d   -386.9955  4f   -123.2324
       5p    -76.9832

       N       E                     dE             d eps       ncg     rms          rms(c)
DAV:  12    -0.127421374834E+04    0.78748E-04   -0.45350E-04  1960   0.649E-02    0.455E-02
DAV:  13    -0.127421371330E+04    0.35036E-04   -0.14471E-04  1140   0.548E-02
   1 F= -.12742137E+04 E0= -.12742137E+04  d E =-.174316E-28
```

VASP's list of core levels for the supercell without the hole has it at -123.2324 eV. So the hole adds (-1274.214) − (-1028.794) + (-123.232) + 0.481 = -368.172 eV to the level's depth.

| Site | Depth (eV) | Hole taken from | What it adds (eV) | Sum (eV) |
| --- | --- | --- | --- | --- |
| Cl1 | 192.952 | Cl1 | -280.464 | -87.512 |
| Cl2 | 192.736 | Cl2 | -280.343 | -87.606 |
| Cs1 | 721.542 | Cs1 | -733.961 | -12.419 |
| Tl1 | 122.678 | Tl1 | -368.172 | -245.494 |

### CsAuCl4, a competing phase

Within 0.02 Å its space group is C2/c, and its cell of 12 atoms has these vectors in Å, which fix x, y and z: a₁ = (0.0000, -6.1605, 0.0000); a₂ = (-6.6598, 3.0802, 0.2190); a₃ = (2.7574, 0.0000, -8.9086). Each atom's number in VASP's tables for this cell (a supercell has its own), its site and its fractional coordinates are:

(This output is printed above, under “NMR shieldings of Cs6KTlZn6Au4Cl24, polymorph F1”.)

(This table is printed above, under “NMR shieldings of Cs6KTlZn6Au4Cl24, polymorph F1”.)

The ground state in r²SCAN, on a 4×4×3 mesh, where the highest filled level is at -0.2476 and the lowest empty one at 1.7428 eV. Its core levels, by atom, are:

```
       N       E                     dE             d eps       ncg     rms          rms(c)
DAV:   9    -0.215183105434E+03   -0.10191E-05   -0.43974E-06  1768   0.543E-02
   1 F= -.21518311E+03 E0= -.21518311E+03  d E =-.839954E-37

the core state eigenenergies are
   1-  1s  -2776.8932  2s   -254.8929  2p   -193.7854
   2-  1s  -2776.8931  2s   -254.8929  2p   -193.7854
   3-  1s  -2776.8932  2s   -254.8929  2p   -193.7854
   4-  1s  -2776.8931  2s   -254.8929  2p   -193.7854
   5-  1s  -2776.8360  2s   -254.8104  2p   -193.7052
   6-  1s  -2776.8360  2s   -254.8104  2p   -193.7052
   7-  1s  -2776.8360  2s   -254.8104  2p   -193.7052
   8-  1s  -2776.8360  2s   -254.8104  2p   -193.7052
   9-  1s -35916.2707  2s  -5656.3552  2p  -5079.9916  3s  -1182.2285  3p   -995.5795
       3d   -721.9461  4s   -222.5934  4p   -162.3217  4d    -74.0239
  10-  1s -35916.2707  2s  -5656.3552  2p  -5079.9916  3s  -1182.2285  3p   -995.5795
       3d   -721.9461  4s   -222.5934  4p   -162.3217  4d    -74.0239
  11-  1s -80960.3303  2s -14326.4186  2p -12393.2345  3s  -3400.3061  3p  -2838.0080
       3d  -2239.2614  4s   -748.7370  4p   -563.3067  4d   -340.4160  4f    -92.6536
  12-  1s -80960.3303  2s -14326.4186  2p -12393.2345  3s  -3400.3061  3p  -2838.0080
       3d  -2239.2614  4s   -748.7370  4p   -563.3067  4d   -340.4160  4f    -92.6536
```

The ground state in LAK, on a 4×4×3 mesh, where the highest filled level is at -0.2934 and the lowest empty one at 1.8052 eV. Its core levels, by atom, are:

```
       N       E                     dE             d eps       ncg     rms          rms(c)
DAV:   9     0.173720556873E+03   -0.71267E-06   -0.27465E-06  1852   0.398E-02
   1 F= 0.17372056E+03 E0= 0.17372056E+03  d E =-.547206E-31

the core state eigenenergies are
   1-  1s  -2781.7421  2s   -257.5892  2p   -196.3308
   2-  1s  -2781.7421  2s   -257.5892  2p   -196.3307
   3-  1s  -2781.7421  2s   -257.5892  2p   -196.3308
   4-  1s  -2781.7421  2s   -257.5892  2p   -196.3307
   5-  1s  -2781.7125  2s   -257.5338  2p   -196.2773
   6-  1s  -2781.7125  2s   -257.5338  2p   -196.2774
   7-  1s  -2781.7125  2s   -257.5338  2p   -196.2773
   8-  1s  -2781.7125  2s   -257.5338  2p   -196.2774
   9-  1s -35942.0008  2s  -5671.0181  2p  -5095.8715  3s  -1188.1347  3p  -1001.7003
       3d   -728.9043  4s   -225.6883  4p   -165.3001  4d    -76.5223
  10-  1s -35942.0008  2s  -5671.0181  2p  -5095.8715  3s  -1188.1347  3p  -1001.7003
       3d   -728.9043  4s   -225.6883  4p   -165.3001  4d    -76.5223
  11-  1s -80994.4945  2s -14348.0434  2p -12416.9419  3s  -3410.0346  3p  -2848.2834
       3d  -2250.8606  4s   -753.4094  4p   -567.9212  4d   -345.0750  4f    -96.6740
  12-  1s -80994.4944  2s -14348.0433  2p -12416.9418  3s  -3410.0345  3p  -2848.2833
       3d  -2250.8605  4s   -753.4093  4p   -567.9211  4d   -345.0749  4f    -96.6739
```

A level's depth is the highest filled level less its own energy:

| Site | Shell | Depth in r²SCAN (eV) | Depth in LAK (eV) |
| --- | --- | --- | --- |
| Cl1 | 2p | 193.538 | 196.037 |
| Cl2 | 2p | 193.458 | 195.984 |
| Cs1 | 3d | 721.698 | 728.611 |
| Au1 | 4f | 92.406 | 96.381 |

Its holes are made in a supercell of 36 atoms, in which a hole's images lie at least 10.0 Å away. The electron leaves the cell, whose charge a uniform background cancels.

The charge's images are screened by the electrons' permittivity, which r²SCAN gives, for independent particles and at zero frequency, as:

```
  frequency dependent      REAL DIELECTRIC FUNCTION (independent particle, no local field effects) density-density
     E(ev)        X           Y           Z          XY          YZ          ZX
  --------------------------------------------------------------------------------------------------------------
    0.000000    4.678921    4.155427    3.448894   -0.000000    0.000000   -0.061827
```

With it, Ewald's sum for a point charge in this supercell gives 0.496 eV, which the images have taken off the hole's energy and is added back.

A hole in Cl1's 2p shell, on a 3×3×2 mesh. The settings with the hole are below, and then the last cycles without it and with it.

```
ENCUT = 450
LREAL = Auto
NBANDS = 152
ISMEAR = 0
SIGMA = 0.03
METAGGA = R2SCAN
ICORELEVEL = 2
CLNT = 1
CLN = 2
CLL = 1
CLZ = 1
NELECT = 288.0

       N       E                     dE             d eps       ncg     rms          rms(c)
DAV:   6    -0.639863532661E+03   -0.40695E-04   -0.23206E-04  3128   0.510E-02    0.299E-02
DAV:   7    -0.639863547319E+03   -0.14658E-04   -0.22061E-05  1760   0.167E-02
   1 F= -.63986355E+03 E0= -.63986355E+03  d E =-.266240E-20
the core state eigenenergies are
   1-  1s  -2777.0236  2s   -255.0239  2p   -193.9164

       N       E                     dE             d eps       ncg     rms          rms(c)
DAV:  13    -0.726855044715E+03   -0.19115E-03   -0.58689E-04  3208   0.698E-02    0.345E-02
DAV:  14    -0.726855061283E+03   -0.16569E-04   -0.89995E-05  2096   0.267E-02
   1 F= -.72685506E+03 E0= -.72685506E+03  d E =-.409282E-11
```

VASP's list of core levels for the supercell without the hole has it at -193.9164 eV. So the hole adds (-726.855) − (-639.864) + (-193.916) + 0.496 = -280.412 eV to the level's depth.

A hole in Cs1's 3d shell, on a 3×3×2 mesh. The settings with the hole are below, and then the last cycles without it and with it.

```
ENCUT = 450
LREAL = Auto
NBANDS = 152
ISMEAR = 0
SIGMA = 0.03
METAGGA = R2SCAN
ICORELEVEL = 2
CLNT = 2
CLN = 3
CLL = 2
CLZ = 1
NELECT = 288.0

       N       E                     dE             d eps       ncg     rms          rms(c)
DAV:   5    -0.641558878352E+03   -0.53628E-04   -0.19104E-03  3336   0.154E-01    0.125E-01
DAV:   6    -0.641558907948E+03   -0.29596E-04   -0.33908E-04  3232   0.675E-02
   1 F= -.64155891E+03 E0= -.64155891E+03  d E =-.376263E-20
the core state eigenenergies are
  25-  1s -35916.3510  2s  -5656.4341  2p  -5080.0707  3s  -1182.3055  3p   -995.6565
       3d   -722.0233  4s   -222.6673  4p   -162.3953  4d    -74.0968

       N       E                     dE             d eps       ncg     rms          rms(c)
DAV:  57    -0.654072043083E+03    0.70663E-04   -0.67759E-04  3112   0.360E-02    0.195E-01
DAV:  58    -0.654072044229E+03   -0.11463E-05   -0.37734E-05  2016   0.146E-02
   1 F= -.65407204E+03 E0= -.65407204E+03  d E =-.150751E-25
```

VASP's list of core levels for the supercell without the hole has it at -722.0233 eV. So the hole adds (-654.072) − (-641.559) + (-722.023) + 0.496 = -734.041 eV to the level's depth.

A hole in Au1's 4f shell, on a 3×3×2 mesh. The settings with the hole are below, and then the last cycles without it and with it.

```
ENCUT = 450
LREAL = Auto
NBANDS = 156
ISMEAR = 0
SIGMA = 0.03
NELECT = 296.0
METAGGA = R2SCAN
ICORELEVEL = 2
CLNT = 3
CLN = 4
CLL = 3
CLZ = 1

       N       E                     dE             d eps       ncg     rms          rms(c)
DAV:   6    -0.639154323606E+03   -0.51913E-04   -0.38918E-04  3704   0.930E-02    0.732E-02
DAV:   7    -0.639154344632E+03   -0.21026E-04   -0.60996E-05  1888   0.715E-02
   1 F= -.63915434E+03 E0= -.63915434E+03  d E =-.133969E-64
the core state eigenenergies are
  31-  1s -80960.4871  2s -14326.5759  2p -12393.3920  3s  -3400.4595  3p  -2838.1613
       3d  -2239.4154  4s   -748.8840  4p   -563.4530  4d   -340.5616  4f    -92.7979

       N       E                     dE             d eps       ncg     rms          rms(c)
DAV:  13    -0.100365146360E+04   -0.13889E-03   -0.63321E-04  3464   0.760E-02    0.276E-01
DAV:  14    -0.100365146336E+04    0.23927E-06   -0.42497E-05  1696   0.548E-02
   1 F= -.10036515E+04 E0= -.10036515E+04  d E =-.597619E-08
```

VASP's list of core levels for the supercell without the hole has it at -92.7979 eV. So the hole adds (-1003.651) − (-639.154) + (-92.798) + 0.496 = -456.799 eV to the level's depth.

| Site | Depth (eV) | Hole taken from | What it adds (eV) | Sum (eV) |
| --- | --- | --- | --- | --- |
| Cl1 | 193.538 | Cl1 | -280.412 | -86.874 |
| Cl2 | 193.458 | Cl1 | -280.412 | -86.955 |
| Cs1 | 721.698 | Cs1 | -734.041 | -12.342 |
| Au1 | 92.406 | Au1 | -456.799 | -364.393 |

### K2ZnCl4, a competing phase

Within 0.02 Å its space group is Pna21, and its cell of 84 atoms has these vectors in Å, which fix x, y and z: a₁ = (0.0000, 0.0000, -7.1232); a₂ = (0.0000, -12.1937, 0.0000); a₃ = (-26.4015, 0.0000, 0.0000). Each atom's number in VASP's tables for this cell (a supercell has its own), its site and its fractional coordinates are:

(This output is printed above, under “Field gradients at the nuclei of Cs6KTlZn6Au4Cl24, polymorph F1”.)

(This table is printed above, under “Field gradients at the nuclei of Cs6KTlZn6Au4Cl24, polymorph F1”.)

The ground state in r²SCAN, on a 3×2×1 mesh, where the highest filled level is at -0.5119 and the lowest empty one at 4.8593 eV. Its core levels, by atom, are:

```
       N       E                     dE             d eps       ncg     rms          rms(c)
DAV:  10    -0.759947832859E+03    0.85520E-05   -0.73485E-06  2640   0.374E-02
   1 F= -.75994783E+03 E0= -.75994783E+03  d E =-.165210E-24

the core state eigenenergies are
   1-  1s  -2776.2151  2s   -254.2489  2p   -193.1382
   2-  1s  -2776.2151  2s   -254.2489  2p   -193.1382
   3-  1s  -2776.2151  2s   -254.2489  2p   -193.1382
   4-  1s  -2776.2151  2s   -254.2489  2p   -193.1382
   5-  1s  -2776.2948  2s   -254.3346  2p   -193.2234
   6-  1s  -2776.2948  2s   -254.3346  2p   -193.2234
   7-  1s  -2776.2948  2s   -254.3346  2p   -193.2234
   8-  1s  -2776.2948  2s   -254.3346  2p   -193.2234
   9-  1s  -2776.2204  2s   -254.2596  2p   -193.1485
  10-  1s  -2776.2204  2s   -254.2596  2p   -193.1485
  11-  1s  -2776.2204  2s   -254.2596  2p   -193.1485
  12-  1s  -2776.2204  2s   -254.2596  2p   -193.1485
  13-  1s  -2776.2591  2s   -254.2946  2p   -193.1838
  14-  1s  -2776.2591  2s   -254.2946  2p   -193.1838
  15-  1s  -2776.2591  2s   -254.2946  2p   -193.1838
  16-  1s  -2776.2591  2s   -254.2946  2p   -193.1838
  17-  1s  -2776.2700  2s   -254.3032  2p   -193.1925
  18-  1s  -2776.2700  2s   -254.3032  2p   -193.1925
  19-  1s  -2776.2700  2s   -254.3032  2p   -193.1925
  20-  1s  -2776.2700  2s   -254.3032  2p   -193.1925
  21-  1s  -2776.3031  2s   -254.3363  2p   -193.2257
  22-  1s  -2776.3031  2s   -254.3363  2p   -193.2257
  23-  1s  -2776.3031  2s   -254.3363  2p   -193.2257
  24-  1s  -2776.3031  2s   -254.3363  2p   -193.2257
  25-  1s  -2776.3807  2s   -254.4145  2p   -193.3038
  26-  1s  -2776.3807  2s   -254.4145  2p   -193.3038
  27-  1s  -2776.3807  2s   -254.4145  2p   -193.3038
  28-  1s  -2776.3807  2s   -254.4145  2p   -193.3038
  29-  1s  -2776.2695  2s   -254.3070  2p   -193.1960
  30-  1s  -2776.2695  2s   -254.3070  2p   -193.1960
  31-  1s  -2776.2695  2s   -254.3070  2p   -193.1960
  32-  1s  -2776.2695  2s   -254.3070  2p   -193.1960
  33-  1s  -2776.1980  2s   -254.2414  2p   -193.1299
  34-  1s  -2776.1980  2s   -254.2414  2p   -193.1299
  35-  1s  -2776.1980  2s   -254.2414  2p   -193.1299
  36-  1s  -2776.1980  2s   -254.2414  2p   -193.1299
  37-  1s  -2776.3076  2s   -254.3425  2p   -193.2317
  38-  1s  -2776.3076  2s   -254.3425  2p   -193.2317
  39-  1s  -2776.3076  2s   -254.3425  2p   -193.2317
  40-  1s  -2776.3076  2s   -254.3425  2p   -193.2317
  41-  1s  -2776.2518  2s   -254.2961  2p   -193.1845
  42-  1s  -2776.2518  2s   -254.2961  2p   -193.1845
  43-  1s  -2776.2518  2s   -254.2961  2p   -193.1845
  44-  1s  -2776.2518  2s   -254.2961  2p   -193.1845
  45-  1s  -2776.2053  2s   -254.2463  2p   -193.1349
  46-  1s  -2776.2053  2s   -254.2463  2p   -193.1349
  47-  1s  -2776.2053  2s   -254.2463  2p   -193.1349
  48-  1s  -2776.2053  2s   -254.2463  2p   -193.1349
  49-  1s  -3552.8107  2s   -357.3178  2p   -284.2714
  50-  1s  -3552.8107  2s   -357.3178  2p   -284.2714
  51-  1s  -3552.8107  2s   -357.3178  2p   -284.2714
  52-  1s  -3552.8107  2s   -357.3178  2p   -284.2714
  53-  1s  -3553.2768  2s   -357.7730  2p   -284.7278
  54-  1s  -3553.2768  2s   -357.7730  2p   -284.7278
  55-  1s  -3553.2768  2s   -357.7730  2p   -284.7278
  56-  1s  -3553.2768  2s   -357.7730  2p   -284.7278
  57-  1s  -3552.9240  2s   -357.4273  2p   -284.3814
  58-  1s  -3552.9240  2s   -357.4273  2p   -284.3814
  59-  1s  -3552.9240  2s   -357.4273  2p   -284.3814
  60-  1s  -3552.9240  2s   -357.4273  2p   -284.3814
  61-  1s  -3553.1409  2s   -357.6419  2p   -284.5962
  62-  1s  -3553.1409  2s   -357.6419  2p   -284.5962
  63-  1s  -3553.1409  2s   -357.6419  2p   -284.5962
  64-  1s  -3553.1409  2s   -357.6419  2p   -284.5962
  65-  1s  -3552.9814  2s   -357.4824  2p   -284.4367
  66-  1s  -3552.9814  2s   -357.4824  2p   -284.4367
  67-  1s  -3552.9814  2s   -357.4824  2p   -284.4367
  68-  1s  -3552.9814  2s   -357.4824  2p   -284.4367
  69-  1s  -3553.4122  2s   -357.9062  2p   -284.8612
  70-  1s  -3553.4122  2s   -357.9062  2p   -284.8612
  71-  1s  -3553.4122  2s   -357.9062  2p   -284.8612
  72-  1s  -3553.4122  2s   -357.9062  2p   -284.8612
  73-  1s  -9583.1094  2s  -1173.2269  2p  -1020.1408  3s   -132.1626  3p    -85.5637
  74-  1s  -9583.1094  2s  -1173.2269  2p  -1020.1408  3s   -132.1626  3p    -85.5637
  75-  1s  -9583.1094  2s  -1173.2269  2p  -1020.1408  3s   -132.1626  3p    -85.5637
  76-  1s  -9583.1094  2s  -1173.2269  2p  -1020.1408  3s   -132.1626  3p    -85.5637
  77-  1s  -9583.1886  2s  -1173.3112  2p  -1020.2247  3s   -132.2441  3p    -85.6451
  78-  1s  -9583.1886  2s  -1173.3112  2p  -1020.2247  3s   -132.2441  3p    -85.6451
  79-  1s  -9583.1886  2s  -1173.3112  2p  -1020.2247  3s   -132.2441  3p    -85.6451
  80-  1s  -9583.1886  2s  -1173.3112  2p  -1020.2247  3s   -132.2441  3p    -85.6451
  81-  1s  -9583.1466  2s  -1173.2626  2p  -1020.1767  3s   -132.1974  3p    -85.5985
  82-  1s  -9583.1466  2s  -1173.2626  2p  -1020.1767  3s   -132.1974  3p    -85.5985
  83-  1s  -9583.1466  2s  -1173.2626  2p  -1020.1767  3s   -132.1974  3p    -85.5985
  84-  1s  -9583.1466  2s  -1173.2626  2p  -1020.1767  3s   -132.1974  3p    -85.5985
```

The ground state in LAK, on a 3×2×1 mesh, where the highest filled level is at -0.5844 and the lowest empty one at 4.8565 eV. Its core levels, by atom, are:

```
       N       E                     dE             d eps       ncg     rms          rms(c)
DAV:   9     0.360427852081E+02    0.13742E-04   -0.71791E-05  3750   0.542E-02
   1 F= 0.36042785E+02 E0= 0.36042785E+02  d E =-.228104E-17

the core state eigenenergies are
   1-  1s  -2781.1301  2s   -256.9991  2p   -195.7393
   2-  1s  -2781.1301  2s   -256.9991  2p   -195.7393
   3-  1s  -2781.1301  2s   -256.9991  2p   -195.7393
   4-  1s  -2781.1301  2s   -256.9991  2p   -195.7393
   5-  1s  -2781.2014  2s   -257.0749  2p   -195.8148
   6-  1s  -2781.2014  2s   -257.0749  2p   -195.8148
   7-  1s  -2781.2014  2s   -257.0749  2p   -195.8148
   8-  1s  -2781.2014  2s   -257.0749  2p   -195.8148
   9-  1s  -2781.1323  2s   -257.0037  2p   -195.7438
  10-  1s  -2781.1323  2s   -257.0037  2p   -195.7438
  11-  1s  -2781.1323  2s   -257.0037  2p   -195.7438
  12-  1s  -2781.1323  2s   -257.0037  2p   -195.7438
  13-  1s  -2781.1726  2s   -257.0414  2p   -195.7817
  14-  1s  -2781.1726  2s   -257.0414  2p   -195.7817
  15-  1s  -2781.1726  2s   -257.0414  2p   -195.7817
  16-  1s  -2781.1726  2s   -257.0414  2p   -195.7817
  17-  1s  -2781.1752  2s   -257.0413  2p   -195.7818
  18-  1s  -2781.1752  2s   -257.0413  2p   -195.7818
  19-  1s  -2781.1752  2s   -257.0413  2p   -195.7818
  20-  1s  -2781.1752  2s   -257.0413  2p   -195.7818
  21-  1s  -2781.2108  2s   -257.0769  2p   -195.8174
  22-  1s  -2781.2108  2s   -257.0769  2p   -195.8174
  23-  1s  -2781.2108  2s   -257.0769  2p   -195.8174
  24-  1s  -2781.2108  2s   -257.0769  2p   -195.8174
  25-  1s  -2781.2947  2s   -257.1617  2p   -195.9021
  26-  1s  -2781.2947  2s   -257.1617  2p   -195.9021
  27-  1s  -2781.2947  2s   -257.1617  2p   -195.9021
  28-  1s  -2781.2947  2s   -257.1617  2p   -195.9021
  29-  1s  -2781.1836  2s   -257.0564  2p   -195.7964
  30-  1s  -2781.1836  2s   -257.0564  2p   -195.7964
  31-  1s  -2781.1836  2s   -257.0564  2p   -195.7964
  32-  1s  -2781.1836  2s   -257.0564  2p   -195.7964
  33-  1s  -2781.1077  2s   -256.9858  2p   -195.7253
  34-  1s  -2781.1077  2s   -256.9858  2p   -195.7253
  35-  1s  -2781.1077  2s   -256.9858  2p   -195.7253
  36-  1s  -2781.1077  2s   -256.9858  2p   -195.7253
  37-  1s  -2781.2253  2s   -257.0931  2p   -195.8334
  38-  1s  -2781.2253  2s   -257.0931  2p   -195.8334
  39-  1s  -2781.2253  2s   -257.0931  2p   -195.8334
  40-  1s  -2781.2253  2s   -257.0931  2p   -195.8334
  41-  1s  -2781.1647  2s   -257.0411  2p   -195.7808
  42-  1s  -2781.1647  2s   -257.0411  2p   -195.7808
  43-  1s  -2781.1647  2s   -257.0411  2p   -195.7808
  44-  1s  -2781.1647  2s   -257.0411  2p   -195.7808
  45-  1s  -2781.1096  2s   -256.9837  2p   -195.7236
  46-  1s  -2781.1096  2s   -256.9837  2p   -195.7236
  47-  1s  -2781.1096  2s   -256.9837  2p   -195.7236
  48-  1s  -2781.1096  2s   -256.9837  2p   -195.7236
  49-  1s  -3558.8544  2s   -360.3148  2p   -287.3110
  50-  1s  -3558.8544  2s   -360.3148  2p   -287.3110
  51-  1s  -3558.8544  2s   -360.3148  2p   -287.3110
  52-  1s  -3558.8544  2s   -360.3148  2p   -287.3110
  53-  1s  -3559.3366  2s   -360.7870  2p   -287.7842
  54-  1s  -3559.3366  2s   -360.7870  2p   -287.7842
  55-  1s  -3559.3366  2s   -360.7870  2p   -287.7842
  56-  1s  -3559.3366  2s   -360.7870  2p   -287.7842
  57-  1s  -3558.9721  2s   -360.4287  2p   -287.4253
  58-  1s  -3558.9721  2s   -360.4287  2p   -287.4253
  59-  1s  -3558.9721  2s   -360.4287  2p   -287.4253
  60-  1s  -3558.9721  2s   -360.4287  2p   -287.4253
  61-  1s  -3559.1938  2s   -360.6493  2p   -287.6460
  62-  1s  -3559.1938  2s   -360.6493  2p   -287.6460
  63-  1s  -3559.1938  2s   -360.6493  2p   -287.6460
  64-  1s  -3559.1938  2s   -360.6493  2p   -287.6460
  65-  1s  -3559.0279  2s   -360.4822  2p   -287.4790
  66-  1s  -3559.0279  2s   -360.4822  2p   -287.4790
  67-  1s  -3559.0279  2s   -360.4822  2p   -287.4790
  68-  1s  -3559.0279  2s   -360.4822  2p   -287.4790
  69-  1s  -3559.4738  2s   -360.9218  2p   -287.9193
  70-  1s  -3559.4738  2s   -360.9218  2p   -287.9193
  71-  1s  -3559.4738  2s   -360.9218  2p   -287.9193
  72-  1s  -3559.4738  2s   -360.9218  2p   -287.9193
  73-  1s  -9594.8707  2s  -1178.8017  2p  -1026.4335  3s   -134.8282  3p    -87.8624
  74-  1s  -9594.8707  2s  -1178.8017  2p  -1026.4335  3s   -134.8282  3p    -87.8624
  75-  1s  -9594.8707  2s  -1178.8017  2p  -1026.4335  3s   -134.8282  3p    -87.8624
  76-  1s  -9594.8707  2s  -1178.8017  2p  -1026.4335  3s   -134.8282  3p    -87.8624
  77-  1s  -9594.9472  2s  -1178.8835  2p  -1026.5149  3s   -134.9127  3p    -87.9469
  78-  1s  -9594.9472  2s  -1178.8835  2p  -1026.5149  3s   -134.9127  3p    -87.9469
  79-  1s  -9594.9472  2s  -1178.8835  2p  -1026.5149  3s   -134.9127  3p    -87.9469
  80-  1s  -9594.9472  2s  -1178.8835  2p  -1026.5149  3s   -134.9127  3p    -87.9469
  81-  1s  -9594.9086  2s  -1178.8386  2p  -1026.4704  3s   -134.8656  3p    -87.8998
  82-  1s  -9594.9086  2s  -1178.8386  2p  -1026.4704  3s   -134.8656  3p    -87.8998
  83-  1s  -9594.9086  2s  -1178.8386  2p  -1026.4704  3s   -134.8656  3p    -87.8998
  84-  1s  -9594.9086  2s  -1178.8386  2p  -1026.4704  3s   -134.8656  3p    -87.8998
```

A level's depth is the highest filled level less its own energy:

| Site | Shell | Depth in r²SCAN (eV) | Depth in LAK (eV) |
| --- | --- | --- | --- |
| Cl1 | 2p | 192.626 | 195.155 |
| Cl2 | 2p | 192.712 | 195.230 |
| Cl3 | 2p | 192.637 | 195.159 |
| Cl4 | 2p | 192.672 | 195.197 |
| Cl5 | 2p | 192.681 | 195.197 |
| Cl6 | 2p | 192.714 | 195.233 |
| Cl7 | 2p | 192.792 | 195.318 |
| Cl8 | 2p | 192.684 | 195.212 |
| Cl9 | 2p | 192.618 | 195.141 |
| Cl10 | 2p | 192.720 | 195.249 |
| Cl11 | 2p | 192.673 | 195.196 |
| Cl12 | 2p | 192.623 | 195.139 |
| K1 | 2p | 283.760 | 286.727 |
| K2 | 2p | 284.216 | 287.200 |
| K3 | 2p | 283.869 | 286.841 |
| K4 | 2p | 284.084 | 287.062 |
| K5 | 2p | 283.925 | 286.895 |
| K6 | 2p | 284.349 | 287.335 |
| Zn1 | 2p | 1019.629 | 1025.849 |
| Zn2 | 2p | 1019.713 | 1025.930 |
| Zn3 | 2p | 1019.665 | 1025.886 |

Its holes are made in a supercell of 168 atoms, in which a hole's images lie at least 14.1 Å away. The electron leaves the cell, whose charge a uniform background cancels.

The charge's images are screened by the electrons' permittivity, which r²SCAN gives, for independent particles and at zero frequency, as:

```
  frequency dependent      REAL DIELECTRIC FUNCTION (independent particle, no local field effects) density-density
     E(ev)        X           Y           Z
  ------------------------------------------------
    0.000000    2.791787    2.755022    2.750503
```

Only the diagonal is shown and used.

With it, Ewald's sum for a point charge in this supercell gives 0.362 eV, which the images have taken off the hole's energy and is added back.

A hole in Cl9's 2p shell, on a 2×2×1 mesh. The settings with the hole are below, and then the last cycles without it and with it.

```
ENCUT = 450
LREAL = Auto
NBANDS = 674
ISMEAR = 0
SIGMA = 0.03
METAGGA = R2SCAN
ICORELEVEL = 2
CLNT = 1
CLN = 2
CLL = 1
CLZ = 1
NELECT = 1296.0

       N       E                     dE             d eps       ncg     rms          rms(c)
DAV:   8    -0.139933170928E+04   -0.17668E-03   -0.23143E-04  2880   0.437E-02    0.237E-02
DAV:   9    -0.139933170640E+04    0.28869E-05   -0.69430E-05  2880   0.169E-02
   1 F= -.13993317E+04 E0= -.13993317E+04  d E =-.297049E-15
the core state eigenenergies are
   1-  1s  -2777.9703  2s   -256.0172  2p   -194.9053

       N       E                     dE             d eps       ncg     rms          rms(c)
DAV:  24    -0.148440770923E+04   -0.16119E-03   -0.27067E-03  6240   0.800E-02    0.118E-01
DAV:  25    -0.148440773216E+04   -0.22928E-04   -0.35690E-04  3525   0.306E-02
   1 F= -.14844077E+04 E0= -.14844077E+04  d E =-.131023E-22
```

VASP's list of core levels for the supercell without the hole has it at -194.9053 eV. So the hole adds (-1484.408) − (-1399.332) + (-194.905) + 0.362 = -279.619 eV to the level's depth.

A hole in Cl11's 2p shell, on a 2×2×1 mesh. The settings with the hole are below, and then the last cycles without it and with it.

```
ENCUT = 450
LREAL = Auto
NBANDS = 674
ISMEAR = 0
SIGMA = 0.03
METAGGA = R2SCAN
ICORELEVEL = 2
CLNT = 1
CLN = 2
CLL = 1
CLZ = 1
NELECT = 1296.0

       N       E                     dE             d eps       ncg     rms          rms(c)
DAV:   8    -0.139933254908E+04   -0.18233E-03   -0.22534E-04  2880   0.433E-02    0.233E-02
DAV:   9    -0.139933254743E+04    0.16575E-05   -0.67552E-05  2880   0.170E-02
   1 F= -.13993325E+04 E0= -.13993325E+04  d E =-.295126E-15
the core state eigenenergies are
   1-  1s  -2778.0236  2s   -256.0709  2p   -194.9590

       N       E                     dE             d eps       ncg     rms          rms(c)
DAV:  24    -0.148434878440E+04   -0.51042E-03   -0.57145E-03  5640   0.798E-02    0.195E-01
DAV:  25    -0.148434876208E+04    0.22321E-04   -0.12933E-04  3060   0.168E-02
   1 F= -.14843488E+04 E0= -.14843488E+04  d E =-.546782E-23
```

VASP's list of core levels for the supercell without the hole has it at -194.9590 eV. So the hole adds (-1484.349) − (-1399.333) + (-194.959) + 0.362 = -279.613 eV to the level's depth.

A hole in K3's 2p shell, on a 2×2×1 mesh. The settings with the hole are below, and then the last cycles without it and with it.

```
ENCUT = 450
LREAL = Auto
NBANDS = 675
ISMEAR = 0
SIGMA = 0.03
NELECT = 1298.0
METAGGA = R2SCAN
ICORELEVEL = 2
CLNT = 2
CLN = 2
CLL = 1
CLZ = 1

       N       E                     dE             d eps       ncg     rms          rms(c)
DAV:   7    -0.140184518264E+04   -0.72176E-03   -0.57829E-03  6180   0.178E-01    0.130E-01
DAV:   8    -0.140184512301E+04    0.59623E-04   -0.84915E-04  4890   0.110E-01
   1 F= -.14018451E+04 E0= -.14018451E+04  d E =-.121427E-21
the core state eigenenergies are
  97-  1s  -3554.6499  2s   -359.1588  2p   -286.1123

       N       E                     dE             d eps       ncg     rms          rms(c)
DAV:  23    -0.153842069954E+04    0.20179E-03   -0.63102E-03  6585   0.127E-01    0.276E-01
DAV:  24    -0.153842067253E+04    0.27019E-04   -0.11511E-03  4845   0.655E-02
   1 F= -.15384207E+04 E0= -.15384207E+04  d E =-.432824E-18
```

VASP's list of core levels for the supercell without the hole has it at -286.1123 eV. So the hole adds (-1538.421) − (-1401.845) + (-286.112) + 0.362 = -422.326 eV to the level's depth.

A hole in K4's 2p shell, on a 2×2×1 mesh. The settings with the hole are below, and then the last cycles without it and with it.

```
ENCUT = 450
LREAL = Auto
NBANDS = 675
ISMEAR = 0
SIGMA = 0.03
NELECT = 1298.0
METAGGA = R2SCAN
ICORELEVEL = 2
CLNT = 2
CLN = 2
CLL = 1
CLZ = 1

       N       E                     dE             d eps       ncg     rms          rms(c)
DAV:   7    -0.140184409140E+04   -0.84518E-03   -0.60187E-03  6645   0.192E-01    0.144E-01
DAV:   8    -0.140184392533E+04    0.16608E-03   -0.96416E-04  5325   0.118E-01
   1 F= -.14018439E+04 E0= -.14018439E+04  d E =-.646276E-13
the core state eigenenergies are
  97-  1s  -3554.8654  2s   -359.3719  2p   -286.3256

       N       E                     dE             d eps       ncg     rms          rms(c)
DAV:  31    -0.153814815572E+04    0.15867E-03   -0.20093E-03  6045   0.885E-02    0.380E-01
DAV:  32    -0.153814815485E+04    0.87681E-06   -0.86401E-04  4860   0.435E-02
   1 F= -.15381482E+04 E0= -.15381482E+04  d E =-.444951E-31
```

VASP's list of core levels for the supercell without the hole has it at -286.3256 eV. So the hole adds (-1538.148) − (-1401.844) + (-286.326) + 0.362 = -422.268 eV to the level's depth.

A hole in Zn2's 2p shell, on a 2×2×1 mesh. The settings with the hole are below, and then the last cycles without it and with it.

```
ENCUT = 450
LREAL = Auto
NBANDS = 674
ISMEAR = 0
SIGMA = 0.03
METAGGA = R2SCAN
ICORELEVEL = 2
CLNT = 3
CLN = 2
CLL = 1
CLZ = 1
NELECT = 1296.0

       N       E                     dE             d eps       ncg     rms          rms(c)
DAV:   8    -0.139934233278E+04   -0.27786E-03   -0.31351E-04  3015   0.520E-02    0.276E-02
DAV:   9    -0.139934232228E+04    0.10503E-04   -0.96468E-05  2895   0.331E-02
   1 F= -.13993423E+04 E0= -.13993423E+04  d E =-.376145E-16
the core state eigenenergies are
 145-  1s  -9585.0017  2s  -1175.1164  2p  -1022.0319  3s   -134.0090  3p    -87.4090

       N       E                     dE             d eps       ncg     rms          rms(c)
DAV:  22    -0.171050757262E+04   -0.55382E-03   -0.67343E-03  5595   0.908E-02    0.188E-01
DAV:  23    -0.171050750808E+04    0.64540E-04   -0.14617E-04  3090   0.291E-02
   1 F= -.17105075E+04 E0= -.17105075E+04  d E =-.163102E-21
```

VASP's list of core levels for the supercell without the hole has it at -1022.0319 eV. So the hole adds (-1710.508) − (-1399.342) + (-1022.032) + 0.362 = -1332.835 eV to the level's depth.

A hole in Zn3's 2p shell, on a 2×2×1 mesh. The settings with the hole are below, and then the last cycles without it and with it.

```
ENCUT = 450
LREAL = Auto
NBANDS = 674
ISMEAR = 0
SIGMA = 0.03
METAGGA = R2SCAN
ICORELEVEL = 2
CLNT = 3
CLN = 2
CLL = 1
CLZ = 1
NELECT = 1296.0

       N       E                     dE             d eps       ncg     rms          rms(c)
DAV:   8    -0.139934227490E+04   -0.27091E-03   -0.23309E-04  3030   0.540E-02    0.236E-02
DAV:   9    -0.139934227420E+04    0.70161E-06   -0.89150E-05  2895   0.405E-02
   1 F= -.13993423E+04 E0= -.13993423E+04  d E =-.605479E-15
the core state eigenenergies are
 145-  1s  -9584.9553  2s  -1175.0639  2p  -1021.9799  3s   -133.9611  3p    -87.3612

       N       E                     dE             d eps       ncg     rms          rms(c)
DAV:  16    -0.171056296534E+04    0.58192E-03   -0.11164E-03  4620   0.510E-02    0.362E-01
DAV:  17    -0.171056293395E+04    0.31392E-04   -0.16017E-04  3075   0.308E-02
   1 F= -.17105629E+04 E0= -.17105629E+04  d E =-.105966E-10
```

VASP's list of core levels for the supercell without the hole has it at -1021.9799 eV. So the hole adds (-1710.563) − (-1399.342) + (-1021.980) + 0.362 = -1332.838 eV to the level's depth.

| Site | Depth (eV) | Hole taken from | What it adds (eV) | Sum (eV) |
| --- | --- | --- | --- | --- |
| Cl1 | 192.626 | Cl9 | -279.619 | -86.993 |
| Cl2 | 192.712 | Cl11 | -279.613 | -86.902 |
| Cl3 | 192.637 | Cl11 | -279.613 | -86.976 |
| Cl4 | 192.672 | Cl9 | -279.619 | -86.947 |
| Cl5 | 192.681 | Cl11 | -279.613 | -86.932 |
| Cl6 | 192.714 | Cl11 | -279.613 | -86.899 |
| Cl7 | 192.792 | Cl11 | -279.613 | -86.821 |
| Cl8 | 192.684 | Cl9 | -279.619 | -86.935 |
| Cl9 | 192.618 | Cl9 | -279.619 | -87.001 |
| Cl10 | 192.720 | Cl11 | -279.613 | -86.893 |
| Cl11 | 192.673 | Cl11 | -279.613 | -86.940 |
| Cl12 | 192.623 | Cl9 | -279.619 | -86.996 |
| K1 | 283.760 | K3 | -422.326 | -138.566 |
| K2 | 284.216 | K4 | -422.268 | -138.052 |
| K3 | 283.869 | K3 | -422.326 | -138.456 |
| K4 | 284.084 | K4 | -422.268 | -138.183 |
| K5 | 283.925 | K3 | -422.326 | -138.401 |
| K6 | 284.349 | K4 | -422.268 | -137.918 |
| Zn1 | 1019.629 | Zn3 | -1332.838 | -313.209 |
| Zn2 | 1019.713 | Zn2 | -1332.835 | -313.122 |
| Zn3 | 1019.665 | Zn3 | -1332.838 | -313.174 |

### Au, a competing phase

Within 0.02 Å its space group is Fm-3m, and its cell of 1 atom has these vectors in Å, which fix x, y and z: a₁ = (0.0000, 2.0514, 2.0514); a₂ = (2.0514, 0.0000, 2.0514); a₃ = (2.0514, 2.0514, 0.0000). Each atom's number in VASP's tables for this cell (a supercell has its own), its site and its fractional coordinates are:

```
  1 Au1   0.50000 0.50000 0.50000
```

| Site | Atoms in the cell | Neighbours (within 1.2 times either atom's nearest, as they are or scaled by covalent radii, with no atom but hydrogen between; a cation among anions lists only those) |
| --- | --- | --- |
| Au1 | 1 | 12 Au at 2.90 Å |

The ground state in r²SCAN, on a 14×14×14 mesh, where the Fermi level is at 8.3817 eV. Its core levels, by atom, are:

```
       N       E                     dE             d eps       ncg     rms          rms(c)
DAV:   7    -0.498839658713E+02   -0.59089E-07   -0.11054E-08  2432   0.263E-03
   1 F= -.49883966E+02 E0= -.49883359E+02  d E =-.121470E-02

the core state eigenenergies are
   1-  1s -80951.9610  2s -14318.0118  2p -12384.8276  3s  -3391.9137  3p  -2829.6157
       3d  -2230.8646  4s   -740.3646  4p   -554.9352  4d   -332.0445  4f    -84.2882
```

The ground state in LAK, on a 14×14×14 mesh, where the Fermi level is at 8.8516 eV. Its core levels, by atom, are:

```
       N       E                     dE             d eps       ncg     rms          rms(c)
DAV:   7     0.565352377776E+02    0.10686E-06   -0.29416E-07  4275   0.188E-02
   1 F= 0.56535238E+02 E0= 0.56536059E+02  d E =-.164323E-02

the core state eigenenergies are
   1-  1s -80985.6348  2s -14339.1474  2p -12408.0455  3s  -3401.1644  3p  -2839.4138
       3d  -2241.9850  4s   -744.5748  4p   -559.0876  4d   -336.2407  4f    -87.8443
```

A level's depth is the Fermi level less its own energy:

| Site | Shell | Depth in r²SCAN (eV) | Depth in LAK (eV) |
| --- | --- | --- | --- |
| Au1 | 4f | 92.670 | 96.696 |

Its holes are made in a supercell of 27 atoms, in which a hole's images lie at least 8.7 Å away. It has no gap, so the electron stays in the cell, at the Fermi level.

A hole in Au1's 4f shell, on a 5×5×5 mesh. The settings with the hole are below, and then the last cycles without it and with it.

```
ENCUT = 450
LREAL = Auto
NBANDS = 165
ISMEAR = 0
SIGMA = 0.1
NELECT = 306.0
METAGGA = R2SCAN
ICORELEVEL = 2
CLNT = 1
CLN = 4
CLL = 3
CLZ = 1

       N       E                     dE             d eps       ncg     rms          rms(c)
DAV:   8    -0.136531378374E+04    0.30035E-04   -0.31191E-04  7676   0.184E-01    0.269E-02
DAV:   9    -0.136531380800E+04   -0.24262E-04   -0.22831E-04  6147   0.397E-02
   1 F= -.13653138E+04 E0= -.13652997E+04  d E =-.281264E-01
the core state eigenenergies are
   1-  1s -80951.3494  2s -14317.4011  2p -12384.2170  3s  -3391.3001  3p  -2829.0020
       3d  -2230.2515  4s   -739.7462  4p   -554.3163  4d   -331.4251  4f    -83.6677

       N       E                     dE             d eps       ncg     rms          rms(c)
DAV:   9    -0.173013749478E+04   -0.39438E-04   -0.13851E-03 10802   0.214E-01    0.527E-01
DAV:  10    -0.173013749936E+04   -0.45795E-05   -0.13648E-04  5215   0.905E-02
   1 F= -.17301375E+04 E0= -.17301057E+04  d E =-.635654E-01
```

VASP's list of core levels for the supercell without the hole has it at -83.6677 eV, and that run has its Fermi level at 9.2103 eV. So the hole adds (-1730.106) − (-1365.300) + (-83.668) − (9.210) = -457.684 eV to the level's depth.

| Site | Depth (eV) | Hole taken from | What it adds (eV) | Sum (eV) |
| --- | --- | --- | --- | --- |
| Au1 | 92.670 | Au1 | -457.684 | -365.014 |

### Shifts

The mean of Cl's sums in Cs2ZnCl4, weighted by atoms, is -87.052 eV. So Cl1's line lies at -86.331 − (-87.052) = +0.72 eV from it. The column without the hole is the same difference of the depths alone, and the error bar is how much that changes in LAK.

| Element | Reference | Mean of its sums (eV) |
| --- | --- | --- |
| Cl | Cs2ZnCl4 | -87.052 |
| K | K2ZnCl4 | -138.263 |
| Zn | Cs2ZnCl4 | -313.239 |
| Cs | Cs2ZnCl4 | -12.011 |
| Au | CsAuCl4 | -364.393 |

| Line | Phase | Site | Atoms | Reference | Shift (eV) | That shell's level, without the hole (eV) | Own hole |
| --- | --- | --- | --- | --- | --- | --- | --- |
| Cl 2p | F1-1 | Cl1 | 1 | Cs2ZnCl4 | +0.72 ± 0.05 | +1.13 | no |
| Cl 2p | F1-1 | Cl2 | 1 | Cs2ZnCl4 | +0.84 ± 0.07 | +0.89 | no |
| Cl 2p | F1-1 | Cl3 | 1 | Cs2ZnCl4 | +0.70 ± 0.08 | +0.89 | no |
| Cl 2p | F1-1 | Cl4 | 1 | Cs2ZnCl4 | +0.82 ± 0.07 | +0.86 | no |
| Cl 2p | F1-1 | Cl5 | 1 | Cs2ZnCl4 | +0.71 ± 0.03 | +1.11 | no |
| Cl 2p | F1-1 | Cl6 | 1 | Cs2ZnCl4 | +1.76 ± 0.04 | +2.19 | yes |
| Cl 2p | F1-1 | Cl7 | 1 | Cs2ZnCl4 | +2.01 ± 0.03 | +2.41 | yes |
| Cl 2p | F1-1 | Cl8 | 1 | Cs2ZnCl4 | +1.05 ± 0.05 | +1.10 | no |
| Cl 2p | F1-1 | Cl9 | 1 | Cs2ZnCl4 | +0.80 ± 0.06 | +0.98 | yes |
| Cl 2p | F1-1 | Cl10 | 1 | Cs2ZnCl4 | +0.77 ± 0.07 | +0.95 | no |
| Cl 2p | F1-1 | Cl11 | 1 | Cs2ZnCl4 | +0.95 ± 0.03 | +1.35 | no |
| Cl 2p | F1-1 | Cl12 | 1 | Cs2ZnCl4 | +1.65 ± 0.06 | +1.86 | yes |
| Cl 2p | F1-1 | Cl13 | 1 | Cs2ZnCl4 | +0.86 ± 0.06 | +0.91 | no |
| Cl 2p | F1-1 | Cl14 | 1 | Cs2ZnCl4 | +0.64 ± 0.07 | +0.69 | yes |
| Cl 2p | F1-1 | Cl15 | 1 | Cs2ZnCl4 | +0.68 ± 0.03 | +0.72 | no |
| Cl 2p | F1-1 | Cl16 | 1 | Cs2ZnCl4 | +0.96 ± 0.03 | +1.43 | yes |
| Cl 2p | F1-1 | Cl17 | 1 | Cs2ZnCl4 | +0.76 ± 0.06 | +0.80 | no |
| Cl 2p | F1-1 | Cl18 | 1 | Cs2ZnCl4 | +0.81 ± 0.03 | +1.22 | yes |
| Cl 2p | F1-1 | Cl19 | 1 | Cs2ZnCl4 | +1.45 ± 0.07 | +1.66 | no |
| Cl 2p | F1-1 | Cl20 | 1 | Cs2ZnCl4 | +1.74 ± 0.03 | +2.17 | no |
| Cl 2p | F1-1 | Cl21 | 1 | Cs2ZnCl4 | +1.50 ± 0.06 | +1.68 | yes |
| Cl 2p | F1-1 | Cl22 | 1 | Cs2ZnCl4 | +1.58 ± 0.07 | +1.80 | no |
| Cl 2p | F1-1 | Cl23 | 1 | Cs2ZnCl4 | +1.40 ± 0.08 | +1.62 | no |
| Cl 2p | F1-1 | Cl24 | 1 | Cs2ZnCl4 | +0.69 ± 0.07 | +0.87 | no |
| Cl 2p | Cs2ZnCl4 | Cl1 | 4 | Cs2ZnCl4 | +0.12 ± 0.02 | +0.11 | yes |
| Cl 2p | Cs2ZnCl4 | Cl2 | 4 | Cs2ZnCl4 | +0.00 ± <0.01 | +0.00 | no |
| Cl 2p | Cs2ZnCl4 | Cl3 | 8 | Cs2ZnCl4 | -0.06 ± 0.01 | -0.05 | yes |
| Cl 2p | ZnCl2 | Cl1 | 4 | Cs2ZnCl4 | +0.42 ± 0.02 | +0.63 | yes |
| Cl 2p | Cs3Tl2Cl9 | Cl1 | 6 | Cs2ZnCl4 | -0.46 ± 0.05 | +0.27 | yes |
| Cl 2p | Cs3Tl2Cl9 | Cl2 | 12 | Cs2ZnCl4 | -0.55 ± 0.03 | +0.05 | yes |
| Cl 2p | CsAuCl4 | Cl1 | 4 | Cs2ZnCl4 | +0.18 ± 0.02 | +0.85 | yes |
| Cl 2p | CsAuCl4 | Cl2 | 4 | Cs2ZnCl4 | +0.10 ± <0.01 | +0.77 | no |
| Cl 2p | K2ZnCl4 | Cl1 | 4 | Cs2ZnCl4 | +0.06 ± 0.01 | -0.06 | no |
| Cl 2p | K2ZnCl4 | Cl2 | 4 | Cs2ZnCl4 | +0.15 ± <0.01 | +0.02 | no |
| Cl 2p | K2ZnCl4 | Cl3 | 4 | Cs2ZnCl4 | +0.08 ± <0.01 | -0.05 | no |
| Cl 2p | K2ZnCl4 | Cl4 | 4 | Cs2ZnCl4 | +0.10 ± <0.01 | -0.01 | no |
| Cl 2p | K2ZnCl4 | Cl5 | 4 | Cs2ZnCl4 | +0.12 ± 0.01 | -0.01 | no |
| Cl 2p | K2ZnCl4 | Cl6 | 4 | Cs2ZnCl4 | +0.15 ± <0.01 | +0.03 | no |
| Cl 2p | K2ZnCl4 | Cl7 | 4 | Cs2ZnCl4 | +0.23 ± <0.01 | +0.11 | no |
| Cl 2p | K2ZnCl4 | Cl8 | 4 | Cs2ZnCl4 | +0.12 ± 0.01 | +0.00 | no |
| Cl 2p | K2ZnCl4 | Cl9 | 4 | Cs2ZnCl4 | +0.05 ± <0.01 | -0.07 | yes |
| Cl 2p | K2ZnCl4 | Cl10 | 4 | Cs2ZnCl4 | +0.16 ± 0.01 | +0.03 | no |
| Cl 2p | K2ZnCl4 | Cl11 | 4 | Cs2ZnCl4 | +0.11 ± <0.01 | -0.01 | yes |
| Cl 2p | K2ZnCl4 | Cl12 | 4 | Cs2ZnCl4 | +0.06 ± 0.01 | -0.06 | no |
| K 2p | F1-1 | K1 | 1 | K2ZnCl4 | +0.79 ± 0.08 | +0.90 | yes |
| K 2p | K2ZnCl4 | K1 | 4 | K2ZnCl4 | -0.30 ± 0.01 | -0.27 | no |
| K 2p | K2ZnCl4 | K2 | 4 | K2ZnCl4 | +0.21 ± 0.01 | +0.18 | no |
| K 2p | K2ZnCl4 | K3 | 4 | K2ZnCl4 | -0.19 ± <0.01 | -0.16 | yes |
| K 2p | K2ZnCl4 | K4 | 4 | K2ZnCl4 | +0.08 ± <0.01 | +0.05 | yes |
| K 2p | K2ZnCl4 | K5 | 4 | K2ZnCl4 | -0.14 ± 0.01 | -0.11 | no |
| K 2p | K2ZnCl4 | K6 | 4 | K2ZnCl4 | +0.34 ± 0.01 | +0.32 | no |
| Zn 2p | F1-1 | Zn1 | 1 | Cs2ZnCl4 | +1.41 ± 0.11 | +1.54 | yes |
| Zn 2p | F1-1 | Zn2 | 1 | Cs2ZnCl4 | +0.83 ± 0.09 | +0.90 | yes |
| Zn 2p | F1-1 | Zn3 | 1 | Cs2ZnCl4 | +1.11 ± 0.10 | +1.15 | yes |
| Zn 2p | F1-1 | Zn4 | 1 | Cs2ZnCl4 | +1.22 ± 0.12 | +1.35 | no |
| Zn 2p | F1-1 | Zn5 | 1 | Cs2ZnCl4 | +1.20 ± 0.11 | +1.27 | yes |
| Zn 2p | F1-1 | Zn6 | 1 | Cs2ZnCl4 | +1.05 ± 0.09 | +1.12 | no |
| Zn 2p | ZnCl2 | Zn1 | 2 | Cs2ZnCl4 | +0.26 ± 0.01 | +0.37 | yes |
| Zn 2p | K2ZnCl4 | Zn1 | 4 | Cs2ZnCl4 | +0.03 ± <0.01 | -0.04 | no |
| Zn 2p | K2ZnCl4 | Zn2 | 4 | Cs2ZnCl4 | +0.12 ± <0.01 | +0.04 | yes |
| Zn 2p | K2ZnCl4 | Zn3 | 4 | Cs2ZnCl4 | +0.07 ± <0.01 | -0.01 | yes |
| Cs 3d | F1-1 | Cs1 | 1 | Cs2ZnCl4 | +0.60 ± 0.06 | +0.68 | yes |
| Cs 3d | F1-1 | Cs2 | 1 | Cs2ZnCl4 | +0.42 ± 0.07 | +0.61 | yes |
| Cs 3d | F1-1 | Cs3 | 1 | Cs2ZnCl4 | +0.64 ± 0.08 | +0.77 | yes |
| Cs 3d | F1-1 | Cs4 | 1 | Cs2ZnCl4 | +0.62 ± 0.06 | +0.75 | yes |
| Cs 3d | F1-1 | Cs5 | 1 | Cs2ZnCl4 | +0.83 ± 0.06 | +0.83 | yes |
| Cs 3d | F1-1 | Cs6 | 1 | Cs2ZnCl4 | +0.65 ± 0.04 | +0.73 | no |
| Cs 3d | Cs2ZnCl4 | Cs1 | 4 | Cs2ZnCl4 | +0.28 ± 0.02 | +0.23 | yes |
| Cs 3d | Cs2ZnCl4 | Cs2 | 4 | Cs2ZnCl4 | -0.28 ± 0.02 | -0.23 | yes |
| Cs 3d | Cs3Tl2Cl9 | Cs1 | 6 | Cs2ZnCl4 | -0.41 ± 0.02 | -0.24 | yes |
| Cs 3d | CsAuCl4 | Cs1 | 2 | Cs2ZnCl4 | -0.33 ± <0.01 | -0.09 | yes |
| Au 4f | F1-1 | Au1 | 1 | CsAuCl4 | -1.37 ± 0.02 | -2.14 | yes |
| Au 4f | F1-1 | Au2 | 1 | CsAuCl4 | -1.31 ± <0.01 | -1.96 | yes |
| Au 4f | F1-1 | Au3 | 1 | CsAuCl4 | -1.00 ± 0.01 | -1.69 | yes |
| Au 4f | F1-1 | Au4 | 1 | CsAuCl4 | -1.25 ± 0.02 | -1.92 | yes |
| Au 4f | Au | Au1 | 1 | CsAuCl4 | -0.62 ± 0.05 | +0.26 | yes |

The spacing of two elements' lines needs no valence top, and no correction for images while both holes stay compact, so its change from a competing phase is the surer mark. Its error bar is how much the same change, taken from the depths alone, differs in LAK.

| Lines | Phase | Competing phase | Difference of the mean sums (eV) | The same in the competing phase (eV) | Change (eV) |
| --- | --- | --- | --- | --- | --- |
| K 2p − Cl 2p | F1-1 | K2ZnCl4 | -51.502 | -51.326 | -0.18 ± 0.02 |
| Zn 2p − Cl 2p | F1-1 | Cs2ZnCl4 | -226.128 | -226.187 | +0.06 ± 0.05 |
| Zn 2p − Cl 2p | F1-1 | ZnCl2 | -226.128 | -226.347 | +0.22 ± 0.01 |
| Zn 2p − Cl 2p | F1-1 | K2ZnCl4 | -226.128 | -226.232 | +0.10 ± 0.05 |
| Cs 3d − Cl 2p | F1-1 | Cs2ZnCl4 | 74.589 | 75.040 | -0.45 ± 0.01 |
| Cs 3d − Cl 2p | F1-1 | Cs3Tl2Cl9 | 74.589 | 75.156 | -0.57 ± 0.01 |
| Cs 3d − Cl 2p | F1-1 | CsAuCl4 | 74.589 | 74.572 | +0.02 ± <0.01 |
| Au 4f − Cl 2p | F1-1 | CsAuCl4 | -279.653 | -277.479 | -2.17 ± 0.05 |
| Zn 2p − K 2p | F1-1 | K2ZnCl4 | -174.626 | -174.906 | +0.28 ± 0.03 |
| Cs 3d − Zn 2p | F1-1 | Cs2ZnCl4 | 300.716 | 301.228 | -0.51 ± 0.04 |
| Au 4f − Cs 3d | F1-1 | CsAuCl4 | -354.242 | -352.051 | -2.19 ± 0.06 |

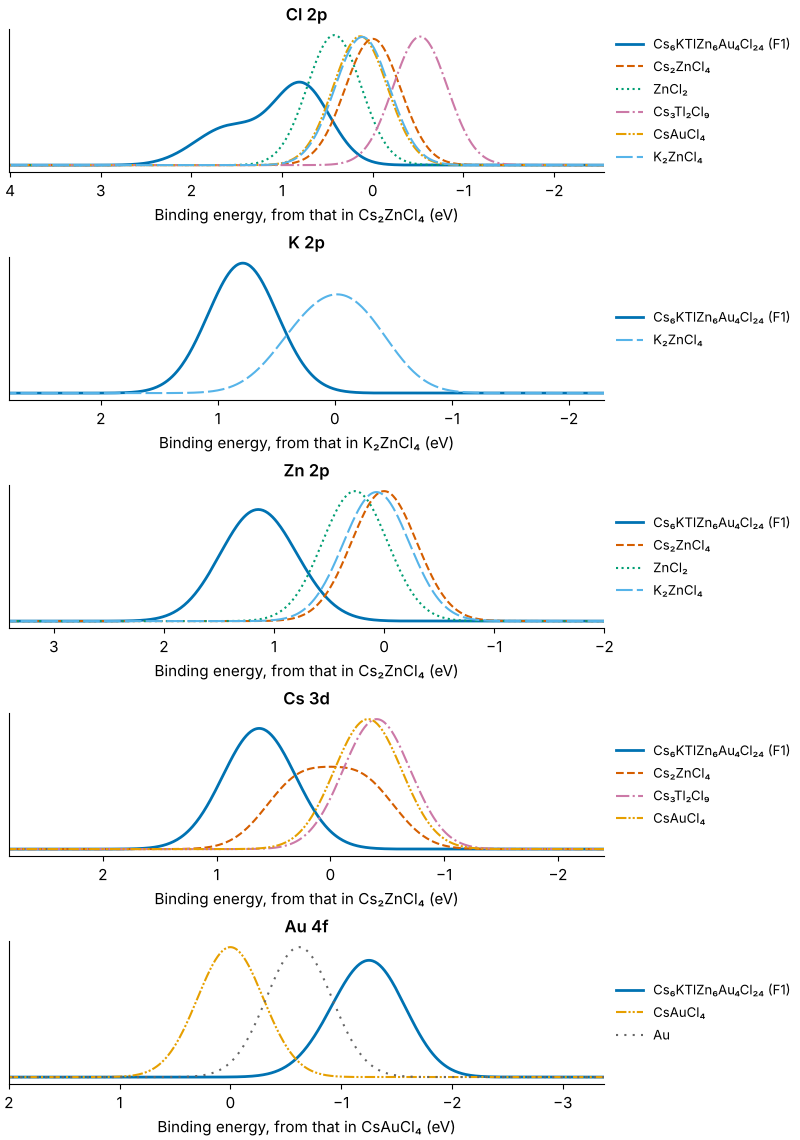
The core-level photoemission lines of Cs6KTlZn6Au4Cl24 (F1) and of its competing phases, with a core hole, in r²SCAN. Each crystal's energies are counted from its own valence top, or Fermi level if it has no gap, so unless both are metals, an offset between two crystals' lines includes the difference between those zeros. Each panel's zero is the mean line of the phase that its axis names. Lines are drawn 0.7 eV wide, without spin–orbit partners or satellites.

### Wall times

Each is the whole time from the start to the converged result. Like runs can differ several times over from one machine to another.

```
VASP, r²SCAN, core levels, Cs6KTlZn6Au4Cl24 (F1-1), 42 atoms, 500 eV, 3×3×2 k-points: 13.9 min on 60 virtual CPU cores (Intel(R) Xeon(R) Processor)
VASP, LAK, core levels, Cs6KTlZn6Au4Cl24 (F1-1), 42 atoms, 500 eV, 3×3×2 k-points: 14.9 min on 60 virtual CPU cores (Intel(R) Xeon(R) Processor)
VASP, r²SCAN, permittivity, Cs6KTlZn6Au4Cl24 (F1-1), 42 atoms, 450 eV, 3×2×2 k-points: 12.8 min on 60 virtual CPU cores (AMD EPYC)
VASP, r²SCAN, ground state and a hole in Cl6's 2p, Cs6KTlZn6Au4Cl24 (F1-1), 84 atoms, 450 eV, 2×2×2 k-points: 13.9 min on 60 virtual CPU cores (Intel(R) Xeon(R) Processor)
VASP, r²SCAN, ground state and a hole in Cl7's 2p, Cs6KTlZn6Au4Cl24 (F1-1), 84 atoms, 450 eV, 2×2×2 k-points: 20.4 min on 60 virtual CPU cores (Intel(R) Xeon(R) Processor)
VASP, r²SCAN, ground state and a hole in Cl9's 2p, Cs6KTlZn6Au4Cl24 (F1-1), 84 atoms, 450 eV, 2×2×2 k-points: 27.0 min on 60 virtual CPU cores (Intel(R) Xeon(R) Processor)
VASP, r²SCAN, ground state and a hole in Cl12's 2p, Cs6KTlZn6Au4Cl24 (F1-1), 84 atoms, 450 eV, 2×2×2 k-points: 31.5 min on 60 virtual CPU cores (Intel(R) Xeon(R) Processor)
VASP, r²SCAN, ground state and a hole in Cl14's 2p, Cs6KTlZn6Au4Cl24 (F1-1), 84 atoms, 450 eV, 2×2×2 k-points: 16.0 min on 60 virtual CPU cores (Intel(R) Xeon(R) Processor)
VASP, r²SCAN, ground state and a hole in Cl16's 2p, Cs6KTlZn6Au4Cl24 (F1-1), 84 atoms, 450 eV, 2×2×2 k-points: 59.3 min on 60 virtual CPU cores (Intel(R) Xeon(R) Processor)
VASP, r²SCAN, ground state and a hole in Cl18's 2p, Cs6KTlZn6Au4Cl24 (F1-1), 84 atoms, 450 eV, 2×2×2 k-points: 15.0 min on 60 virtual CPU cores (Intel(R) Xeon(R) Processor)
VASP, r²SCAN, ground state and a hole in Cl21's 2p, Cs6KTlZn6Au4Cl24 (F1-1), 84 atoms, 450 eV, 2×2×2 k-points: 16.5 min on 60 virtual CPU cores (Intel(R) Xeon(R) Processor)
VASP, r²SCAN, ground state and a hole in K1's 2p, Cs6KTlZn6Au4Cl24 (F1-1), 84 atoms, 450 eV, 2×2×2 k-points: 14.3 min on 60 virtual CPU cores (Intel(R) Xeon(R) Processor)
VASP, r²SCAN, ground state and a hole in Zn1's 2p, Cs6KTlZn6Au4Cl24 (F1-1), 84 atoms, 450 eV, 2×2×2 k-points: 30.0 min on 60 virtual CPU cores (Intel(R) Xeon(R) Processor)
VASP, r²SCAN, ground state and a hole in Zn2's 2p, Cs6KTlZn6Au4Cl24 (F1-1), 84 atoms, 450 eV, 2×2×2 k-points: 14.0 min on 60 virtual CPU cores (AMD EPYC)
VASP, r²SCAN, ground state and a hole in Zn3's 2p, Cs6KTlZn6Au4Cl24 (F1-1), 84 atoms, 450 eV, 2×2×2 k-points: 13.0 min on 60 virtual CPU cores (AMD EPYC)
VASP, r²SCAN, ground state and a hole in Zn5's 2p, Cs6KTlZn6Au4Cl24 (F1-1), 84 atoms, 450 eV, 2×2×2 k-points: 28.1 min on 60 virtual CPU cores (AMD EPYC)
VASP, r²SCAN, ground state and a hole in Cs1's 3d, Cs6KTlZn6Au4Cl24 (F1-1), 84 atoms, 450 eV, 2×2×2 k-points: 81.4 min on 60 virtual CPU cores (Intel(R) Xeon(R) Processor)
VASP, r²SCAN, ground state and a hole in Cs2's 3d, Cs6KTlZn6Au4Cl24 (F1-1), 84 atoms, 450 eV, 2×2×2 k-points: 29.0 min on 60 virtual CPU cores (Intel(R) Xeon(R) Processor)
VASP, r²SCAN, ground state and a hole in Cs3's 3d, Cs6KTlZn6Au4Cl24 (F1-1), 84 atoms, 450 eV, 2×2×2 k-points: 30.8 min on 60 virtual CPU cores (Intel(R) Xeon(R) Processor)
VASP, r²SCAN, ground state and a hole in Cs4's 3d, Cs6KTlZn6Au4Cl24 (F1-1), 84 atoms, 450 eV, 2×2×2 k-points: 37.9 min on 60 virtual CPU cores (AMD EPYC)
VASP, r²SCAN, ground state and a hole in Cs5's 3d, Cs6KTlZn6Au4Cl24 (F1-1), 84 atoms, 450 eV, 2×2×2 k-points: 22.0 min on 60 virtual CPU cores (Intel(R) Xeon(R) Processor)
VASP, r²SCAN, ground state and a hole in Au1's 4f, Cs6KTlZn6Au4Cl24 (F1-1), 84 atoms, 450 eV, 2×2×2 k-points: 20.2 min on 60 virtual CPU cores (Intel(R) Xeon(R) Processor)
VASP, r²SCAN, ground state and a hole in Au2's 4f, Cs6KTlZn6Au4Cl24 (F1-1), 84 atoms, 450 eV, 2×2×2 k-points: 21.0 min on 60 virtual CPU cores (Intel(R) Xeon(R) Processor)
VASP, r²SCAN, ground state and a hole in Au3's 4f, Cs6KTlZn6Au4Cl24 (F1-1), 84 atoms, 450 eV, 2×2×2 k-points: 22.5 min on 60 virtual CPU cores (Intel(R) Xeon(R) Processor)
VASP, r²SCAN, ground state and a hole in Au4's 4f, Cs6KTlZn6Au4Cl24 (F1-1), 84 atoms, 450 eV, 2×2×2 k-points: 33.0 min on 60 virtual CPU cores (Intel(R) Xeon(R) Processor)
VASP, r²SCAN, core levels, Cs2ZnCl4, 28 atoms, 500 eV, 3×3×2 k-points: 2.9 min on 60 virtual CPU cores (Intel(R) Xeon(R) Processor)
VASP, LAK, core levels, Cs2ZnCl4, 28 atoms, 500 eV, 3×3×2 k-points: 3.7 min on 60 virtual CPU cores (Intel(R) Xeon(R) Processor)
VASP, r²SCAN, permittivity, Cs2ZnCl4, 28 atoms, 450 eV, 3×2×2 k-points: 7.8 min on 60 virtual CPU cores (Intel(R) Xeon(R) Processor)
VASP, r²SCAN, ground state and a hole in Cl1's 2p, Cs2ZnCl4, 56 atoms, 450 eV, 2×2×2 k-points: 25.5 min on 60 virtual CPU cores (Intel(R) Xeon(R) Processor)
VASP, r²SCAN, ground state and a hole in Cl3's 2p, Cs2ZnCl4, 56 atoms, 450 eV, 2×2×2 k-points: 20.7 min on 60 virtual CPU cores (Intel(R) Xeon(R) Processor)
VASP, r²SCAN, ground state and a hole in Zn1's 2p, Cs2ZnCl4, 56 atoms, 450 eV, 2×2×2 k-points: 9.4 min on 60 virtual CPU cores (AMD EPYC)
VASP, r²SCAN, ground state and a hole in Cs1's 3d, Cs2ZnCl4, 56 atoms, 450 eV, 2×2×2 k-points: 12.3 min on 60 virtual CPU cores (Intel(R) Xeon(R) Processor)
VASP, r²SCAN, ground state and a hole in Cs2's 3d, Cs2ZnCl4, 56 atoms, 450 eV, 2×2×2 k-points: 9.9 min on 60 virtual CPU cores (Intel(R) Xeon(R) Processor)
VASP, r²SCAN, core levels, ZnCl2, 6 atoms, 500 eV, 6×6×2 k-points: 0.75 min on 16 virtual CPU cores (AMD EPYC)
VASP, LAK, core levels, ZnCl2, 6 atoms, 500 eV, 6×6×2 k-points: 0.70 min on 16 virtual CPU cores (AMD EPYC)
VASP, r²SCAN, permittivity, ZnCl2, 6 atoms, 450 eV, 6×6×2 k-points: 0.65 min on 16 virtual CPU cores (Intel(R) Xeon(R) Processor)
VASP, r²SCAN, ground state and a hole in Cl1's 2p, ZnCl2, 48 atoms, 450 eV, 2×2×2 k-points: 9.8 min on 16 virtual CPU cores (Intel(R) Xeon(R) Processor @ 2.80GHz)
VASP, r²SCAN, ground state and a hole in Zn1's 2p, ZnCl2, 48 atoms, 450 eV, 2×2×2 k-points: 12.6 min on 16 virtual CPU cores (Intel(R) Xeon(R) Processor @ 2.80GHz)
VASP, r²SCAN, core levels, Cs3Tl2Cl9, 28 atoms, 500 eV, 3×3×3 k-points: 2.3 min on 60 virtual CPU cores (Intel(R) Xeon(R) Processor)
VASP, LAK, core levels, Cs3Tl2Cl9, 28 atoms, 500 eV, 3×3×3 k-points: 1.8 min on 60 virtual CPU cores (Intel(R) Xeon(R) Processor)
VASP, r²SCAN, permittivity, Cs3Tl2Cl9, 28 atoms, 450 eV, 3×3×3 k-points: 4.4 min on 60 virtual CPU cores (Intel(R) Xeon(R) Processor)
VASP, r²SCAN, ground state and a hole in Cl1's 2p, Cs3Tl2Cl9, 56 atoms, 450 eV, 2×2×2 k-points: 9.4 min on 60 virtual CPU cores (Intel(R) Xeon(R) Processor)
VASP, r²SCAN, ground state and a hole in Cl2's 2p, Cs3Tl2Cl9, 56 atoms, 450 eV, 2×2×2 k-points: 3.0 min on 60 virtual CPU cores (AMD EPYC)
VASP, r²SCAN, ground state and a hole in Cs1's 3d, Cs3Tl2Cl9, 56 atoms, 450 eV, 2×2×2 k-points: 12.1 min on 60 virtual CPU cores (AMD EPYC)
VASP, r²SCAN, ground state and a hole in Tl1's 4f, Cs3Tl2Cl9, 56 atoms, 450 eV, 2×2×2 k-points: 5.5 min on 60 virtual CPU cores (Intel(R) Xeon(R) Processor)
VASP, r²SCAN, core levels, CsAuCl4, 12 atoms, 500 eV, 4×4×3 k-points: 2.5 min on 16 virtual CPU cores (Intel(R) Xeon(R) Processor)
VASP, LAK, core levels, CsAuCl4, 12 atoms, 500 eV, 4×4×3 k-points: 1.4 min on 16 virtual CPU cores (AMD EPYC)
VASP, r²SCAN, permittivity, CsAuCl4, 12 atoms, 450 eV, 5×5×3 k-points: 5.1 min on 16 virtual CPU cores (Intel(R) Xeon(R) Processor)
VASP, r²SCAN, ground state and a hole in Cl1's 2p, CsAuCl4, 36 atoms, 450 eV, 3×3×2 k-points: 7.1 min on 16 virtual CPU cores (AMD EPYC)
VASP, r²SCAN, ground state and a hole in Cs1's 3d, CsAuCl4, 36 atoms, 450 eV, 3×3×2 k-points: 14.4 min on 16 virtual CPU cores (AMD EPYC)
VASP, r²SCAN, ground state and a hole in Au1's 4f, CsAuCl4, 36 atoms, 450 eV, 3×3×2 k-points: 5.2 min on 16 virtual CPU cores (Intel(R) Xeon(R) Processor)
VASP, r²SCAN, core levels, K2ZnCl4, 84 atoms, 500 eV, 3×2×1 k-points: 48.2 min on 60 virtual CPU cores (Intel(R) Xeon(R) Processor)
VASP, LAK, core levels, K2ZnCl4, 84 atoms, 500 eV, 3×2×1 k-points: 23.6 min on 60 virtual CPU cores (Intel(R) Xeon(R) Processor)
VASP, r²SCAN, permittivity, K2ZnCl4, 84 atoms, 450 eV, 3×2×1 k-points: 25.4 min on 60 virtual CPU cores (Intel(R) Xeon(R) Processor)
VASP, r²SCAN, ground state and a hole in Cl9's 2p, K2ZnCl4, 168 atoms, 450 eV, 2×2×1 k-points: 44.1 min on 60 virtual CPU cores (AMD EPYC)
VASP, r²SCAN, ground state and a hole in Cl11's 2p, K2ZnCl4, 168 atoms, 450 eV, 2×2×1 k-points: 116.5 min on 60 virtual CPU cores (Intel(R) Xeon(R) Processor)
VASP, r²SCAN, ground state and a hole in K3's 2p, K2ZnCl4, 168 atoms, 450 eV, 2×2×1 k-points: 100.8 min on 60 virtual CPU cores (Intel(R) Xeon(R) Processor)
VASP, r²SCAN, ground state and a hole in K4's 2p, K2ZnCl4, 168 atoms, 450 eV, 2×2×1 k-points: 65.6 min on 60 virtual CPU cores (Intel(R) Xeon(R) Processor)
VASP, r²SCAN, ground state and a hole in Zn2's 2p, K2ZnCl4, 168 atoms, 450 eV, 2×2×1 k-points: 51.5 min on 60 virtual CPU cores (Intel(R) Xeon(R) Processor)
VASP, r²SCAN, ground state and a hole in Zn3's 2p, K2ZnCl4, 168 atoms, 450 eV, 2×2×1 k-points: 65.4 min on 60 virtual CPU cores (Intel(R) Xeon(R) Processor)
VASP, r²SCAN, core levels, Au, 1 atoms, 500 eV, 14×14×14 k-points: 0.20 min on 16 virtual CPU cores (Intel(R) Xeon(R) Processor)
VASP, LAK, core levels, Au, 1 atoms, 500 eV, 14×14×14 k-points: 0.25 min on 16 virtual CPU cores (Intel(R) Xeon(R) Processor @ 2.80GHz)
VASP, r²SCAN, ground state and a hole in Au1's 4f, Au, 27 atoms, 450 eV, 5×5×5 k-points: 7.5 min on 16 virtual CPU cores (Intel(R) Xeon(R) Processor)
```

Further known sources of error: forms, sites, paths or phases that the search missed; a numerical error that none of the above covers.

## Valence photoemission of Cs6KTlZn6Au4Cl24, polymorph F1

An X-ray ejects a valence electron from close to a nucleus, where its orbital is much as in the free atom. So the spectrum is the density of filled states, with each element's s, p, d and f parts weighted by that atomic shell's cross-section: I(E) = Σ (σ/s) × D(E), with s the share that is explained below. The weights fall at different rates as the photons harden, so two photon energies tell the orbitals apart.

The states are from r²SCAN, at a cutoff of 500 eV, on the structure that r²SCAN+rVV10 relaxed, and are repeated in LAK, a meta-GGA of another design, for an error bar. Their energies are Kohn–Sham levels, which put localised bands at too small a binding energy. Spin–orbit splitting, satellites, lifetimes and the angle of emission are left out. Spectra are broadened to 0.6 eV at half height.

A cross-section is for a whole electron, while D(E) counts only the part of each state that lies inside the atoms' spheres. So each cross-section is divided by the share of the free atom's orbital that lies inside the same sphere. That is rough where the share is small, as for a cation's empty outer shells.

Nothing bound by more than 34 eV is shown.

Ordering of polymorph F1: F1-1, P1, 42 atoms, standing for orderings with 100% of the polymorph's weight at 300 K. Taken as metals: Au.

For reference, Cs2ZnCl4, ZnCl2, Cs3Tl2Cl9, CsAuCl4, K2ZnCl4 and Au are relaxed in the same way and put through the same calculation. They made up the lowest mixture of competing phases at 0 K in the learned potential of the structure search. DFT may favour another mixture, so a sample that split could hold other phases, with other spectra.

The cross-sections are calculated for free atoms in their ground configurations, in the Hartree–Fock–Slater model, without relativity. For each electron of a shell l they are σ = (4π²αω/3)[l R(l − 1)² + (l + 1) R(l + 1)²]/(2l + 1), with R the radial dipole integral to the continuum. Each orbital is given the cross-section of the element's outermost shell of that kind. Where the filled s or p shell beneath is in the valence too, states within 6 eV of that deep band's peak are given the deep shell's cross-section instead. A d or f part with no such shell in the valence is mostly the neighbours' tails, and gets no weight.

| Shell | Level in the free atom (eV) | Barns per electron at 1.5 keV | Barns per electron at 6 keV | Radius set for the sphere (Å) | Share inside it |
| --- | --- | --- | --- | --- | --- |
| Cl 3s | -24.7 | 1230 | 44.4 | 1.1 | 0.851 |
| Cl 3p | -12.3 | 378 | 3.89 | 1.1 | 0.719 |
| K 4s | -4.2 | 92.7 | 3.65 | 1.45 | 0.0918 |
| K 3s | -40.2 | 1890 | 75.2 | 1.45 | 0.992 |
| K 4p | -2.7 | 19.1 | 0.226 | 1.45 | 0.0236 |
| K 3p | -23.6 | 799 | 9.34 | 1.45 | 0.975 |
| Zn 4s | -8.4 | 408 | 22.3 | 1.22 | 0.432 |
| Zn 4p | -3.8 | 107 | 2.31 | 1.22 | 0.129 |
| Zn 3d | -17.1 | 1080 | 5.15 | 1.22 | 0.985 |
| Cs 6s | -3.6 | 82.7 | 5.76 | 1.45 | 0.0378 |
| Cs 5s | -28.9 | 1290 | 89.7 | 1.45 | 0.938 |
| Cs 6p | -2.4 | 39.5 | 1.93 | 1.45 | 0.0165 |
| Cs 5p | -17.1 | 1140 | 55.5 | 1.45 | 0.856 |
| Au 6s | -6.5 | 273 | 21.2 | 1.36 | 0.304 |
| Au 6p | -3.3 | 84.4 | 5.98 | 1.36 | 0.0732 |
| Au 5d | -12.6 | 2590 | 94.9 | 1.36 | 0.938 |
| Tl 6s | -10.0 | 470 | 36.6 | 1.45 | 0.576 |
| Tl 5d | -24.0 | 3410 | 132 | 1.45 | 0.985 |
| Cs 5d | -2.4 | 231 | 3.8 | 1.45 | 0.261 |
| Tl 6p | -4.6 | 237 | 17.1 | 1.45 | 0.273 |
| K 3d | -1.8 | 2.96 | 0.00784 | 1.45 | 0.185 |

### Cs6KTlZn6Au4Cl24, polymorph F1, ordering F1-1

In r²SCAN, on a 3×3×2 mesh, the highest filled level is at 0.7197 eV. The settings and the last cycles are below, and then, as a sample of VASP's projections, those of the highest filled band at the first k-point. The atoms are 24 Cl, 1 K, 6 Zn, 6 Cs, 4 Au, 1 Tl, in that order.

```
ENCUT = 500
ISMEAR = 0
SIGMA = 0.03
METAGGA = R2SCAN
LORBIT = 1
RWIGS = 1.1 1.45 1.22 1.45 1.36 1.45

       N       E                     dE             d eps       ncg     rms          rms(c)
DAV:   8    -0.682047832201E+03    0.14066E-03   -0.46146E-04  7650   0.248E-01    0.449E-02
DAV:   9    -0.682047804407E+03    0.27794E-04   -0.18510E-04  5115   0.114E-01
   1 F= -.68204780E+03 E0= -.68204780E+03  d E =-.575621E-28

band   197 # energy    0.69829368 # occ.  2.00000000
ion      s     py     pz     px    dxy    dyz    dz2    dxz  x2-y2  fy3x2   fxyz   fyz2    fz3   fxz2   fzx2    fx3    tot
    1  0.000  0.001  0.000  0.001  0.000  0.000  0.000  0.000  0.000  0.000  0.000  0.000  0.000  0.000  0.000  0.000  0.002
    2  0.000  0.000  0.000  0.002  0.000  0.000  0.000  0.000  0.000  0.000  0.000  0.000  0.000  0.000  0.000  0.000  0.002
    3  0.000  0.000  0.000  0.000  0.000  0.000  0.000  0.000  0.000  0.000  0.000  0.000  0.000  0.000  0.000  0.000  0.000
    4  0.000  0.000  0.000  0.000  0.000  0.000  0.000  0.000  0.000  0.000  0.000  0.000  0.000  0.000  0.000  0.000  0.000
    5  0.000  0.003  0.000  0.003  0.000  0.000  0.000  0.000  0.000  0.000  0.000  0.000  0.000  0.000  0.000  0.000  0.007
    6  0.000  0.000  0.000  0.019  0.000  0.000  0.000  0.000  0.000  0.000  0.000  0.000  0.000  0.000  0.000  0.000  0.020
    7  0.000  0.000  0.000  0.000  0.000  0.000  0.000  0.000  0.000  0.000  0.000  0.000  0.000  0.000  0.000  0.000  0.000
    8  0.000  0.001  0.016  0.002  0.000  0.000  0.000  0.000  0.000  0.000  0.000  0.000  0.000  0.000  0.000  0.000  0.018
    9  0.000  0.000  0.000  0.000  0.000  0.000  0.000  0.000  0.000  0.000  0.000  0.000  0.000  0.000  0.000  0.000  0.000
   10  0.000  0.000  0.000  0.000  0.000  0.000  0.000  0.000  0.000  0.000  0.000  0.000  0.000  0.000  0.000  0.000  0.000
   11  0.000  0.000  0.000  0.000  0.000  0.000  0.000  0.000  0.000  0.000  0.000  0.000  0.000  0.000  0.000  0.000  0.000
   12  0.000  0.000  0.000  0.000  0.000  0.000  0.000  0.000  0.000  0.000  0.000  0.000  0.000  0.000  0.000  0.000  0.000
   13  0.000  0.002  0.000  0.001  0.000  0.000  0.000  0.000  0.000  0.000  0.000  0.000  0.000  0.000  0.000  0.000  0.003
   14  0.000  0.000  0.000  0.000  0.000  0.000  0.000  0.000  0.000  0.000  0.000  0.000  0.000  0.000  0.000  0.000  0.000
   15  0.000  0.004  0.000  0.001  0.000  0.000  0.000  0.000  0.000  0.000  0.000  0.000  0.000  0.000  0.000  0.000  0.005
   16  0.000  0.002  0.001  0.030  0.000  0.000  0.000  0.000  0.000  0.000  0.000  0.000  0.000  0.000  0.000  0.000  0.034
   17  0.000  0.005  0.015  0.003  0.000  0.000  0.000  0.000  0.000  0.000  0.000  0.000  0.000  0.000  0.000  0.000  0.024
   18  0.000  0.022  0.011  0.007  0.000  0.000  0.000  0.000  0.000  0.000  0.000  0.000  0.000  0.000  0.000  0.000  0.041
   19  0.000  0.000  0.000  0.000  0.000  0.000  0.000  0.000  0.000  0.000  0.000  0.000  0.000  0.000  0.000  0.000  0.000
   20  0.000  0.001  0.016  0.003  0.000  0.000  0.000  0.000  0.000  0.000  0.000  0.000  0.000  0.000  0.000  0.000  0.021
   21  0.000  0.000  0.000  0.000  0.000  0.000  0.000  0.000  0.000  0.000  0.000  0.000  0.000  0.000  0.000  0.000  0.001
   22  0.000  0.000  0.000  0.000  0.000  0.000  0.000  0.000  0.000  0.000  0.000  0.000  0.000  0.000  0.000  0.000  0.000
   23  0.000  0.000  0.000  0.000  0.000  0.000  0.000  0.000  0.000  0.000  0.000  0.000  0.000  0.000  0.000  0.000  0.001
   24  0.000  0.000  0.000  0.000  0.000  0.000  0.000  0.000  0.000  0.000  0.000  0.000  0.000  0.000  0.000  0.000  0.000
   25  0.000  0.000  0.000  0.000  0.000  0.000  0.000  0.000  0.000  0.000  0.000  0.000  0.000  0.000  0.000  0.000  0.000
   26  0.000  0.000  0.000  0.000  0.000  0.000  0.000  0.001  0.000  0.000  0.000  0.000  0.000  0.000  0.000  0.000  0.001
   27  0.000  0.000  0.000  0.000  0.000  0.000  0.000  0.000  0.000  0.000  0.000  0.000  0.000  0.000  0.000  0.000  0.000
   28  0.000  0.000  0.000  0.000  0.000  0.000  0.000  0.000  0.000  0.000  0.000  0.000  0.000  0.000  0.000  0.000  0.000
   29  0.000  0.000  0.000  0.000  0.000  0.000  0.000  0.000  0.000  0.000  0.000  0.000  0.000  0.000  0.000  0.000  0.000
   30  0.000  0.000  0.000  0.000  0.000  0.000  0.000  0.000  0.000  0.000  0.000  0.000  0.000  0.000  0.000  0.000  0.000
   31  0.000  0.000  0.000  0.000  0.000  0.000  0.000  0.000  0.000  0.000  0.000  0.000  0.000  0.000  0.000  0.000  0.000
   32  0.000  0.000  0.000  0.000  0.000  0.000  0.000  0.000  0.000  0.000  0.000  0.000  0.000  0.000  0.000  0.000  0.001
   33  0.000  0.000  0.000  0.000  0.000  0.000  0.000  0.000  0.000  0.000  0.000  0.000  0.000  0.000  0.000  0.000  0.001
   34  0.000  0.000  0.000  0.000  0.000  0.000  0.000  0.000  0.000  0.000  0.000  0.000  0.000  0.000  0.000  0.000  0.000
   35  0.000  0.000  0.000  0.000  0.000  0.000  0.000  0.000  0.000  0.000  0.000  0.000  0.000  0.000  0.000  0.000  0.000
   36  0.000  0.000  0.000  0.000  0.000  0.000  0.000  0.000  0.000  0.000  0.000  0.000  0.000  0.000  0.000  0.000  0.000
   37  0.000  0.000  0.000  0.000  0.000  0.000  0.000  0.000  0.000  0.000  0.000  0.000  0.000  0.000  0.000  0.000  0.000
   38  0.000  0.000  0.000  0.000  0.002  0.003  0.005  0.001  0.000  0.000  0.000  0.000  0.000  0.000  0.000  0.000  0.011
   39  0.058  0.001  0.001  0.000  0.185  0.003  0.029  0.009  0.026  0.000  0.000  0.000  0.000  0.000  0.000  0.000  0.312
   40  0.000  0.000  0.000  0.000  0.000  0.000  0.000  0.001  0.000  0.000  0.000  0.000  0.000  0.000  0.000  0.000  0.001
   41  0.043  0.001  0.000  0.001  0.013  0.022  0.012  0.149  0.015  0.000  0.000  0.000  0.000  0.000  0.000  0.000  0.257
   42  0.001  0.000  0.000  0.000  0.000  0.000  0.000  0.000  0.000  0.000  0.000  0.000  0.000  0.000  0.000  0.000  0.001
tot    0.104  0.044  0.062  0.073  0.200  0.029  0.047  0.161  0.042  0.000  0.000  0.000  0.000  0.000  0.000  0.000  0.764
```

In LAK, on a 3×3×2 mesh, the highest filled level is at 0.7599 eV. The settings and the last cycles are below, and then, as a sample of VASP's projections, those of the highest filled band at the first k-point. The atoms are 24 Cl, 1 K, 6 Zn, 6 Cs, 4 Au, 1 Tl, in that order.

```
ENCUT = 500
ISMEAR = 0
SIGMA = 0.03
METAGGA = LAK
LORBIT = 1
RWIGS = 1.1 1.45 1.22 1.45 1.36 1.45

       N       E                     dE             d eps       ncg     rms          rms(c)
DAV:   9     0.528345778493E+03    0.43815E-04   -0.43919E-04  6135   0.159E-01    0.551E-02
DAV:  10     0.528345780743E+03    0.22501E-05   -0.18654E-04  5025   0.931E-02
   1 F= 0.52834578E+03 E0= 0.52834578E+03  d E =-.154095E-33

band   197 # energy    0.74311964 # occ.  2.00000000
ion      s     py     pz     px    dxy    dyz    dz2    dxz  x2-y2  fy3x2   fxyz   fyz2    fz3   fxz2   fzx2    fx3    tot
    1  0.000  0.000  0.000  0.001  0.000  0.000  0.000  0.000  0.000  0.000  0.000  0.000  0.000  0.000  0.000  0.000  0.001
    2  0.000  0.000  0.000  0.002  0.000  0.000  0.000  0.000  0.000  0.000  0.000  0.000  0.000  0.000  0.000  0.000  0.002
    3  0.000  0.000  0.000  0.000  0.000  0.000  0.000  0.000  0.000  0.000  0.000  0.000  0.000  0.000  0.000  0.000  0.000
    4  0.000  0.000  0.000  0.000  0.000  0.000  0.000  0.000  0.000  0.000  0.000  0.000  0.000  0.000  0.000  0.000  0.000
    5  0.000  0.003  0.000  0.002  0.000  0.000  0.000  0.000  0.000  0.000  0.000  0.000  0.000  0.000  0.000  0.000  0.005
    6  0.000  0.000  0.000  0.018  0.000  0.000  0.000  0.000  0.000  0.000  0.000  0.000  0.000  0.000  0.000  0.000  0.019
    7  0.000  0.000  0.000  0.000  0.000  0.000  0.000  0.000  0.000  0.000  0.000  0.000  0.000  0.000  0.000  0.000  0.000
    8  0.000  0.000  0.015  0.001  0.000  0.000  0.000  0.000  0.000  0.000  0.000  0.000  0.000  0.000  0.000  0.000  0.017
    9  0.000  0.000  0.000  0.000  0.000  0.000  0.000  0.000  0.000  0.000  0.000  0.000  0.000  0.000  0.000  0.000  0.000
   10  0.000  0.000  0.000  0.000  0.000  0.000  0.000  0.000  0.000  0.000  0.000  0.000  0.000  0.000  0.000  0.000  0.000
   11  0.000  0.000  0.000  0.000  0.000  0.000  0.000  0.000  0.000  0.000  0.000  0.000  0.000  0.000  0.000  0.000  0.000
   12  0.000  0.000  0.000  0.000  0.000  0.000  0.000  0.000  0.000  0.000  0.000  0.000  0.000  0.000  0.000  0.000  0.000
   13  0.000  0.002  0.000  0.001  0.000  0.000  0.000  0.000  0.000  0.000  0.000  0.000  0.000  0.000  0.000  0.000  0.003
   14  0.000  0.000  0.000  0.000  0.000  0.000  0.000  0.000  0.000  0.000  0.000  0.000  0.000  0.000  0.000  0.000  0.000
   15  0.000  0.004  0.000  0.001  0.000  0.000  0.000  0.000  0.000  0.000  0.000  0.000  0.000  0.000  0.000  0.000  0.005
   16  0.000  0.001  0.000  0.029  0.000  0.000  0.000  0.000  0.000  0.000  0.000  0.000  0.000  0.000  0.000  0.000  0.032
   17  0.000  0.005  0.014  0.003  0.000  0.000  0.000  0.000  0.000  0.000  0.000  0.000  0.000  0.000  0.000  0.000  0.022
   18  0.000  0.021  0.010  0.007  0.000  0.000  0.000  0.000  0.000  0.000  0.000  0.000  0.000  0.000  0.000  0.000  0.039
   19  0.000  0.000  0.000  0.000  0.000  0.000  0.000  0.000  0.000  0.000  0.000  0.000  0.000  0.000  0.000  0.000  0.000
   20  0.000  0.001  0.016  0.003  0.000  0.000  0.000  0.000  0.000  0.000  0.000  0.000  0.000  0.000  0.000  0.000  0.020
   21  0.000  0.000  0.000  0.000  0.000  0.000  0.000  0.000  0.000  0.000  0.000  0.000  0.000  0.000  0.000  0.000  0.001
   22  0.000  0.000  0.000  0.000  0.000  0.000  0.000  0.000  0.000  0.000  0.000  0.000  0.000  0.000  0.000  0.000  0.000
   23  0.000  0.000  0.000  0.000  0.000  0.000  0.000  0.000  0.000  0.000  0.000  0.000  0.000  0.000  0.000  0.000  0.000
   24  0.000  0.000  0.000  0.000  0.000  0.000  0.000  0.000  0.000  0.000  0.000  0.000  0.000  0.000  0.000  0.000  0.000
   25  0.000  0.000  0.000  0.000  0.000  0.000  0.000  0.000  0.000  0.000  0.000  0.000  0.000  0.000  0.000  0.000  0.000
   26  0.000  0.000  0.000  0.000  0.000  0.000  0.000  0.000  0.000  0.000  0.000  0.000  0.000  0.000  0.000  0.000  0.001
   27  0.000  0.000  0.000  0.000  0.000  0.000  0.000  0.000  0.000  0.000  0.000  0.000  0.000  0.000  0.000  0.000  0.000
   28  0.000  0.000  0.000  0.000  0.000  0.000  0.000  0.000  0.000  0.000  0.000  0.000  0.000  0.000  0.000  0.000  0.000
   29  0.000  0.000  0.000  0.000  0.000  0.000  0.000  0.000  0.000  0.000  0.000  0.000  0.000  0.000  0.000  0.000  0.000
   30  0.000  0.000  0.000  0.000  0.000  0.000  0.000  0.000  0.000  0.000  0.000  0.000  0.000  0.000  0.000  0.000  0.000
   31  0.000  0.000  0.000  0.000  0.000  0.000  0.000  0.000  0.000  0.000  0.000  0.000  0.000  0.000  0.000  0.000  0.000
   32  0.000  0.000  0.000  0.000  0.000  0.000  0.000  0.000  0.000  0.000  0.000  0.000  0.000  0.000  0.000  0.000  0.001
   33  0.000  0.000  0.000  0.000  0.000  0.000  0.000  0.000  0.000  0.000  0.000  0.000  0.000  0.000  0.000  0.000  0.001
   34  0.000  0.000  0.000  0.000  0.000  0.000  0.000  0.000  0.000  0.000  0.000  0.000  0.000  0.000  0.000  0.000  0.000
   35  0.000  0.000  0.000  0.000  0.000  0.000  0.000  0.000  0.000  0.000  0.000  0.000  0.000  0.000  0.000  0.000  0.000
   36  0.000  0.000  0.000  0.000  0.000  0.000  0.000  0.000  0.000  0.000  0.000  0.000  0.000  0.000  0.000  0.000  0.000
   37  0.000  0.000  0.000  0.000  0.000  0.000  0.000  0.000  0.000  0.000  0.000  0.000  0.000  0.000  0.000  0.000  0.000
   38  0.000  0.000  0.000  0.000  0.002  0.002  0.004  0.000  0.000  0.000  0.000  0.000  0.000  0.000  0.000  0.000  0.008
   39  0.059  0.001  0.001  0.000  0.189  0.003  0.029  0.010  0.026  0.000  0.000  0.000  0.000  0.000  0.000  0.000  0.318
   40  0.000  0.000  0.000  0.000  0.000  0.000  0.000  0.001  0.000  0.000  0.000  0.000  0.000  0.000  0.000  0.000  0.001
   41  0.045  0.001  0.000  0.001  0.012  0.022  0.011  0.154  0.017  0.000  0.000  0.000  0.000  0.000  0.000  0.000  0.262
   42  0.001  0.000  0.000  0.000  0.000  0.000  0.000  0.000  0.000  0.000  0.000  0.000  0.000  0.000  0.000  0.000  0.001
tot    0.107  0.041  0.058  0.070  0.203  0.028  0.045  0.166  0.044  0.000  0.000  0.000  0.000  0.000  0.000  0.000  0.763
```

The filled states of r²SCAN, per eV and atom, summed from VASP's projections with a Gaussian of standard deviation 0.15 eV, and the two spectra in barns per eV and atom, are below. Rows with next to no filled states are left out.

| Binding energy (eV) | Cl s | Cl p | K s | K p | Zn s | Zn p | Zn d | Cs s | Cs p | Au s | Au p | Au d | Tl s | Tl d | At 1.5 keV | At 6 keV |
| --- | --- | --- | --- | --- | --- | --- | --- | --- | --- | --- | --- | --- | --- | --- | --- | --- |
| -0.4 | 0.000 | 0.000 | 0.000 | 0.000 | 0.000 | 0.000 | 0.000 | 0.000 | 0.000 | 0.000 | 0.000 | 0.001 | 0.000 | 0.000 | 35 | 1.29 |
| -0.2 | 0.000 | 0.009 | 0.000 | 0.000 | 0.000 | 0.000 | 0.000 | 0.000 | 0.000 | 0.004 | 0.000 | 0.020 | 0.000 | 0.000 | 121 | 4.42 |
| 0.0 | 0.000 | 0.042 | 0.000 | 0.000 | 0.000 | 0.000 | 0.000 | 0.000 | 0.000 | 0.014 | 0.000 | 0.080 | 0.003 | 0.000 | 278 | 9.98 |
| 0.2 | 0.000 | 0.107 | 0.000 | 0.000 | 0.000 | 0.000 | 0.001 | 0.000 | 0.002 | 0.017 | 0.000 | 0.148 | 0.009 | 0.000 | 467 | 16.5 |
| 0.4 | 0.000 | 0.163 | 0.000 | 0.000 | 0.000 | 0.000 | 0.002 | 0.000 | 0.002 | 0.017 | 0.000 | 0.186 | 0.012 | 0.000 | 652 | 22.5 |
| 0.6 | 0.000 | 0.231 | 0.000 | 0.000 | 0.000 | 0.001 | 0.004 | 0.000 | 0.003 | 0.013 | 0.001 | 0.244 | 0.010 | 0.000 | 828 | 27.8 |
| 0.8 | 0.000 | 0.316 | 0.000 | 0.000 | 0.001 | 0.001 | 0.009 | 0.000 | 0.005 | 0.015 | 0.001 | 0.316 | 0.004 | 0.000 | 955 | 30.9 |
| 1.0 | 0.000 | 0.373 | 0.000 | 0.000 | 0.001 | 0.002 | 0.022 | 0.000 | 0.005 | 0.010 | 0.001 | 0.240 | 0.003 | 0.000 | 1040 | 31.8 |
| 1.2 | 0.001 | 0.580 | 0.000 | 0.000 | 0.001 | 0.004 | 0.043 | 0.000 | 0.009 | 0.008 | 0.000 | 0.282 | 0.002 | 0.000 | 1170 | 33.9 |
| 1.4 | 0.001 | 0.808 | 0.000 | 0.001 | 0.001 | 0.006 | 0.060 | 0.001 | 0.013 | 0.008 | 0.001 | 0.329 | 0.002 | 0.000 | 1280 | 35.8 |
| 1.6 | 0.001 | 0.798 | 0.000 | 0.001 | 0.001 | 0.007 | 0.061 | 0.001 | 0.013 | 0.007 | 0.001 | 0.276 | 0.002 | 0.000 | 1270 | 34.8 |
| 1.8 | 0.001 | 0.686 | 0.000 | 0.001 | 0.001 | 0.010 | 0.059 | 0.001 | 0.012 | 0.006 | 0.002 | 0.255 | 0.002 | 0.000 | 1180 | 32.1 |
| 2.0 | 0.001 | 0.653 | 0.000 | 0.001 | 0.001 | 0.014 | 0.059 | 0.001 | 0.012 | 0.007 | 0.003 | 0.241 | 0.002 | 0.000 | 1060 | 28.6 |
| 2.2 | 0.001 | 0.584 | 0.000 | 0.000 | 0.001 | 0.017 | 0.051 | 0.001 | 0.011 | 0.008 | 0.005 | 0.177 | 0.002 | 0.000 | 900 | 23.8 |
| 2.4 | 0.002 | 0.492 | 0.000 | 0.000 | 0.001 | 0.019 | 0.040 | 0.001 | 0.010 | 0.006 | 0.006 | 0.119 | 0.003 | 0.000 | 738 | 18.9 |
| 2.6 | 0.002 | 0.473 | 0.000 | 0.000 | 0.002 | 0.021 | 0.037 | 0.000 | 0.010 | 0.004 | 0.008 | 0.091 | 0.003 | 0.000 | 644 | 16.2 |
| 2.8 | 0.002 | 0.458 | 0.000 | 0.000 | 0.003 | 0.021 | 0.033 | 0.001 | 0.011 | 0.003 | 0.009 | 0.094 | 0.002 | 0.000 | 634 | 16.3 |
| 3.0 | 0.003 | 0.451 | 0.000 | 0.000 | 0.003 | 0.019 | 0.029 | 0.001 | 0.011 | 0.002 | 0.011 | 0.140 | 0.001 | 0.000 | 654 | 17.6 |
| 3.2 | 0.002 | 0.379 | 0.000 | 0.000 | 0.003 | 0.017 | 0.025 | 0.000 | 0.010 | 0.002 | 0.009 | 0.147 | 0.001 | 0.000 | 620 | 17.3 |
| 3.4 | 0.002 | 0.254 | 0.000 | 0.000 | 0.003 | 0.012 | 0.020 | 0.000 | 0.006 | 0.001 | 0.005 | 0.111 | 0.002 | 0.000 | 522 | 15 |
| 3.6 | 0.001 | 0.185 | 0.000 | 0.000 | 0.003 | 0.009 | 0.016 | 0.000 | 0.004 | 0.001 | 0.002 | 0.100 | 0.002 | 0.000 | 417 | 12.2 |
| 3.8 | 0.001 | 0.135 | 0.000 | 0.000 | 0.002 | 0.006 | 0.012 | 0.000 | 0.003 | 0.001 | 0.002 | 0.083 | 0.001 | 0.000 | 325 | 9.69 |
| 4.0 | 0.002 | 0.100 | 0.000 | 0.000 | 0.009 | 0.004 | 0.010 | 0.000 | 0.002 | 0.000 | 0.001 | 0.050 | 0.002 | 0.000 | 248 | 7.52 |
| 4.2 | 0.007 | 0.108 | 0.000 | 0.000 | 0.028 | 0.002 | 0.012 | 0.000 | 0.003 | 0.001 | 0.000 | 0.017 | 0.015 | 0.000 | 204 | 6.43 |
| 4.4 | 0.009 | 0.118 | 0.000 | 0.000 | 0.031 | 0.001 | 0.018 | 0.000 | 0.004 | 0.001 | 0.000 | 0.016 | 0.032 | 0.000 | 203 | 6.51 |
| 4.6 | 0.008 | 0.110 | 0.000 | 0.000 | 0.030 | 0.001 | 0.023 | 0.000 | 0.004 | 0.003 | 0.000 | 0.018 | 0.017 | 0.000 | 234 | 7.33 |
| 4.8 | 0.011 | 0.161 | 0.000 | 0.000 | 0.035 | 0.001 | 0.032 | 0.000 | 0.006 | 0.009 | 0.000 | 0.048 | 0.006 | 0.000 | 284 | 8.51 |
| 5.0 | 0.009 | 0.136 | 0.000 | 0.000 | 0.021 | 0.001 | 0.031 | 0.000 | 0.005 | 0.012 | 0.000 | 0.056 | 0.005 | 0.000 | 332 | 8.91 |
| 5.2 | 0.006 | 0.091 | 0.000 | 0.000 | 0.010 | 0.001 | 0.086 | 0.000 | 0.004 | 0.010 | 0.000 | 0.045 | 0.002 | 0.000 | 453 | 8.75 |
| 5.4 | 0.006 | 0.100 | 0.000 | 0.000 | 0.010 | 0.001 | 0.386 | 0.000 | 0.007 | 0.010 | 0.000 | 0.047 | 0.001 | 0.000 | 759 | 9.17 |
| 5.6 | 0.007 | 0.084 | 0.000 | 0.000 | 0.007 | 0.001 | 1.027 | 0.000 | 0.012 | 0.004 | 0.000 | 0.022 | 0.001 | 0.000 | 1190 | 9.97 |
| 5.8 | 0.009 | 0.084 | 0.000 | 0.000 | 0.005 | 0.001 | 1.493 | 0.000 | 0.020 | 0.001 | 0.000 | 0.005 | 0.001 | 0.000 | 1500 | 10.5 |
| 6.0 | 0.008 | 0.098 | 0.000 | 0.000 | 0.006 | 0.001 | 1.412 | 0.000 | 0.027 | 0.001 | 0.000 | 0.005 | 0.000 | 0.000 | 1500 | 10.8 |
| 6.2 | 0.005 | 0.090 | 0.000 | 0.000 | 0.004 | 0.002 | 1.030 | 0.000 | 0.029 | 0.002 | 0.000 | 0.007 | 0.000 | 0.000 | 1270 | 13.5 |
| 6.4 | 0.003 | 0.058 | 0.000 | 0.000 | 0.002 | 0.001 | 0.527 | 0.000 | 0.123 | 0.002 | 0.000 | 0.007 | 0.000 | 0.000 | 1140 | 25.9 |
| 6.6 | 0.002 | 0.034 | 0.000 | 0.000 | 0.001 | 0.001 | 0.163 | 0.000 | 0.786 | 0.001 | 0.000 | 0.004 | 0.000 | 0.000 | 1290 | 48.5 |
| 6.8 | 0.003 | 0.038 | 0.000 | 0.000 | 0.001 | 0.000 | 0.052 | 0.000 | 1.385 | 0.001 | 0.000 | 0.003 | 0.000 | 0.000 | 1340 | 59.4 |
| 7.0 | 0.001 | 0.020 | 0.000 | 0.000 | 0.001 | 0.000 | 0.021 | 0.000 | 0.656 | 0.000 | 0.000 | 0.002 | 0.000 | 0.000 | 928 | 43.1 |
| 7.2 | 0.000 | 0.003 | 0.000 | 0.000 | 0.000 | 0.000 | 0.003 | 0.000 | 0.080 | 0.000 | 0.000 | 0.000 | 0.000 | 0.000 | 386 | 18.1 |
| 7.4 | 0.000 | 0.000 | 0.000 | 0.000 | 0.000 | 0.000 | 0.000 | 0.000 | 0.002 | 0.000 | 0.000 | 0.000 | 0.000 | 0.000 | 92.9 | 4.37 |
| 9.4 | 0.000 | 0.000 | 0.000 | 0.000 | 0.000 | 0.000 | 0.000 | 0.000 | 0.000 | 0.000 | 0.000 | 0.000 | 0.000 | 0.006 | 250 | 9.69 |
| 9.6 | 0.000 | 0.000 | 0.000 | 0.000 | 0.000 | 0.000 | 0.000 | 0.000 | 0.000 | 0.000 | 0.000 | 0.000 | 0.000 | 0.144 | 742 | 28.8 |
| 9.8 | 0.001 | 0.001 | 0.000 | 0.000 | 0.000 | 0.000 | 0.000 | 0.000 | 0.000 | 0.000 | 0.000 | 0.000 | 0.000 | 0.558 | 1190 | 46.2 |
| 10.0 | 0.001 | 0.000 | 0.000 | 0.000 | 0.000 | 0.000 | 0.000 | 0.000 | 0.000 | 0.000 | 0.000 | 0.000 | 0.000 | 0.377 | 1040 | 40.3 |
| 10.2 | 0.000 | 0.000 | 0.000 | 0.000 | 0.000 | 0.000 | 0.000 | 0.000 | 0.000 | 0.000 | 0.000 | 0.000 | 0.000 | 0.044 | 491 | 19 |
| 10.4 | 0.000 | 0.000 | 0.000 | 0.000 | 0.000 | 0.000 | 0.000 | 0.000 | 0.000 | 0.000 | 0.000 | 0.000 | 0.000 | 0.001 | 126 | 4.88 |
| 11.8 | 0.000 | 0.000 | 0.000 | 0.011 | 0.000 | 0.000 | 0.000 | 0.000 | 0.000 | 0.000 | 0.000 | 0.000 | 0.000 | 0.000 | 49.3 | 0.608 |
| 12.0 | 0.002 | 0.000 | 0.000 | 0.140 | 0.000 | 0.000 | 0.000 | 0.000 | 0.000 | 0.000 | 0.000 | 0.000 | 0.000 | 0.000 | 123 | 1.52 |
| 12.2 | 0.004 | 0.000 | 0.000 | 0.334 | 0.000 | 0.000 | 0.000 | 0.000 | 0.000 | 0.000 | 0.000 | 0.000 | 0.000 | 0.000 | 169 | 2.08 |
| 12.4 | 0.002 | 0.000 | 0.000 | 0.155 | 0.000 | 0.000 | 0.000 | 0.000 | 0.000 | 0.000 | 0.000 | 0.000 | 0.000 | 0.000 | 128 | 1.56 |
| 12.6 | 0.000 | 0.000 | 0.000 | 0.014 | 0.000 | 0.000 | 0.000 | 0.000 | 0.000 | 0.000 | 0.000 | 0.000 | 0.000 | 0.000 | 52.9 | 0.646 |
| 13.8 | 0.014 | 0.000 | 0.000 | 0.000 | 0.000 | 0.000 | 0.000 | 0.000 | 0.000 | 0.000 | 0.000 | 0.000 | 0.000 | 0.000 | 122 | 4.35 |
| 14.0 | 0.158 | 0.000 | 0.000 | 0.000 | 0.000 | 0.002 | 0.002 | 0.000 | 0.000 | 0.000 | 0.000 | 0.000 | 0.000 | 0.000 | 381 | 13.6 |
| 14.2 | 0.571 | 0.001 | 0.000 | 0.001 | 0.003 | 0.005 | 0.007 | 0.000 | 0.000 | 0.000 | 0.001 | 0.000 | 0.000 | 0.000 | 758 | 27.2 |
| 14.4 | 0.857 | 0.002 | 0.000 | 0.003 | 0.006 | 0.006 | 0.009 | 0.000 | 0.001 | 0.001 | 0.002 | 0.001 | 0.000 | 0.000 | 1000 | 36 |
| 14.6 | 0.696 | 0.002 | 0.000 | 0.002 | 0.004 | 0.003 | 0.005 | 0.001 | 0.001 | 0.003 | 0.003 | 0.006 | 0.000 | 0.000 | 940 | 33.9 |
| 14.8 | 0.416 | 0.001 | 0.000 | 0.001 | 0.001 | 0.001 | 0.002 | 0.000 | 0.000 | 0.003 | 0.003 | 0.006 | 0.000 | 0.000 | 693 | 25 |
| 15.0 | 0.231 | 0.001 | 0.000 | 0.000 | 0.001 | 0.002 | 0.002 | 0.000 | 0.000 | 0.001 | 0.001 | 0.001 | 0.000 | 0.000 | 506 | 18.2 |
| 15.2 | 0.337 | 0.001 | 0.000 | 0.000 | 0.004 | 0.003 | 0.004 | 0.000 | 0.000 | 0.000 | 0.000 | 0.000 | 0.000 | 0.000 | 458 | 16.5 |
| 15.4 | 0.312 | 0.001 | 0.000 | 0.000 | 0.004 | 0.002 | 0.003 | 0.000 | 0.000 | 0.001 | 0.000 | 0.001 | 0.000 | 0.000 | 441 | 15.9 |
| 15.6 | 0.270 | 0.001 | 0.000 | 0.000 | 0.003 | 0.002 | 0.002 | 0.000 | 0.000 | 0.002 | 0.001 | 0.003 | 0.000 | 0.000 | 377 | 13.6 |
| 15.8 | 0.178 | 0.001 | 0.000 | 0.000 | 0.002 | 0.001 | 0.001 | 0.000 | 0.000 | 0.002 | 0.001 | 0.003 | 0.000 | 0.000 | 273 | 9.9 |
| 16.0 | 0.098 | 0.000 | 0.000 | 0.000 | 0.001 | 0.000 | 0.000 | 0.000 | 0.000 | 0.001 | 0.001 | 0.002 | 0.000 | 0.000 | 158 | 5.75 |
| 16.2 | 0.021 | 0.000 | 0.000 | 0.000 | 0.000 | 0.000 | 0.000 | 0.000 | 0.000 | 0.000 | 0.000 | 0.000 | 0.000 | 0.000 | 67 | 2.44 |
| 16.4 | 0.001 | 0.000 | 0.000 | 0.000 | 0.000 | 0.000 | 0.000 | 0.000 | 0.000 | 0.000 | 0.000 | 0.000 | 0.000 | 0.000 | 18.5 | 0.676 |
| 19.8 | 0.000 | 0.000 | 0.000 | 0.000 | 0.000 | 0.000 | 0.000 | 0.025 | 0.000 | 0.000 | 0.000 | 0.000 | 0.000 | 0.000 | 153 | 10.6 |
| 20.0 | 0.000 | 0.000 | 0.000 | 0.000 | 0.000 | 0.000 | 0.000 | 0.263 | 0.000 | 0.000 | 0.000 | 0.000 | 0.000 | 0.000 | 381 | 26.4 |
| 20.2 | 0.000 | 0.000 | 0.000 | 0.000 | 0.000 | 0.000 | 0.000 | 0.617 | 0.000 | 0.000 | 0.000 | 0.000 | 0.000 | 0.000 | 529 | 36.7 |
| 20.4 | 0.000 | 0.000 | 0.000 | 0.000 | 0.000 | 0.000 | 0.000 | 0.321 | 0.000 | 0.000 | 0.000 | 0.000 | 0.000 | 0.000 | 410 | 28.5 |
| 20.6 | 0.000 | 0.000 | 0.000 | 0.000 | 0.000 | 0.000 | 0.000 | 0.035 | 0.000 | 0.000 | 0.000 | 0.000 | 0.000 | 0.000 | 178 | 12.3 |
| 20.8 | 0.000 | 0.000 | 0.000 | 0.000 | 0.000 | 0.000 | 0.000 | 0.001 | 0.000 | 0.000 | 0.000 | 0.000 | 0.000 | 0.000 | 42.7 | 2.96 |
| 29.2 | 0.000 | 0.000 | 0.016 | 0.000 | 0.000 | 0.000 | 0.000 | 0.000 | 0.000 | 0.000 | 0.000 | 0.000 | 0.000 | 0.000 | 67 | 2.66 |
| 29.4 | 0.000 | 0.000 | 0.096 | 0.000 | 0.000 | 0.000 | 0.000 | 0.000 | 0.000 | 0.000 | 0.000 | 0.000 | 0.000 | 0.000 | 124 | 4.94 |
| 29.6 | 0.000 | 0.000 | 0.096 | 0.000 | 0.000 | 0.000 | 0.000 | 0.000 | 0.000 | 0.000 | 0.000 | 0.000 | 0.000 | 0.000 | 124 | 4.95 |
| 29.8 | 0.000 | 0.000 | 0.016 | 0.000 | 0.000 | 0.000 | 0.000 | 0.000 | 0.000 | 0.000 | 0.000 | 0.000 | 0.000 | 0.000 | 67.3 | 2.68 |

The peaks at 1.5 keV are below. A peak's place in LAK is the energy that has the same share of the electrons above it.

| Phase | Binding energy (eV) | In LAK (eV) | Height (b/eV per atom) | Made of |
| --- | --- | --- | --- | --- |
| F1-1 | 1.5 ± <0.1 | 1.5 | 1300 | Au d 62%, Cl p 30% |
| F1-1 | 5.9 ± <0.1 | 5.9 | 1540 | Zn d 92% |
| F1-1 | 6.7 ± <0.1 | 6.7 | 1360 | Cs p 84%, Zn d 14% |
| F1-1 | 9.9 ± 0.1 | 10.0 | 1200 | Tl d 100% |
| F1-1 | 12.2 ± 0.1 | 12.3 | 169 | K p 98% |
| F1-1 | 14.5 ± 0.3 | 14.8 | 1010 | Cl s 97% |
| F1-1 | 20.2 ± <0.1 | 20.2 | 529 | Cs s 100% |
| F1-1 | 29.5 ± 0.4 | 29.9 | 134 | K s 100% |

### Cs2ZnCl4, a competing phase

In r²SCAN, on a 4×3×2 mesh, the highest filled level is at -0.1332 eV. The settings and the last cycles are below, and then, as a sample of VASP's projections, those of the highest filled band at the first k-point. The atoms are 16 Cl, 4 Zn, 8 Cs, in that order.

```
ENCUT = 500
ISMEAR = 0
SIGMA = 0.03
METAGGA = R2SCAN
LORBIT = 1
RWIGS = 1.1 1.22 1.45

       N       E                     dE             d eps       ncg     rms          rms(c)
DAV:   6    -0.401051777237E+03    0.74294E-05   -0.94974E-04  5970   0.140E-01    0.846E-02
DAV:   7    -0.401051781930E+03   -0.46935E-05   -0.50207E-05  3330   0.859E-02
   1 F= -.40105178E+03 E0= -.40105178E+03  d E =-.540152E-25

band   116 # energy   -0.13316593 # occ.  2.00000000
ion      s     py     pz     px    dxy    dyz    dz2    dxz  x2-y2  fy3x2   fxyz   fyz2    fz3   fxz2   fzx2    fx3    tot
    1  0.000  0.017  0.000  0.000  0.000  0.000  0.000  0.000  0.000  0.000  0.000  0.000  0.000  0.000  0.000  0.000  0.017
    2  0.000  0.017  0.000  0.000  0.000  0.000  0.000  0.000  0.000  0.000  0.000  0.000  0.000  0.000  0.000  0.000  0.017
    3  0.000  0.017  0.000  0.000  0.000  0.000  0.000  0.000  0.000  0.000  0.000  0.000  0.000  0.000  0.000  0.000  0.017
    4  0.000  0.017  0.000  0.000  0.000  0.000  0.000  0.000  0.000  0.000  0.000  0.000  0.000  0.000  0.000  0.000  0.017
    5  0.000  0.013  0.000  0.000  0.000  0.000  0.000  0.000  0.000  0.000  0.000  0.000  0.000  0.000  0.000  0.000  0.013
    6  0.000  0.013  0.000  0.000  0.000  0.000  0.000  0.000  0.000  0.000  0.000  0.000  0.000  0.000  0.000  0.000  0.013
    7  0.000  0.013  0.000  0.000  0.000  0.000  0.000  0.000  0.000  0.000  0.000  0.000  0.000  0.000  0.000  0.000  0.013
    8  0.000  0.013  0.000  0.000  0.000  0.000  0.000  0.000  0.000  0.000  0.000  0.000  0.000  0.000  0.000  0.000  0.013
    9  0.000  0.061  0.001  0.000  0.000  0.000  0.000  0.000  0.000  0.000  0.000  0.000  0.000  0.000  0.000  0.000  0.061
   10  0.000  0.061  0.001  0.000  0.000  0.000  0.000  0.000  0.000  0.000  0.000  0.000  0.000  0.000  0.000  0.000  0.061
   11  0.000  0.061  0.001  0.000  0.000  0.000  0.000  0.000  0.000  0.000  0.000  0.000  0.000  0.000  0.000  0.000  0.061
   12  0.000  0.061  0.001  0.000  0.000  0.000  0.000  0.000  0.000  0.000  0.000  0.000  0.000  0.000  0.000  0.000  0.061
   13  0.000  0.061  0.001  0.000  0.000  0.000  0.000  0.000  0.000  0.000  0.000  0.000  0.000  0.000  0.000  0.000  0.061
   14  0.000  0.061  0.001  0.000  0.000  0.000  0.000  0.000  0.000  0.000  0.000  0.000  0.000  0.000  0.000  0.000  0.061
   15  0.000  0.061  0.001  0.000  0.000  0.000  0.000  0.000  0.000  0.000  0.000  0.000  0.000  0.000  0.000  0.000  0.061
   16  0.000  0.061  0.001  0.000  0.000  0.000  0.000  0.000  0.000  0.000  0.000  0.000  0.000  0.000  0.000  0.000  0.061
   17  0.000  0.003  0.000  0.000  0.008  0.010  0.000  0.000  0.000  0.000  0.000  0.000  0.000  0.000  0.000  0.000  0.021
   18  0.000  0.003  0.000  0.000  0.008  0.010  0.000  0.000  0.000  0.000  0.000  0.000  0.000  0.000  0.000  0.000  0.021
   19  0.000  0.003  0.000  0.000  0.008  0.010  0.000  0.000  0.000  0.000  0.000  0.000  0.000  0.000  0.000  0.000  0.021
   20  0.000  0.003  0.000  0.000  0.008  0.010  0.000  0.000  0.000  0.000  0.000  0.000  0.000  0.000  0.000  0.000  0.021
   21  0.000  0.001  0.000  0.000  0.000  0.000  0.000  0.000  0.000  0.000  0.000  0.000  0.000  0.000  0.000  0.000  0.001
   22  0.000  0.001  0.000  0.000  0.000  0.000  0.000  0.000  0.000  0.000  0.000  0.000  0.000  0.000  0.000  0.000  0.001
   23  0.000  0.001  0.000  0.000  0.000  0.000  0.000  0.000  0.000  0.000  0.000  0.000  0.000  0.000  0.000  0.000  0.001
   24  0.000  0.001  0.000  0.000  0.000  0.000  0.000  0.000  0.000  0.000  0.000  0.000  0.000  0.000  0.000  0.000  0.001
   25  0.000  0.001  0.000  0.000  0.000  0.000  0.000  0.000  0.000  0.000  0.000  0.000  0.000  0.000  0.000  0.000  0.001
   26  0.000  0.001  0.000  0.000  0.000  0.000  0.000  0.000  0.000  0.000  0.000  0.000  0.000  0.000  0.000  0.000  0.001
   27  0.000  0.001  0.000  0.000  0.000  0.000  0.000  0.000  0.000  0.000  0.000  0.000  0.000  0.000  0.000  0.000  0.001
   28  0.000  0.001  0.000  0.000  0.000  0.000  0.000  0.000  0.000  0.000  0.000  0.000  0.000  0.000  0.000  0.000  0.001
tot    0.000  0.625  0.004  0.002  0.034  0.038  0.000  0.000  0.000  0.000  0.001  0.000  0.000  0.000  0.000  0.000  0.706
```

In LAK, on a 4×3×2 mesh, the highest filled level is at -0.1694 eV. The settings and the last cycles are below, and then, as a sample of VASP's projections, those of the highest filled band at the first k-point. The atoms are 16 Cl, 4 Zn, 8 Cs, in that order.

```
ENCUT = 500
ISMEAR = 0
SIGMA = 0.03
METAGGA = LAK
LORBIT = 1
RWIGS = 1.1 1.22 1.45

       N       E                     dE             d eps       ncg     rms          rms(c)
DAV:   7     0.292028836556E+03    0.38472E-04   -0.10885E-04  3850   0.106E-01    0.409E-02
DAV:   8     0.292028837665E+03    0.11091E-05   -0.39201E-05  3010   0.118E-01
   1 F= 0.29202884E+03 E0= 0.29202884E+03  d E =-.107025E-13

band   116 # energy   -0.16942376 # occ.  2.00000000
ion      s     py     pz     px    dxy    dyz    dz2    dxz  x2-y2  fy3x2   fxyz   fyz2    fz3   fxz2   fzx2    fx3    tot
    1  0.000  0.016  0.000  0.000  0.000  0.000  0.000  0.000  0.000  0.000  0.000  0.000  0.000  0.000  0.000  0.000  0.016
    2  0.000  0.016  0.000  0.000  0.000  0.000  0.000  0.000  0.000  0.000  0.000  0.000  0.000  0.000  0.000  0.000  0.016
    3  0.000  0.016  0.000  0.000  0.000  0.000  0.000  0.000  0.000  0.000  0.000  0.000  0.000  0.000  0.000  0.000  0.016
    4  0.000  0.016  0.000  0.000  0.000  0.000  0.000  0.000  0.000  0.000  0.000  0.000  0.000  0.000  0.000  0.000  0.016
    5  0.000  0.013  0.000  0.000  0.000  0.000  0.000  0.000  0.000  0.000  0.000  0.000  0.000  0.000  0.000  0.000  0.013
    6  0.000  0.013  0.000  0.000  0.000  0.000  0.000  0.000  0.000  0.000  0.000  0.000  0.000  0.000  0.000  0.000  0.013
    7  0.000  0.013  0.000  0.000  0.000  0.000  0.000  0.000  0.000  0.000  0.000  0.000  0.000  0.000  0.000  0.000  0.013
    8  0.000  0.013  0.000  0.000  0.000  0.000  0.000  0.000  0.000  0.000  0.000  0.000  0.000  0.000  0.000  0.000  0.013
    9  0.000  0.060  0.000  0.000  0.000  0.000  0.000  0.000  0.000  0.000  0.000  0.000  0.000  0.000  0.000  0.000  0.061
   10  0.000  0.060  0.000  0.000  0.000  0.000  0.000  0.000  0.000  0.000  0.000  0.000  0.000  0.000  0.000  0.000  0.061
   11  0.000  0.060  0.000  0.000  0.000  0.000  0.000  0.000  0.000  0.000  0.000  0.000  0.000  0.000  0.000  0.000  0.061
   12  0.000  0.060  0.000  0.000  0.000  0.000  0.000  0.000  0.000  0.000  0.000  0.000  0.000  0.000  0.000  0.000  0.061
   13  0.000  0.060  0.000  0.000  0.000  0.000  0.000  0.000  0.000  0.000  0.000  0.000  0.000  0.000  0.000  0.000  0.061
   14  0.000  0.060  0.000  0.000  0.000  0.000  0.000  0.000  0.000  0.000  0.000  0.000  0.000  0.000  0.000  0.000  0.061
   15  0.000  0.060  0.000  0.000  0.000  0.000  0.000  0.000  0.000  0.000  0.000  0.000  0.000  0.000  0.000  0.000  0.061
   16  0.000  0.060  0.000  0.000  0.000  0.000  0.000  0.000  0.000  0.000  0.000  0.000  0.000  0.000  0.000  0.000  0.061
   17  0.000  0.003  0.000  0.000  0.009  0.010  0.000  0.000  0.000  0.000  0.000  0.000  0.000  0.000  0.000  0.000  0.022
   18  0.000  0.003  0.000  0.000  0.009  0.010  0.000  0.000  0.000  0.000  0.000  0.000  0.000  0.000  0.000  0.000  0.022
   19  0.000  0.003  0.000  0.000  0.009  0.010  0.000  0.000  0.000  0.000  0.000  0.000  0.000  0.000  0.000  0.000  0.022
   20  0.000  0.003  0.000  0.000  0.009  0.010  0.000  0.000  0.000  0.000  0.000  0.000  0.000  0.000  0.000  0.000  0.022
   21  0.000  0.002  0.000  0.000  0.000  0.000  0.000  0.000  0.000  0.000  0.000  0.000  0.000  0.000  0.000  0.000  0.002
   22  0.000  0.002  0.000  0.000  0.000  0.000  0.000  0.000  0.000  0.000  0.000  0.000  0.000  0.000  0.000  0.000  0.002
   23  0.000  0.002  0.000  0.000  0.000  0.000  0.000  0.000  0.000  0.000  0.000  0.000  0.000  0.000  0.000  0.000  0.002
   24  0.000  0.002  0.000  0.000  0.000  0.000  0.000  0.000  0.000  0.000  0.000  0.000  0.000  0.000  0.000  0.000  0.002
   25  0.000  0.001  0.000  0.000  0.000  0.000  0.000  0.000  0.000  0.000  0.000  0.000  0.000  0.000  0.000  0.000  0.001
   26  0.000  0.001  0.000  0.000  0.000  0.000  0.000  0.000  0.000  0.000  0.000  0.000  0.000  0.000  0.000  0.000  0.001
   27  0.000  0.001  0.000  0.000  0.000  0.000  0.000  0.000  0.000  0.000  0.000  0.000  0.000  0.000  0.000  0.000  0.001
   28  0.000  0.001  0.000  0.000  0.000  0.000  0.000  0.000  0.000  0.000  0.000  0.000  0.000  0.000  0.000  0.000  0.001
tot    0.000  0.623  0.004  0.002  0.035  0.041  0.000  0.000  0.000  0.000  0.002  0.000  0.000  0.000  0.000  0.000  0.706
```

The filled states of r²SCAN, per eV and atom, summed from VASP's projections with a Gaussian of standard deviation 0.15 eV, and the two spectra in barns per eV and atom, are below. Rows with next to no filled states are left out.

| Binding energy (eV) | Cl s | Cl p | Cl d | Zn s | Zn p | Zn d | Cs s | Cs p | Cs d | At 1.5 keV | At 6 keV |
| --- | --- | --- | --- | --- | --- | --- | --- | --- | --- | --- | --- |
| -0.4 | 0.000 | 0.001 | 0.000 | 0.000 | 0.000 | 0.000 | 0.000 | 0.000 | 0.000 | 19.5 | 0.222 |
| -0.2 | 0.000 | 0.030 | 0.000 | 0.000 | 0.000 | 0.003 | 0.000 | 0.000 | 0.000 | 92.6 | 1.04 |
| 0.0 | 0.000 | 0.263 | 0.000 | 0.000 | 0.003 | 0.029 | 0.000 | 0.004 | 0.000 | 280 | 3.14 |
| 0.2 | 0.000 | 0.888 | 0.000 | 0.000 | 0.009 | 0.089 | 0.000 | 0.016 | 0.001 | 566 | 6.37 |
| 0.4 | 0.001 | 1.460 | 0.000 | 0.000 | 0.011 | 0.116 | 0.001 | 0.028 | 0.003 | 807 | 9.26 |
| 0.6 | 0.001 | 1.523 | 0.000 | 0.000 | 0.009 | 0.097 | 0.001 | 0.034 | 0.004 | 874 | 10.3 |
| 0.8 | 0.001 | 1.286 | 0.000 | 0.000 | 0.006 | 0.089 | 0.002 | 0.035 | 0.005 | 761 | 9.19 |
| 1.0 | 0.001 | 0.809 | 0.000 | 0.000 | 0.004 | 0.069 | 0.002 | 0.023 | 0.003 | 537 | 6.64 |
| 1.2 | 0.000 | 0.287 | 0.000 | 0.000 | 0.004 | 0.026 | 0.001 | 0.008 | 0.001 | 343 | 4.47 |
| 1.4 | 0.001 | 0.281 | 0.001 | 0.000 | 0.020 | 0.013 | 0.000 | 0.014 | 0.001 | 315 | 4.53 |
| 1.6 | 0.003 | 0.689 | 0.001 | 0.000 | 0.055 | 0.029 | 0.001 | 0.034 | 0.002 | 402 | 6 |
| 1.8 | 0.003 | 0.761 | 0.001 | 0.000 | 0.062 | 0.036 | 0.002 | 0.034 | 0.003 | 407 | 6.08 |
| 2.0 | 0.001 | 0.348 | 0.000 | 0.000 | 0.028 | 0.017 | 0.002 | 0.013 | 0.001 | 268 | 3.98 |
| 2.2 | 0.000 | 0.054 | 0.000 | 0.000 | 0.004 | 0.003 | 0.000 | 0.002 | 0.000 | 110 | 1.62 |
| 2.4 | 0.000 | 0.002 | 0.000 | 0.000 | 0.000 | 0.000 | 0.000 | 0.000 | 0.000 | 27.7 | 0.404 |
| 3.0 | 0.000 | 0.005 | 0.000 | 0.002 | 0.000 | 0.000 | 0.000 | 0.000 | 0.000 | 41.4 | 1.27 |
| 3.2 | 0.006 | 0.078 | 0.001 | 0.031 | 0.000 | 0.001 | 0.000 | 0.005 | 0.000 | 119 | 3.64 |
| 3.4 | 0.019 | 0.267 | 0.002 | 0.104 | 0.000 | 0.004 | 0.000 | 0.018 | 0.000 | 188 | 5.78 |
| 3.6 | 0.013 | 0.188 | 0.002 | 0.073 | 0.000 | 0.002 | 0.000 | 0.014 | 0.000 | 166 | 5.09 |
| 3.8 | 0.002 | 0.028 | 0.000 | 0.011 | 0.000 | 0.000 | 0.000 | 0.002 | 0.000 | 88.1 | 2.53 |
| 4.0 | 0.000 | 0.001 | 0.000 | 0.000 | 0.000 | 0.000 | 0.000 | 0.000 | 0.000 | 91 | 1.07 |
| 4.2 | 0.000 | 0.001 | 0.000 | 0.000 | 0.000 | 0.040 | 0.000 | 0.001 | 0.000 | 371 | 2.22 |
| 4.4 | 0.001 | 0.018 | 0.001 | 0.000 | 0.000 | 0.645 | 0.000 | 0.009 | 0.000 | 1120 | 6.58 |
| 4.6 | 0.010 | 0.098 | 0.004 | 0.000 | 0.001 | 2.357 | 0.000 | 0.039 | 0.000 | 1960 | 11.8 |
| 4.8 | 0.019 | 0.145 | 0.005 | 0.000 | 0.002 | 2.458 | 0.000 | 0.048 | 0.000 | 1990 | 12.2 |
| 5.0 | 0.006 | 0.045 | 0.002 | 0.000 | 0.001 | 0.668 | 0.000 | 0.014 | 0.000 | 1170 | 7.56 |
| 5.2 | 0.000 | 0.003 | 0.000 | 0.000 | 0.000 | 0.037 | 0.000 | 0.001 | 0.000 | 448 | 5.28 |
| 5.4 | 0.000 | 0.001 | 0.000 | 0.000 | 0.000 | 0.001 | 0.000 | 0.026 | 0.000 | 387 | 15.5 |
| 5.6 | 0.001 | 0.010 | 0.000 | 0.000 | 0.000 | 0.008 | 0.000 | 0.469 | 0.000 | 962 | 45.7 |
| 5.8 | 0.005 | 0.036 | 0.000 | 0.002 | 0.001 | 0.028 | 0.000 | 1.627 | 0.000 | 1760 | 84.4 |
| 6.0 | 0.005 | 0.034 | 0.000 | 0.002 | 0.001 | 0.024 | 0.000 | 1.849 | 0.000 | 2140 | 103 |
| 6.2 | 0.004 | 0.023 | 0.000 | 0.001 | 0.000 | 0.014 | 0.000 | 1.688 | 0.000 | 1800 | 86.5 |
| 6.4 | 0.001 | 0.007 | 0.000 | 0.000 | 0.000 | 0.004 | 0.000 | 0.525 | 0.000 | 997 | 48 |
| 6.6 | 0.000 | 0.000 | 0.000 | 0.000 | 0.000 | 0.000 | 0.000 | 0.033 | 0.000 | 337 | 16.3 |
| 12.8 | 0.001 | 0.000 | 0.000 | 0.000 | 0.000 | 0.000 | 0.000 | 0.000 | 0.000 | 88.3 | 3.15 |
| 13.0 | 0.055 | 0.000 | 0.000 | 0.000 | 0.001 | 0.001 | 0.000 | 0.000 | 0.000 | 405 | 14.4 |
| 13.2 | 0.635 | 0.001 | 0.000 | 0.000 | 0.006 | 0.008 | 0.000 | 0.001 | 0.000 | 1050 | 37.7 |
| 13.4 | 1.584 | 0.002 | 0.000 | 0.002 | 0.015 | 0.019 | 0.001 | 0.002 | 0.000 | 1610 | 57.6 |
| 13.6 | 1.189 | 0.002 | 0.000 | 0.012 | 0.008 | 0.010 | 0.001 | 0.002 | 0.000 | 1520 | 54.6 |
| 13.8 | 0.587 | 0.002 | 0.000 | 0.016 | 0.001 | 0.001 | 0.001 | 0.001 | 0.000 | 948 | 34.2 |
| 14.0 | 0.120 | 0.000 | 0.000 | 0.004 | 0.000 | 0.000 | 0.000 | 0.000 | 0.000 | 397 | 14.4 |
| 14.2 | 0.005 | 0.000 | 0.000 | 0.000 | 0.000 | 0.000 | 0.000 | 0.000 | 0.000 | 107 | 3.9 |
| 18.8 | 0.000 | 0.000 | 0.000 | 0.000 | 0.000 | 0.000 | 0.005 | 0.000 | 0.000 | 99 | 6.87 |
| 19.0 | 0.000 | 0.000 | 0.000 | 0.000 | 0.000 | 0.000 | 0.128 | 0.000 | 0.000 | 327 | 22.7 |
| 19.2 | 0.000 | 0.000 | 0.000 | 0.000 | 0.000 | 0.000 | 0.602 | 0.000 | 0.000 | 636 | 44.1 |
| 19.4 | 0.000 | 0.000 | 0.000 | 0.000 | 0.000 | 0.000 | 0.635 | 0.000 | 0.000 | 817 | 56.7 |
| 19.6 | 0.000 | 0.000 | 0.000 | 0.000 | 0.000 | 0.000 | 0.697 | 0.000 | 0.000 | 774 | 53.7 |
| 19.8 | 0.000 | 0.000 | 0.000 | 0.000 | 0.000 | 0.000 | 0.412 | 0.000 | 0.000 | 524 | 36.4 |
| 20.0 | 0.000 | 0.000 | 0.000 | 0.000 | 0.000 | 0.000 | 0.045 | 0.000 | 0.000 | 223 | 15.5 |
| 20.2 | 0.000 | 0.000 | 0.000 | 0.000 | 0.000 | 0.000 | 0.001 | 0.000 | 0.000 | 54.3 | 3.77 |

The peaks at 1.5 keV are below. A peak's place in LAK is the energy that has the same share of the electrons above it.

| Phase | Binding energy (eV) | In LAK (eV) | Height (b/eV per atom) | Made of |
| --- | --- | --- | --- | --- |
| Cs2ZnCl4 | 0.6 ± <0.1 | 0.6 | 874 | Cl p 82%, Zn d 12% |
| Cs2ZnCl4 | 4.7 ± 0.1 | 4.6 | 2110 | Zn d 95% |
| Cs2ZnCl4 | 6.0 ± 0.1 | 5.9 | 2140 | Cs p 98% |
| Cs2ZnCl4 | 13.5 ± 0.2 | 13.7 | 1660 | Cl s 98% |
| Cs2ZnCl4 | 19.5 ± 0.1 | 19.4 | 824 | Cs s 100% |

### ZnCl2, a competing phase

In r²SCAN, on a 8×8×3 mesh, the highest filled level is at 0.2880 eV. The settings and the last cycles are below, and then, as a sample of VASP's projections, those of the highest filled band at the first k-point. The atoms are 4 Cl, 2 Zn, in that order.

```
ENCUT = 500
ISMEAR = 0
SIGMA = 0.03
METAGGA = R2SCAN
LORBIT = 1
RWIGS = 1.1 1.22

       N       E                     dE             d eps       ncg     rms          rms(c)
DAV:   7    -0.501496690048E+02   -0.11789E-04   -0.52501E-06  1696   0.146E-01    0.954E-03
DAV:   8    -0.501496683038E+02    0.70101E-06   -0.62879E-06  1720   0.505E-02
   1 F= -.50149668E+02 E0= -.50149668E+02  d E =-.140554E-11

band    26 # energy    0.28797136 # occ.  2.00000000
ion      s     py     pz     px    dxy    dyz    dz2    dxz  x2-y2    tot
    1  0.000  0.008  0.000  0.085  0.000  0.000  0.000  0.000  0.000  0.093
    2  0.000  0.008  0.000  0.085  0.000  0.000  0.000  0.000  0.000  0.093
    3  0.000  0.003  0.000  0.225  0.000  0.000  0.000  0.000  0.000  0.228
    4  0.000  0.003  0.000  0.225  0.000  0.000  0.000  0.000  0.000  0.228
    5  0.000  0.000  0.000  0.001  0.000  0.001  0.000  0.041  0.000  0.043
    6  0.000  0.000  0.000  0.001  0.000  0.001  0.000  0.041  0.000  0.043
tot    0.000  0.021  0.000  0.621  0.000  0.003  0.000  0.082  0.000  0.727
```

In LAK, on a 8×8×3 mesh, the highest filled level is at 0.2756 eV. The settings and the last cycles are below, and then, as a sample of VASP's projections, those of the highest filled band at the first k-point. The atoms are 4 Cl, 2 Zn, in that order.

```
ENCUT = 500
ISMEAR = 0
SIGMA = 0.03
METAGGA = LAK
LORBIT = 1
RWIGS = 1.1 1.22

       N       E                     dE             d eps       ncg     rms          rms(c)
DAV:   7     0.230661929180E+02   -0.63696E-04   -0.18599E-05  2552   0.887E-02    0.148E-02
DAV:   8     0.230661974257E+02    0.45077E-05   -0.40449E-06  1448   0.636E-02
   1 F= 0.23066197E+02 E0= 0.23066197E+02  d E =-.204605E-24

band    26 # energy    0.27556312 # occ.  2.00000000
ion      s     py     pz     px    dxy    dyz    dz2    dxz  x2-y2    tot
    1  0.000  0.076  0.000  0.058  0.000  0.000  0.000  0.000  0.000  0.134
    2  0.000  0.076  0.000  0.058  0.000  0.000  0.000  0.000  0.000  0.134
    3  0.000  0.028  0.000  0.157  0.000  0.000  0.000  0.000  0.000  0.185
    4  0.000  0.028  0.000  0.157  0.000  0.000  0.000  0.000  0.000  0.185
    5  0.000  0.000  0.000  0.000  0.000  0.014  0.000  0.030  0.000  0.044
    6  0.000  0.000  0.000  0.000  0.000  0.014  0.000  0.030  0.000  0.044
tot    0.000  0.208  0.000  0.432  0.000  0.029  0.000  0.059  0.000  0.727
```

The filled states of r²SCAN, per eV and atom, summed from VASP's projections with a Gaussian of standard deviation 0.15 eV, and the two spectra in barns per eV and atom, are below. Rows with next to no filled states are left out.

| Binding energy (eV) | Cl s | Cl p | Cl d | Zn s | Zn p | Zn d | At 1.5 keV | At 6 keV |
| --- | --- | --- | --- | --- | --- | --- | --- | --- |
| -0.4 | 0.000 | 0.001 | 0.000 | 0.000 | 0.000 | 0.000 | 16.8 | 0.158 |
| -0.2 | 0.000 | 0.033 | 0.000 | 0.000 | 0.000 | 0.004 | 72.6 | 0.684 |
| 0.0 | 0.000 | 0.237 | 0.000 | 0.000 | 0.001 | 0.025 | 199 | 1.89 |
| 0.2 | 0.001 | 0.630 | 0.000 | 0.000 | 0.003 | 0.067 | 369 | 3.51 |
| 0.4 | 0.002 | 0.846 | 0.000 | 0.001 | 0.008 | 0.095 | 504 | 4.85 |
| 0.6 | 0.003 | 0.851 | 0.001 | 0.002 | 0.015 | 0.102 | 581 | 5.65 |
| 0.8 | 0.003 | 0.911 | 0.001 | 0.002 | 0.023 | 0.120 | 628 | 6.15 |
| 1.0 | 0.003 | 0.951 | 0.001 | 0.002 | 0.034 | 0.138 | 656 | 6.45 |
| 1.2 | 0.003 | 0.867 | 0.002 | 0.003 | 0.044 | 0.145 | 652 | 6.47 |
| 1.4 | 0.003 | 0.805 | 0.002 | 0.005 | 0.051 | 0.159 | 614 | 6.16 |
| 1.6 | 0.003 | 0.693 | 0.002 | 0.004 | 0.050 | 0.137 | 531 | 5.42 |
| 1.8 | 0.003 | 0.471 | 0.002 | 0.003 | 0.040 | 0.087 | 427 | 4.46 |
| 2.0 | 0.004 | 0.420 | 0.002 | 0.003 | 0.039 | 0.076 | 347 | 3.73 |
| 2.2 | 0.004 | 0.319 | 0.001 | 0.002 | 0.031 | 0.056 | 308 | 3.4 |
| 2.4 | 0.005 | 0.383 | 0.001 | 0.003 | 0.038 | 0.063 | 306 | 3.48 |
| 2.6 | 0.006 | 0.435 | 0.001 | 0.006 | 0.044 | 0.071 | 288 | 3.47 |
| 2.8 | 0.006 | 0.235 | 0.001 | 0.011 | 0.020 | 0.035 | 225 | 3.13 |
| 3.0 | 0.008 | 0.112 | 0.001 | 0.024 | 0.004 | 0.027 | 175 | 3.06 |
| 3.2 | 0.012 | 0.135 | 0.001 | 0.042 | 0.001 | 0.042 | 171 | 3.51 |
| 3.4 | 0.012 | 0.144 | 0.001 | 0.048 | 0.001 | 0.048 | 187 | 3.98 |
| 3.6 | 0.010 | 0.129 | 0.001 | 0.045 | 0.002 | 0.051 | 216 | 4.5 |
| 3.8 | 0.011 | 0.174 | 0.002 | 0.066 | 0.004 | 0.086 | 264 | 5.36 |
| 4.0 | 0.012 | 0.229 | 0.003 | 0.089 | 0.006 | 0.126 | 293 | 5.79 |
| 4.2 | 0.008 | 0.177 | 0.002 | 0.067 | 0.005 | 0.086 | 301 | 5 |
| 4.4 | 0.003 | 0.070 | 0.001 | 0.025 | 0.003 | 0.053 | 538 | 4.68 |
| 4.6 | 0.004 | 0.020 | 0.001 | 0.004 | 0.001 | 0.670 | 1410 | 7.96 |
| 4.8 | 0.015 | 0.065 | 0.005 | 0.003 | 0.001 | 3.001 | 2730 | 14.3 |
| 5.0 | 0.020 | 0.153 | 0.007 | 0.011 | 0.003 | 3.780 | 3530 | 18.7 |
| 5.2 | 0.010 | 0.269 | 0.008 | 0.025 | 0.008 | 2.990 | 3410 | 18.5 |
| 5.4 | 0.002 | 0.331 | 0.009 | 0.030 | 0.011 | 2.740 | 2620 | 14.5 |
| 5.6 | 0.000 | 0.121 | 0.004 | 0.010 | 0.004 | 0.977 | 1470 | 8.18 |
| 5.8 | 0.000 | 0.009 | 0.000 | 0.001 | 0.000 | 0.074 | 519 | 2.89 |
| 6.0 | 0.000 | 0.000 | 0.000 | 0.000 | 0.000 | 0.001 | 107 | 0.595 |
| 13.6 | 0.020 | 0.000 | 0.000 | 0.000 | 0.000 | 0.000 | 290 | 10.3 |
| 13.8 | 0.372 | 0.001 | 0.000 | 0.001 | 0.006 | 0.008 | 908 | 32.2 |
| 14.0 | 1.495 | 0.005 | 0.001 | 0.007 | 0.023 | 0.030 | 1660 | 58.9 |
| 14.2 | 1.625 | 0.006 | 0.001 | 0.018 | 0.022 | 0.028 | 1840 | 65.7 |
| 14.4 | 0.838 | 0.004 | 0.000 | 0.021 | 0.008 | 0.009 | 1350 | 48.2 |
| 14.6 | 0.372 | 0.002 | 0.000 | 0.015 | 0.002 | 0.002 | 712 | 25.7 |
| 14.8 | 0.107 | 0.000 | 0.000 | 0.005 | 0.000 | 0.000 | 288 | 10.4 |
| 15.0 | 0.011 | 0.000 | 0.000 | 0.001 | 0.000 | 0.000 | 85.7 | 3.11 |

The peaks at 1.5 keV are below. A peak's place in LAK is the energy that has the same share of the electrons above it.

| Phase | Binding energy (eV) | In LAK (eV) | Height (b/eV per atom) | Made of |
| --- | --- | --- | --- | --- |
| ZnCl2 | 1.1 ± <0.1 | 1.1 | 658 | Cl p 71%, Zn d 23% |
| ZnCl2 | 5.1 ± 0.1 | 5.0 | 3570 | Zn d 96% |
| ZnCl2 | 14.1 ± 0.2 | 14.3 | 1850 | Cl s 97% |

### Cs3Tl2Cl9, a competing phase

In r²SCAN, on a 3×3×3 mesh, the highest filled level is at -0.0031 eV. The settings and the last cycles are below, and then, as a sample of VASP's projections, those of the highest filled band at the first k-point. The atoms are 18 Cl, 6 Cs, 4 Tl, in that order.

```
ENCUT = 500
ISMEAR = 0
SIGMA = 0.03
METAGGA = R2SCAN
LORBIT = 1
RWIGS = 1.1 1.45 1.45

       N       E                     dE             d eps       ncg     rms          rms(c)
DAV:   5    -0.524865332414E+03   -0.14260E-03   -0.18921E-03  2853   0.191E-01    0.109E-01
DAV:   6    -0.524865320972E+03    0.11442E-04   -0.25570E-04  2205   0.586E-02
   1 F= -.52486532E+03 E0= -.52486532E+03  d E =-.382685E-23

band   120 # energy   -0.03555793 # occ.  2.00000000
ion      s     py     pz     px    dxy    dyz    dz2    dxz  x2-y2  fy3x2   fxyz   fyz2    fz3   fxz2   fzx2    fx3    tot
    1  0.000  0.041  0.000  0.000  0.000  0.000  0.000  0.000  0.000  0.000  0.000  0.000  0.000  0.000  0.000  0.000  0.041
    2  0.000  0.010  0.000  0.031  0.000  0.000  0.000  0.000  0.000  0.000  0.000  0.000  0.000  0.000  0.000  0.000  0.041
    3  0.000  0.010  0.000  0.031  0.000  0.000  0.000  0.000  0.000  0.000  0.000  0.000  0.000  0.000  0.000  0.000  0.041
    4  0.000  0.041  0.000  0.000  0.000  0.000  0.000  0.000  0.000  0.000  0.000  0.000  0.000  0.000  0.000  0.000  0.041
    5  0.000  0.010  0.000  0.031  0.000  0.000  0.000  0.000  0.000  0.000  0.000  0.000  0.000  0.000  0.000  0.000  0.041
    6  0.000  0.010  0.000  0.031  0.000  0.000  0.000  0.000  0.000  0.000  0.000  0.000  0.000  0.000  0.000  0.000  0.041
    7  0.000  0.008  0.000  0.027  0.000  0.000  0.000  0.000  0.000  0.000  0.000  0.000  0.000  0.000  0.000  0.000  0.035
    8  0.000  0.035  0.000  0.000  0.000  0.000  0.000  0.000  0.000  0.000  0.000  0.000  0.000  0.000  0.000  0.000  0.035
    9  0.000  0.010  0.000  0.025  0.000  0.000  0.000  0.000  0.000  0.000  0.000  0.000  0.000  0.000  0.000  0.000  0.035
   10  0.000  0.008  0.000  0.027  0.000  0.000  0.000  0.000  0.000  0.000  0.000  0.000  0.000  0.000  0.000  0.000  0.035
   11  0.000  0.035  0.000  0.000  0.000  0.000  0.000  0.000  0.000  0.000  0.000  0.000  0.000  0.000  0.000  0.000  0.035
   12  0.000  0.010  0.000  0.025  0.000  0.000  0.000  0.000  0.000  0.000  0.000  0.000  0.000  0.000  0.000  0.000  0.035
   13  0.000  0.010  0.000  0.025  0.000  0.000  0.000  0.000  0.000  0.000  0.000  0.000  0.000  0.000  0.000  0.000  0.035
   14  0.000  0.008  0.000  0.027  0.000  0.000  0.000  0.000  0.000  0.000  0.000  0.000  0.000  0.000  0.000  0.000  0.035
   15  0.000  0.035  0.000  0.000  0.000  0.000  0.000  0.000  0.000  0.000  0.000  0.000  0.000  0.000  0.000  0.000  0.035
   16  0.000  0.010  0.000  0.025  0.000  0.000  0.000  0.000  0.000  0.000  0.000  0.000  0.000  0.000  0.000  0.000  0.035
   17  0.000  0.008  0.000  0.027  0.000  0.000  0.000  0.000  0.000  0.000  0.000  0.000  0.000  0.000  0.000  0.000  0.035
   18  0.000  0.035  0.000  0.000  0.000  0.000  0.000  0.000  0.000  0.000  0.000  0.000  0.000  0.000  0.000  0.000  0.035
   19  0.000  0.000  0.000  0.000  0.000  0.000  0.000  0.000  0.000  0.000  0.000  0.000  0.000  0.000  0.000  0.000  0.000
   20  0.000  0.000  0.000  0.000  0.000  0.000  0.000  0.000  0.000  0.000  0.000  0.000  0.000  0.000  0.000  0.000  0.000
   21  0.000  0.000  0.000  0.000  0.000  0.000  0.000  0.000  0.000  0.000  0.000  0.000  0.000  0.000  0.000  0.000  0.000
   22  0.000  0.000  0.000  0.000  0.000  0.000  0.000  0.000  0.000  0.000  0.000  0.000  0.000  0.000  0.000  0.000  0.000
   23  0.000  0.000  0.000  0.000  0.000  0.000  0.000  0.000  0.000  0.000  0.000  0.000  0.000  0.000  0.000  0.000  0.000
   24  0.000  0.000  0.000  0.000  0.000  0.000  0.000  0.000  0.000  0.000  0.000  0.000  0.000  0.000  0.000  0.000  0.000
   25  0.000  0.000  0.000  0.000  0.000  0.000  0.000  0.000  0.000  0.000  0.000  0.000  0.000  0.000  0.000  0.000  0.000
   26  0.000  0.000  0.000  0.000  0.000  0.000  0.000  0.000  0.000  0.000  0.000  0.000  0.000  0.000  0.000  0.000  0.000
   27  0.000  0.000  0.000  0.000  0.000  0.000  0.000  0.000  0.000  0.000  0.000  0.000  0.000  0.000  0.000  0.000  0.000
   28  0.000  0.000  0.000  0.000  0.000  0.000  0.000  0.000  0.000  0.000  0.000  0.000  0.000  0.000  0.000  0.000  0.000
tot    0.000  0.332  0.001  0.332  0.000  0.000  0.000  0.000  0.000  0.001  0.000  0.000  0.000  0.000  0.000  0.000  0.666
```

In LAK, on a 3×3×3 mesh, the highest filled level is at -0.0389 eV. The settings and the last cycles are below, and then, as a sample of VASP's projections, those of the highest filled band at the first k-point. The atoms are 18 Cl, 6 Cs, 4 Tl, in that order.

```
ENCUT = 500
ISMEAR = 0
SIGMA = 0.03
METAGGA = LAK
LORBIT = 1
RWIGS = 1.1 1.45 1.45

       N       E                     dE             d eps       ncg     rms          rms(c)
DAV:   6     0.400756045021E+03    0.11664E-03   -0.91832E-04  2556   0.977E-02    0.890E-02
DAV:   7     0.400756023403E+03   -0.21618E-04   -0.13710E-04  1953   0.510E-02
   1 F= 0.40075602E+03 E0= 0.40075602E+03  d E =-.140738E-24

band   120 # energy   -0.06727092 # occ.  2.00000000
ion      s     py     pz     px    dxy    dyz    dz2    dxz  x2-y2  fy3x2   fxyz   fyz2    fz3   fxz2   fzx2    fx3    tot
    1  0.000  0.040  0.000  0.000  0.000  0.000  0.000  0.000  0.000  0.000  0.000  0.000  0.000  0.000  0.000  0.000  0.041
    2  0.000  0.010  0.000  0.030  0.000  0.000  0.000  0.000  0.000  0.000  0.000  0.000  0.000  0.000  0.000  0.000  0.041
    3  0.000  0.010  0.000  0.030  0.000  0.000  0.000  0.000  0.000  0.000  0.000  0.000  0.000  0.000  0.000  0.000  0.041
    4  0.000  0.040  0.000  0.000  0.000  0.000  0.000  0.000  0.000  0.000  0.000  0.000  0.000  0.000  0.000  0.000  0.041
    5  0.000  0.010  0.000  0.030  0.000  0.000  0.000  0.000  0.000  0.000  0.000  0.000  0.000  0.000  0.000  0.000  0.041
    6  0.000  0.010  0.000  0.030  0.000  0.000  0.000  0.000  0.000  0.000  0.000  0.000  0.000  0.000  0.000  0.000  0.041
    7  0.000  0.008  0.000  0.027  0.000  0.000  0.000  0.000  0.000  0.000  0.000  0.000  0.000  0.000  0.000  0.000  0.035
    8  0.000  0.035  0.000  0.000  0.000  0.000  0.000  0.000  0.000  0.000  0.000  0.000  0.000  0.000  0.000  0.000  0.035
    9  0.000  0.010  0.000  0.025  0.000  0.000  0.000  0.000  0.000  0.000  0.000  0.000  0.000  0.000  0.000  0.000  0.035
   10  0.000  0.008  0.000  0.027  0.000  0.000  0.000  0.000  0.000  0.000  0.000  0.000  0.000  0.000  0.000  0.000  0.035
   11  0.000  0.035  0.000  0.000  0.000  0.000  0.000  0.000  0.000  0.000  0.000  0.000  0.000  0.000  0.000  0.000  0.035
   12  0.000  0.010  0.000  0.025  0.000  0.000  0.000  0.000  0.000  0.000  0.000  0.000  0.000  0.000  0.000  0.000  0.035
   13  0.000  0.010  0.000  0.025  0.000  0.000  0.000  0.000  0.000  0.000  0.000  0.000  0.000  0.000  0.000  0.000  0.035
   14  0.000  0.008  0.000  0.027  0.000  0.000  0.000  0.000  0.000  0.000  0.000  0.000  0.000  0.000  0.000  0.000  0.035
   15  0.000  0.035  0.000  0.000  0.000  0.000  0.000  0.000  0.000  0.000  0.000  0.000  0.000  0.000  0.000  0.000  0.035
   16  0.000  0.010  0.000  0.025  0.000  0.000  0.000  0.000  0.000  0.000  0.000  0.000  0.000  0.000  0.000  0.000  0.035
   17  0.000  0.008  0.000  0.027  0.000  0.000  0.000  0.000  0.000  0.000  0.000  0.000  0.000  0.000  0.000  0.000  0.035
   18  0.000  0.035  0.000  0.000  0.000  0.000  0.000  0.000  0.000  0.000  0.000  0.000  0.000  0.000  0.000  0.000  0.035
   19  0.000  0.000  0.000  0.000  0.000  0.000  0.000  0.000  0.000  0.000  0.000  0.000  0.000  0.000  0.000  0.000  0.000
   20  0.000  0.000  0.000  0.000  0.000  0.000  0.000  0.000  0.000  0.000  0.000  0.000  0.000  0.000  0.000  0.000  0.000
   21  0.000  0.000  0.000  0.000  0.000  0.000  0.000  0.000  0.000  0.000  0.000  0.000  0.000  0.000  0.000  0.000  0.000
   22  0.000  0.000  0.000  0.000  0.000  0.000  0.000  0.000  0.000  0.000  0.000  0.000  0.000  0.000  0.000  0.000  0.000
   23  0.000  0.000  0.000  0.000  0.000  0.000  0.000  0.000  0.000  0.000  0.000  0.000  0.000  0.000  0.000  0.000  0.000
   24  0.000  0.000  0.000  0.000  0.000  0.000  0.000  0.000  0.000  0.000  0.000  0.000  0.000  0.000  0.000  0.000  0.000
   25  0.000  0.000  0.000  0.000  0.000  0.000  0.000  0.000  0.000  0.000  0.000  0.000  0.000  0.000  0.000  0.000  0.000
   26  0.000  0.000  0.000  0.000  0.000  0.000  0.000  0.000  0.000  0.000  0.000  0.000  0.000  0.000  0.000  0.000  0.000
   27  0.000  0.000  0.000  0.000  0.000  0.000  0.000  0.000  0.000  0.000  0.000  0.000  0.000  0.000  0.000  0.000  0.000
   28  0.000  0.000  0.000  0.000  0.000  0.000  0.000  0.000  0.000  0.000  0.000  0.000  0.000  0.000  0.000  0.000  0.000
tot    0.000  0.331  0.001  0.331  0.000  0.000  0.000  0.000  0.000  0.001  0.000  0.000  0.000  0.000  0.000  0.000  0.665
```

The filled states of r²SCAN, per eV and atom, summed from VASP's projections with a Gaussian of standard deviation 0.15 eV, and the two spectra in barns per eV and atom, are below. Rows with next to no filled states are left out.

| Binding energy (eV) | Cl s | Cl p | Cs s | Cs p | Tl s | Tl p | Tl d | Tl f | At 1.5 keV | At 6 keV |
| --- | --- | --- | --- | --- | --- | --- | --- | --- | --- | --- |
| -0.4 | 0.000 | 0.002 | 0.000 | 0.000 | 0.000 | 0.000 | 0.000 | 0.000 | 38 | 0.586 |
| -0.2 | 0.000 | 0.072 | 0.000 | 0.000 | 0.000 | 0.000 | 0.002 | 0.000 | 163 | 2.49 |
| 0.0 | 0.000 | 0.573 | 0.000 | 0.004 | 0.000 | 0.002 | 0.015 | 0.001 | 429 | 6.52 |
| 0.2 | 0.001 | 1.428 | 0.000 | 0.012 | 0.001 | 0.005 | 0.034 | 0.004 | 726 | 11.1 |
| 0.4 | 0.001 | 1.564 | 0.000 | 0.015 | 0.001 | 0.006 | 0.039 | 0.005 | 868 | 13.5 |
| 0.6 | 0.002 | 1.290 | 0.000 | 0.019 | 0.001 | 0.006 | 0.032 | 0.005 | 844 | 13.4 |
| 0.8 | 0.002 | 1.207 | 0.001 | 0.030 | 0.001 | 0.006 | 0.029 | 0.005 | 756 | 12.5 |
| 1.0 | 0.002 | 1.012 | 0.002 | 0.032 | 0.001 | 0.005 | 0.023 | 0.004 | 623 | 10.6 |
| 1.2 | 0.002 | 0.660 | 0.002 | 0.021 | 0.001 | 0.006 | 0.016 | 0.002 | 440 | 7.73 |
| 1.4 | 0.001 | 0.288 | 0.001 | 0.009 | 0.000 | 0.004 | 0.007 | 0.001 | 268 | 4.93 |
| 1.6 | 0.001 | 0.154 | 0.000 | 0.004 | 0.000 | 0.011 | 0.002 | 0.001 | 195 | 3.96 |
| 1.8 | 0.003 | 0.318 | 0.000 | 0.009 | 0.001 | 0.031 | 0.003 | 0.001 | 238 | 5.28 |
| 2.0 | 0.006 | 0.500 | 0.000 | 0.015 | 0.001 | 0.055 | 0.006 | 0.001 | 316 | 7.3 |
| 2.2 | 0.007 | 0.543 | 0.001 | 0.018 | 0.002 | 0.067 | 0.004 | 0.001 | 338 | 7.99 |
| 2.4 | 0.005 | 0.433 | 0.001 | 0.013 | 0.002 | 0.056 | 0.003 | 0.001 | 274 | 6.55 |
| 2.6 | 0.002 | 0.186 | 0.000 | 0.004 | 0.001 | 0.025 | 0.002 | 0.001 | 159 | 3.84 |
| 2.8 | 0.000 | 0.033 | 0.000 | 0.001 | 0.000 | 0.004 | 0.000 | 0.000 | 63.1 | 1.52 |
| 3.0 | 0.000 | 0.002 | 0.000 | 0.000 | 0.000 | 0.000 | 0.000 | 0.000 | 16.1 | 0.389 |
| 4.4 | 0.000 | 0.002 | 0.000 | 0.000 | 0.002 | 0.000 | 0.000 | 0.000 | 41.2 | 2.15 |
| 4.6 | 0.008 | 0.034 | 0.000 | 0.007 | 0.046 | 0.000 | 0.000 | 0.000 | 128 | 6.69 |
| 4.8 | 0.032 | 0.142 | 0.000 | 0.033 | 0.195 | 0.000 | 0.001 | 0.000 | 224 | 11.7 |
| 5.0 | 0.026 | 0.128 | 0.000 | 0.033 | 0.176 | 0.000 | 0.001 | 0.000 | 250 | 12.9 |
| 5.2 | 0.005 | 0.026 | 0.000 | 0.014 | 0.036 | 0.000 | 0.000 | 0.000 | 352 | 17.5 |
| 5.4 | 0.001 | 0.005 | 0.000 | 0.257 | 0.003 | 0.000 | 0.000 | 0.000 | 889 | 43.2 |
| 5.6 | 0.006 | 0.026 | 0.000 | 1.657 | 0.008 | 0.000 | 0.002 | 0.000 | 1710 | 82.9 |
| 5.8 | 0.008 | 0.041 | 0.000 | 2.145 | 0.014 | 0.001 | 0.003 | 0.000 | 1880 | 91.2 |
| 6.0 | 0.002 | 0.013 | 0.000 | 0.573 | 0.005 | 0.000 | 0.001 | 0.000 | 1150 | 55.7 |
| 6.2 | 0.000 | 0.001 | 0.000 | 0.032 | 0.000 | 0.000 | 0.000 | 0.000 | 389 | 18.9 |
| 9.2 | 0.000 | 0.000 | 0.000 | 0.000 | 0.000 | 0.000 | 0.004 | 0.000 | 382 | 14.7 |
| 9.4 | 0.011 | 0.002 | 0.000 | 0.000 | 0.000 | 0.000 | 0.127 | 0.000 | 1660 | 63.9 |
| 9.6 | 0.064 | 0.015 | 0.000 | 0.000 | 0.000 | 0.000 | 1.009 | 0.000 | 4280 | 165 |
| 9.8 | 0.088 | 0.028 | 0.000 | 0.000 | 0.000 | 0.000 | 2.740 | 0.000 | 6540 | 253 |
| 10.0 | 0.040 | 0.017 | 0.000 | 0.000 | 0.000 | 0.000 | 2.185 | 0.000 | 5820 | 225 |
| 10.2 | 0.005 | 0.003 | 0.000 | 0.000 | 0.000 | 0.000 | 0.383 | 0.000 | 2950 | 114 |
| 10.4 | 0.000 | 0.000 | 0.000 | 0.000 | 0.000 | 0.000 | 0.013 | 0.000 | 843 | 32.6 |
| 13.0 | 0.011 | 0.000 | 0.000 | 0.000 | 0.000 | 0.000 | 0.000 | 0.000 | 237 | 8.67 |
| 13.2 | 0.241 | 0.001 | 0.000 | 0.000 | 0.001 | 0.002 | 0.011 | 0.000 | 823 | 30.1 |
| 13.4 | 1.238 | 0.004 | 0.000 | 0.000 | 0.006 | 0.012 | 0.065 | 0.002 | 1660 | 60.8 |
| 13.6 | 1.722 | 0.004 | 0.001 | 0.001 | 0.010 | 0.013 | 0.104 | 0.002 | 1980 | 72.5 |
| 13.8 | 0.790 | 0.002 | 0.000 | 0.000 | 0.008 | 0.004 | 0.050 | 0.001 | 1470 | 53.8 |
| 14.0 | 0.315 | 0.001 | 0.000 | 0.000 | 0.012 | 0.001 | 0.006 | 0.000 | 758 | 27.9 |
| 14.2 | 0.181 | 0.001 | 0.000 | 0.000 | 0.009 | 0.000 | 0.000 | 0.000 | 327 | 12.1 |
| 14.4 | 0.024 | 0.000 | 0.000 | 0.000 | 0.001 | 0.000 | 0.000 | 0.000 | 116 | 4.31 |
| 14.6 | 0.001 | 0.000 | 0.000 | 0.000 | 0.000 | 0.000 | 0.000 | 0.000 | 27.8 | 1.04 |
| 18.8 | 0.000 | 0.000 | 0.027 | 0.000 | 0.000 | 0.000 | 0.000 | 0.000 | 233 | 16.2 |
| 19.0 | 0.000 | 0.000 | 0.401 | 0.000 | 0.000 | 0.000 | 0.000 | 0.000 | 594 | 41.2 |
| 19.2 | 0.000 | 0.000 | 1.007 | 0.000 | 0.000 | 0.000 | 0.000 | 0.000 | 817 | 56.7 |
| 19.4 | 0.000 | 0.000 | 0.428 | 0.000 | 0.000 | 0.000 | 0.000 | 0.000 | 607 | 42.1 |
| 19.6 | 0.000 | 0.000 | 0.031 | 0.000 | 0.000 | 0.000 | 0.000 | 0.000 | 244 | 16.9 |

The peaks at 1.5 keV are below. A peak's place in LAK is the energy that has the same share of the electrons above it.

| Phase | Binding energy (eV) | In LAK (eV) | Height (b/eV per atom) | Made of |
| --- | --- | --- | --- | --- |
| Cs3Tl2Cl9 | 0.5 ± <0.1 | 0.5 | 870 | Cl p 83%, Tl d 13% |
| Cs3Tl2Cl9 | 2.2 ± 0.1 | 2.1 | 338 | Cl p 72%, Tl p 14% |
| Cs3Tl2Cl9 | 5.7 ± 0.1 | 5.6 | 1930 | Cs p 98% |
| Cs3Tl2Cl9 | 9.9 ± 0.1 | 10.0 | 6610 | Tl d 99% |
| Cs3Tl2Cl9 | 13.6 ± 0.2 | 13.8 | 1980 | Cl s 87%, Tl d 12% |
| Cs3Tl2Cl9 | 19.2 ± 0.1 | 19.1 | 817 | Cs s 100% |

### CsAuCl4, a competing phase

In r²SCAN, on a 5×5×3 mesh, the highest filled level is at 0.1981 eV. The settings and the last cycles are below, and then, as a sample of VASP's projections, those of the highest filled band at the first k-point. The atoms are 8 Cl, 2 Cs, 2 Au, in that order.

```
ENCUT = 500
ISMEAR = 0
SIGMA = 0.03
METAGGA = R2SCAN
LORBIT = 1
RWIGS = 1.1 1.45 1.36

       N       E                     dE             d eps       ncg     rms          rms(c)
DAV:   8    -0.215254227534E+03    0.21690E-04   -0.61256E-05  3488   0.172E-01    0.245E-02
DAV:   9    -0.215254220703E+03    0.68313E-05   -0.18861E-05  2512   0.631E-02
   1 F= -.21525422E+03 E0= -.21525422E+03  d E =-.578350E-74

band    56 # energy    0.07923783 # occ.  2.00000000
ion      s     py     pz     px    dxy    dyz    dz2    dxz  x2-y2  fy3x2   fxyz   fyz2    fz3   fxz2   fzx2    fx3    tot
    1  0.000  0.011  0.093  0.007  0.000  0.000  0.000  0.000  0.000  0.000  0.000  0.000  0.000  0.000  0.000  0.000  0.111
    2  0.000  0.011  0.093  0.007  0.000  0.000  0.000  0.000  0.000  0.000  0.000  0.000  0.000  0.000  0.000  0.000  0.111
    3  0.000  0.011  0.093  0.007  0.000  0.000  0.000  0.000  0.000  0.000  0.000  0.000  0.000  0.000  0.000  0.000  0.111
    4  0.000  0.011  0.093  0.007  0.000  0.000  0.000  0.000  0.000  0.000  0.000  0.000  0.000  0.000  0.000  0.000  0.111
    5  0.000  0.001  0.012  0.033  0.000  0.000  0.000  0.000  0.000  0.000  0.000  0.000  0.000  0.000  0.000  0.000  0.046
    6  0.000  0.001  0.012  0.033  0.000  0.000  0.000  0.000  0.000  0.000  0.000  0.000  0.000  0.000  0.000  0.000  0.046
    7  0.000  0.001  0.012  0.033  0.000  0.000  0.000  0.000  0.000  0.000  0.000  0.000  0.000  0.000  0.000  0.000  0.046
    8  0.000  0.001  0.012  0.033  0.000  0.000  0.000  0.000  0.000  0.000  0.000  0.000  0.000  0.000  0.000  0.000  0.046
    9  0.000  0.000  0.000  0.001  0.000  0.000  0.000  0.000  0.000  0.000  0.000  0.000  0.000  0.000  0.000  0.000  0.002
   10  0.000  0.000  0.000  0.001  0.000  0.000  0.000  0.000  0.000  0.000  0.000  0.000  0.000  0.000  0.000  0.000  0.002
   11  0.000  0.000  0.000  0.000  0.001  0.001  0.000  0.031  0.001  0.000  0.000  0.000  0.000  0.000  0.000  0.000  0.034
   12  0.000  0.000  0.000  0.000  0.001  0.001  0.000  0.031  0.001  0.000  0.000  0.000  0.000  0.000  0.000  0.000  0.034
tot    0.002  0.046  0.421  0.165  0.002  0.003  0.000  0.063  0.001  0.000  0.000  0.000  0.000  0.000  0.000  0.000  0.703
```

In LAK, on a 5×5×3 mesh, the highest filled level is at 0.1609 eV. The settings and the last cycles are below, and then, as a sample of VASP's projections, those of the highest filled band at the first k-point. The atoms are 8 Cl, 2 Cs, 2 Au, in that order.

```
ENCUT = 500
ISMEAR = 0
SIGMA = 0.03
METAGGA = LAK
LORBIT = 1
RWIGS = 1.1 1.45 1.36

       N       E                     dE             d eps       ncg     rms          rms(c)
DAV:   7     0.173727649585E+03   -0.16079E-04   -0.85488E-05  3471   0.145E-01    0.461E-02
DAV:   8     0.173727654755E+03    0.51691E-05   -0.45649E-05  3056   0.144E-01
   1 F= 0.17372765E+03 E0= 0.17372765E+03  d E =-.291859E-45

band    56 # energy    0.03355885 # occ.  2.00000000
ion      s     py     pz     px    dxy    dyz    dz2    dxz  x2-y2  fy3x2   fxyz   fyz2    fz3   fxz2   fzx2    fx3    tot
    1  0.000  0.010  0.096  0.007  0.000  0.000  0.000  0.000  0.000  0.000  0.000  0.000  0.000  0.000  0.000  0.000  0.113
    2  0.000  0.010  0.096  0.007  0.000  0.000  0.000  0.000  0.000  0.000  0.000  0.000  0.000  0.000  0.000  0.000  0.113
    3  0.000  0.010  0.096  0.007  0.000  0.000  0.000  0.000  0.000  0.000  0.000  0.000  0.000  0.000  0.000  0.000  0.113
    4  0.000  0.010  0.096  0.007  0.000  0.000  0.000  0.000  0.000  0.000  0.000  0.000  0.000  0.000  0.000  0.000  0.113
    5  0.000  0.001  0.012  0.030  0.000  0.000  0.000  0.000  0.000  0.000  0.000  0.000  0.000  0.000  0.000  0.000  0.043
    6  0.000  0.001  0.012  0.030  0.000  0.000  0.000  0.000  0.000  0.000  0.000  0.000  0.000  0.000  0.000  0.000  0.043
    7  0.000  0.001  0.012  0.030  0.000  0.000  0.000  0.000  0.000  0.000  0.000  0.000  0.000  0.000  0.000  0.000  0.043
    8  0.000  0.001  0.012  0.030  0.000  0.000  0.000  0.000  0.000  0.000  0.000  0.000  0.000  0.000  0.000  0.000  0.043
    9  0.000  0.000  0.000  0.001  0.000  0.000  0.000  0.000  0.000  0.000  0.000  0.000  0.000  0.000  0.000  0.000  0.002
   10  0.000  0.000  0.000  0.001  0.000  0.000  0.000  0.000  0.000  0.000  0.000  0.000  0.000  0.000  0.000  0.000  0.002
   11  0.001  0.000  0.000  0.000  0.001  0.001  0.000  0.035  0.001  0.000  0.000  0.000  0.000  0.000  0.000  0.000  0.038
   12  0.001  0.000  0.000  0.000  0.001  0.001  0.000  0.035  0.001  0.000  0.000  0.000  0.000  0.000  0.000  0.000  0.038
tot    0.002  0.041  0.433  0.151  0.002  0.003  0.000  0.070  0.001  0.000  0.000  0.000  0.000  0.000  0.000  0.000  0.704
```

The filled states of r²SCAN, per eV and atom, summed from VASP's projections with a Gaussian of standard deviation 0.15 eV, and the two spectra in barns per eV and atom, are below. Rows with next to no filled states are left out.

| Binding energy (eV) | Cl s | Cl p | Cl d | Cs s | Cs p | Au s | Au p | Au d | Au f | At 1.5 keV | At 6 keV |
| --- | --- | --- | --- | --- | --- | --- | --- | --- | --- | --- | --- |
| -0.4 | 0.000 | 0.001 | 0.000 | 0.000 | 0.000 | 0.000 | 0.000 | 0.000 | 0.000 | 48.8 | 1.28 |
| -0.2 | 0.000 | 0.047 | 0.000 | 0.000 | 0.000 | 0.000 | 0.000 | 0.014 | 0.000 | 201 | 5.17 |
| 0.0 | 0.000 | 0.354 | 0.000 | 0.000 | 0.002 | 0.001 | 0.001 | 0.096 | 0.000 | 511 | 12.9 |
| 0.2 | 0.001 | 0.857 | 0.001 | 0.000 | 0.005 | 0.001 | 0.001 | 0.192 | 0.001 | 872 | 21.7 |
| 0.4 | 0.001 | 1.097 | 0.001 | 0.000 | 0.011 | 0.001 | 0.002 | 0.217 | 0.002 | 1120 | 28 |
| 0.6 | 0.001 | 1.042 | 0.001 | 0.000 | 0.020 | 0.002 | 0.004 | 0.259 | 0.004 | 1220 | 30.4 |
| 0.8 | 0.002 | 1.137 | 0.001 | 0.001 | 0.025 | 0.003 | 0.006 | 0.221 | 0.009 | 1150 | 27.9 |
| 1.0 | 0.002 | 1.144 | 0.001 | 0.001 | 0.022 | 0.004 | 0.007 | 0.123 | 0.012 | 920 | 20.9 |
| 1.2 | 0.002 | 0.693 | 0.001 | 0.001 | 0.013 | 0.002 | 0.005 | 0.054 | 0.007 | 619 | 13.4 |
| 1.4 | 0.002 | 0.309 | 0.001 | 0.001 | 0.006 | 0.003 | 0.005 | 0.026 | 0.002 | 429 | 10 |
| 1.6 | 0.004 | 0.337 | 0.001 | 0.001 | 0.008 | 0.012 | 0.010 | 0.059 | 0.002 | 451 | 12.8 |
| 1.8 | 0.005 | 0.338 | 0.001 | 0.001 | 0.007 | 0.028 | 0.012 | 0.141 | 0.001 | 605 | 19.5 |
| 2.0 | 0.005 | 0.230 | 0.001 | 0.000 | 0.004 | 0.040 | 0.012 | 0.237 | 0.001 | 733 | 25 |
| 2.2 | 0.004 | 0.202 | 0.001 | 0.000 | 0.003 | 0.032 | 0.015 | 0.226 | 0.001 | 751 | 25.6 |
| 2.4 | 0.006 | 0.393 | 0.001 | 0.000 | 0.006 | 0.017 | 0.038 | 0.133 | 0.003 | 710 | 23 |
| 2.6 | 0.006 | 0.582 | 0.002 | 0.000 | 0.009 | 0.017 | 0.059 | 0.124 | 0.004 | 645 | 19.9 |
| 2.8 | 0.004 | 0.445 | 0.001 | 0.000 | 0.008 | 0.012 | 0.046 | 0.090 | 0.003 | 484 | 14.6 |
| 3.0 | 0.001 | 0.131 | 0.000 | 0.000 | 0.002 | 0.002 | 0.014 | 0.018 | 0.001 | 302 | 9.32 |
| 3.2 | 0.000 | 0.012 | 0.000 | 0.000 | 0.000 | 0.000 | 0.001 | 0.012 | 0.000 | 417 | 14.4 |
| 3.4 | 0.000 | 0.038 | 0.001 | 0.000 | 0.002 | 0.000 | 0.000 | 0.224 | 0.000 | 1080 | 38.5 |
| 3.6 | 0.001 | 0.168 | 0.006 | 0.000 | 0.012 | 0.001 | 0.001 | 0.947 | 0.000 | 1850 | 66.2 |
| 3.8 | 0.001 | 0.161 | 0.005 | 0.000 | 0.013 | 0.000 | 0.001 | 0.865 | 0.000 | 1790 | 64.1 |
| 4.0 | 0.000 | 0.033 | 0.001 | 0.000 | 0.003 | 0.000 | 0.000 | 0.167 | 0.000 | 1020 | 36.6 |
| 4.2 | 0.000 | 0.005 | 0.000 | 0.000 | 0.002 | 0.000 | 0.000 | 0.024 | 0.000 | 575 | 20.7 |
| 4.4 | 0.001 | 0.051 | 0.003 | 0.000 | 0.017 | 0.001 | 0.000 | 0.226 | 0.000 | 803 | 28.9 |
| 4.6 | 0.006 | 0.152 | 0.007 | 0.000 | 0.039 | 0.011 | 0.000 | 0.546 | 0.000 | 1180 | 42.3 |
| 4.8 | 0.028 | 0.243 | 0.007 | 0.000 | 0.032 | 0.055 | 0.000 | 0.363 | 0.000 | 1210 | 43.5 |
| 5.0 | 0.035 | 0.257 | 0.005 | 0.000 | 0.028 | 0.069 | 0.000 | 0.217 | 0.000 | 1060 | 38.1 |
| 5.2 | 0.026 | 0.171 | 0.005 | 0.000 | 0.043 | 0.020 | 0.000 | 0.267 | 0.000 | 1040 | 37.5 |
| 5.4 | 0.031 | 0.194 | 0.007 | 0.000 | 0.082 | 0.002 | 0.000 | 0.401 | 0.000 | 1090 | 40.7 |
| 5.6 | 0.011 | 0.070 | 0.002 | 0.000 | 0.185 | 0.001 | 0.000 | 0.139 | 0.000 | 1180 | 49.3 |
| 5.8 | 0.004 | 0.042 | 0.001 | 0.000 | 1.087 | 0.002 | 0.000 | 0.040 | 0.000 | 1480 | 67.7 |
| 6.0 | 0.005 | 0.074 | 0.001 | 0.000 | 1.586 | 0.005 | 0.001 | 0.064 | 0.000 | 1540 | 72.2 |
| 6.2 | 0.001 | 0.034 | 0.001 | 0.000 | 0.533 | 0.002 | 0.000 | 0.031 | 0.000 | 996 | 46.8 |
| 6.4 | 0.000 | 0.003 | 0.000 | 0.000 | 0.042 | 0.000 | 0.000 | 0.003 | 0.000 | 370 | 17.4 |
| 6.6 | 0.000 | 0.000 | 0.000 | 0.000 | 0.001 | 0.000 | 0.000 | 0.000 | 0.000 | 78 | 3.64 |
| 13.4 | 0.005 | 0.000 | 0.000 | 0.000 | 0.000 | 0.000 | 0.000 | 0.000 | 0.000 | 142 | 5.19 |
| 13.6 | 0.134 | 0.000 | 0.000 | 0.000 | 0.000 | 0.000 | 0.002 | 0.001 | 0.001 | 548 | 20 |
| 13.8 | 0.872 | 0.003 | 0.000 | 0.000 | 0.000 | 0.000 | 0.013 | 0.014 | 0.003 | 1230 | 44.9 |
| 14.0 | 1.570 | 0.006 | 0.000 | 0.000 | 0.000 | 0.001 | 0.020 | 0.042 | 0.004 | 1660 | 60.4 |
| 14.2 | 0.946 | 0.004 | 0.000 | 0.000 | 0.001 | 0.002 | 0.011 | 0.029 | 0.002 | 1420 | 51.8 |
| 14.4 | 0.357 | 0.003 | 0.000 | 0.000 | 0.000 | 0.009 | 0.002 | 0.009 | 0.000 | 967 | 35.5 |
| 14.6 | 0.568 | 0.006 | 0.001 | 0.001 | 0.000 | 0.026 | 0.000 | 0.015 | 0.000 | 716 | 26.5 |
| 14.8 | 0.350 | 0.003 | 0.000 | 0.001 | 0.000 | 0.016 | 0.000 | 0.009 | 0.000 | 487 | 18.1 |
| 15.0 | 0.045 | 0.000 | 0.000 | 0.000 | 0.000 | 0.002 | 0.000 | 0.001 | 0.000 | 216 | 8.04 |
| 15.2 | 0.001 | 0.000 | 0.000 | 0.000 | 0.000 | 0.000 | 0.000 | 0.000 | 0.000 | 55.2 | 2.05 |
| 18.8 | 0.000 | 0.000 | 0.000 | 0.001 | 0.000 | 0.000 | 0.000 | 0.000 | 0.000 | 53.6 | 3.72 |
| 19.0 | 0.000 | 0.000 | 0.000 | 0.040 | 0.000 | 0.000 | 0.000 | 0.000 | 0.000 | 226 | 15.7 |
| 19.2 | 0.000 | 0.000 | 0.000 | 0.423 | 0.000 | 0.000 | 0.000 | 0.000 | 0.000 | 513 | 35.6 |
| 19.4 | 0.000 | 0.000 | 0.000 | 0.764 | 0.000 | 0.000 | 0.000 | 0.000 | 0.000 | 630 | 43.7 |
| 19.6 | 0.000 | 0.000 | 0.000 | 0.234 | 0.000 | 0.000 | 0.000 | 0.000 | 0.000 | 418 | 29 |
| 19.8 | 0.000 | 0.000 | 0.000 | 0.012 | 0.000 | 0.000 | 0.000 | 0.000 | 0.000 | 150 | 10.4 |

The peaks at 1.5 keV are below. A peak's place in LAK is the energy that has the same share of the electrons above it.

| Phase | Binding energy (eV) | In LAK (eV) | Height (b/eV per atom) | Made of |
| --- | --- | --- | --- | --- |
| CsAuCl4 | 0.6 ± <0.1 | 0.6 | 1220 | Au d 51%, Cl p 46% |
| CsAuCl4 | 2.1 ± 0.1 | 2.0 | 755 | Au d 73%, Cl p 19% |
| CsAuCl4 | 3.7 ± 0.1 | 3.6 | 1950 | Au d 96% |
| CsAuCl4 | 4.7 ± 0.1 | 4.6 | 1240 | Au d 85% |
| CsAuCl4 | 5.9 ± 0.1 | 5.8 | 1580 | Cs p 86%, Au d 12% |
| CsAuCl4 | 14.0 ± 0.2 | 14.2 | 1660 | Cl s 94% |
| CsAuCl4 | 19.4 ± 0.1 | 19.3 | 630 | Cs s 100% |

### K2ZnCl4, a competing phase

In r²SCAN, on a 4×3×1 mesh, the highest filled level is at -0.0760 eV. The settings and the last cycles are below, and then, as a sample of VASP's projections, those of the highest filled band at the first k-point. The atoms are 48 Cl, 24 K, 12 Zn, in that order.

```
ENCUT = 500
ISMEAR = 0
SIGMA = 0.03
METAGGA = R2SCAN
LORBIT = 1
RWIGS = 1.1 1.45 1.22

       N       E                     dE             d eps       ncg     rms          rms(c)
DAV:   7    -0.760196011191E+03    0.14967E-03   -0.33736E-04  5280   0.137E-01    0.469E-02
DAV:   8    -0.760196059678E+03   -0.48487E-04   -0.81052E-04  6135   0.925E-02
   1 F= -.76019606E+03 E0= -.76019606E+03  d E =-.988555E-26

band   348 # energy   -0.07601375 # occ.  2.00000000
ion      s     py     pz     px    dxy    dyz    dz2    dxz  x2-y2    tot
    1  0.000  0.000  0.007  0.000  0.000  0.000  0.000  0.000  0.000  0.008
    2  0.000  0.000  0.007  0.000  0.000  0.000  0.000  0.000  0.000  0.008
    3  0.000  0.000  0.007  0.000  0.000  0.000  0.000  0.000  0.000  0.008
    4  0.000  0.000  0.007  0.000  0.000  0.000  0.000  0.000  0.000  0.008
    5  0.000  0.000  0.008  0.000  0.000  0.000  0.000  0.000  0.000  0.008
    6  0.000  0.000  0.008  0.000  0.000  0.000  0.000  0.000  0.000  0.008
    7  0.000  0.000  0.008  0.000  0.000  0.000  0.000  0.000  0.000  0.008
    8  0.000  0.000  0.008  0.000  0.000  0.000  0.000  0.000  0.000  0.008
    9  0.000  0.000  0.016  0.000  0.000  0.000  0.000  0.000  0.000  0.017
   10  0.000  0.000  0.016  0.000  0.000  0.000  0.000  0.000  0.000  0.017
   11  0.000  0.000  0.016  0.000  0.000  0.000  0.000  0.000  0.000  0.017
   12  0.000  0.000  0.016  0.000  0.000  0.000  0.000  0.000  0.000  0.017
   13  0.000  0.000  0.009  0.000  0.000  0.000  0.000  0.000  0.000  0.010
   14  0.000  0.000  0.009  0.000  0.000  0.000  0.000  0.000  0.000  0.010
   15  0.000  0.000  0.009  0.000  0.000  0.000  0.000  0.000  0.000  0.010
   16  0.000  0.000  0.009  0.000  0.000  0.000  0.000  0.000  0.000  0.010
   17  0.000  0.000  0.008  0.001  0.000  0.000  0.000  0.000  0.000  0.009
   18  0.000  0.000  0.008  0.001  0.000  0.000  0.000  0.000  0.000  0.009
   19  0.000  0.000  0.008  0.001  0.000  0.000  0.000  0.000  0.000  0.009
   20  0.000  0.000  0.008  0.001  0.000  0.000  0.000  0.000  0.000  0.009
   21  0.000  0.000  0.007  0.001  0.000  0.000  0.000  0.000  0.000  0.008
   22  0.000  0.000  0.007  0.001  0.000  0.000  0.000  0.000  0.000  0.008
   23  0.000  0.000  0.007  0.001  0.000  0.000  0.000  0.000  0.000  0.008
   24  0.000  0.000  0.007  0.001  0.000  0.000  0.000  0.000  0.000  0.008
   25  0.000  0.000  0.003  0.000  0.000  0.000  0.000  0.000  0.000  0.003
   26  0.000  0.000  0.003  0.000  0.000  0.000  0.000  0.000  0.000  0.003
   27  0.000  0.000  0.003  0.000  0.000  0.000  0.000  0.000  0.000  0.003
   28  0.000  0.000  0.003  0.000  0.000  0.000  0.000  0.000  0.000  0.003
   29  0.000  0.001  0.010  0.000  0.000  0.000  0.000  0.000  0.000  0.011
   30  0.000  0.001  0.010  0.000  0.000  0.000  0.000  0.000  0.000  0.011
   31  0.000  0.001  0.010  0.000  0.000  0.000  0.000  0.000  0.000  0.011
   32  0.000  0.001  0.010  0.000  0.000  0.000  0.000  0.000  0.000  0.011
   33  0.000  0.002  0.040  0.001  0.000  0.000  0.000  0.000  0.000  0.043
   34  0.000  0.002  0.040  0.001  0.000  0.000  0.000  0.000  0.000  0.043
   35  0.000  0.002  0.040  0.001  0.000  0.000  0.000  0.000  0.000  0.043
   36  0.000  0.002  0.040  0.001  0.000  0.000  0.000  0.000  0.000  0.043
   37  0.000  0.000  0.011  0.001  0.000  0.000  0.000  0.000  0.000  0.012
   38  0.000  0.000  0.011  0.001  0.000  0.000  0.000  0.000  0.000  0.012
   39  0.000  0.000  0.011  0.001  0.000  0.000  0.000  0.000  0.000  0.012
   40  0.000  0.000  0.011  0.001  0.000  0.000  0.000  0.000  0.000  0.012
   41  0.000  0.000  0.008  0.000  0.000  0.000  0.000  0.000  0.000  0.009
   42  0.000  0.000  0.008  0.000  0.000  0.000  0.000  0.000  0.000  0.009
   43  0.000  0.000  0.008  0.000  0.000  0.000  0.000  0.000  0.000  0.009
   44  0.000  0.000  0.008  0.000  0.000  0.000  0.000  0.000  0.000  0.009
   45  0.000  0.000  0.018  0.000  0.000  0.000  0.000  0.000  0.000  0.018
   46  0.000  0.000  0.018  0.000  0.000  0.000  0.000  0.000  0.000  0.018
   47  0.000  0.000  0.018  0.000  0.000  0.000  0.000  0.000  0.000  0.018
   48  0.000  0.000  0.018  0.000  0.000  0.000  0.000  0.000  0.000  0.018
   49  0.000  0.000  0.000  0.000  0.000  0.000  0.000  0.000  0.000  0.000
   50  0.000  0.000  0.000  0.000  0.000  0.000  0.000  0.000  0.000  0.000
   51  0.000  0.000  0.000  0.000  0.000  0.000  0.000  0.000  0.000  0.000
   52  0.000  0.000  0.000  0.000  0.000  0.000  0.000  0.000  0.000  0.000
   53  0.000  0.000  0.000  0.000  0.000  0.000  0.000  0.000  0.000  0.000
   54  0.000  0.000  0.000  0.000  0.000  0.000  0.000  0.000  0.000  0.000
   55  0.000  0.000  0.000  0.000  0.000  0.000  0.000  0.000  0.000  0.000
   56  0.000  0.000  0.000  0.000  0.000  0.000  0.000  0.000  0.000  0.000
   57  0.000  0.000  0.000  0.000  0.000  0.000  0.000  0.000  0.000  0.000
   58  0.000  0.000  0.000  0.000  0.000  0.000  0.000  0.000  0.000  0.000
   59  0.000  0.000  0.000  0.000  0.000  0.000  0.000  0.000  0.000  0.000
   60  0.000  0.000  0.000  0.000  0.000  0.000  0.000  0.000  0.000  0.000
   61  0.000  0.000  0.000  0.000  0.000  0.000  0.000  0.000  0.000  0.000
   62  0.000  0.000  0.000  0.000  0.000  0.000  0.000  0.000  0.000  0.000
   63  0.000  0.000  0.000  0.000  0.000  0.000  0.000  0.000  0.000  0.000
   64  0.000  0.000  0.000  0.000  0.000  0.000  0.000  0.000  0.000  0.000
   65  0.000  0.000  0.000  0.000  0.000  0.000  0.000  0.000  0.000  0.000
   66  0.000  0.000  0.000  0.000  0.000  0.000  0.000  0.000  0.000  0.000
   67  0.000  0.000  0.000  0.000  0.000  0.000  0.000  0.000  0.000  0.000
   68  0.000  0.000  0.000  0.000  0.000  0.000  0.000  0.000  0.000  0.000
   69  0.000  0.000  0.000  0.000  0.000  0.000  0.000  0.000  0.000  0.000
   70  0.000  0.000  0.000  0.000  0.000  0.000  0.000  0.000  0.000  0.000
   71  0.000  0.000  0.000  0.000  0.000  0.000  0.000  0.000  0.000  0.000
   72  0.000  0.000  0.000  0.000  0.000  0.000  0.000  0.000  0.000  0.000
   73  0.000  0.000  0.000  0.000  0.000  0.004  0.000  0.002  0.001  0.008
   74  0.000  0.000  0.000  0.000  0.000  0.004  0.000  0.002  0.001  0.008
   75  0.000  0.000  0.000  0.000  0.000  0.004  0.000  0.002  0.001  0.008
   76  0.000  0.000  0.000  0.000  0.000  0.004  0.000  0.002  0.001  0.008
   77  0.000  0.000  0.000  0.000  0.000  0.001  0.002  0.001  0.000  0.004
   78  0.000  0.000  0.000  0.000  0.000  0.001  0.002  0.001  0.000  0.004
   79  0.000  0.000  0.000  0.000  0.000  0.001  0.002  0.001  0.000  0.004
   80  0.000  0.000  0.000  0.000  0.000  0.001  0.002  0.001  0.000  0.004
   81  0.000  0.000  0.000  0.000  0.000  0.001  0.000  0.001  0.000  0.003
   82  0.000  0.000  0.000  0.000  0.000  0.001  0.000  0.001  0.000  0.003
   83  0.000  0.000  0.000  0.000  0.000  0.001  0.000  0.001  0.000  0.003
   84  0.000  0.000  0.000  0.000  0.000  0.001  0.000  0.001  0.000  0.003
tot    0.001  0.014  0.595  0.022  0.000  0.025  0.009  0.017  0.007  0.690
```

In LAK, on a 4×3×1 mesh, the highest filled level is at -0.1393 eV. The settings and the last cycles are below, and then, as a sample of VASP's projections, those of the highest filled band at the first k-point. The atoms are 48 Cl, 24 K, 12 Zn, in that order.

```
ENCUT = 500
ISMEAR = 0
SIGMA = 0.03
METAGGA = LAK
LORBIT = 1
RWIGS = 1.1 1.45 1.22

       N       E                     dE             d eps       ncg     rms          rms(c)
DAV:   6     0.363133917035E+02   -0.48622E-03   -0.35913E-03  7440   0.283E-01    0.720E-02
DAV:   7     0.363133429453E+02   -0.48758E-04   -0.26591E-04  4785   0.140E-01
   1 F= 0.36313343E+02 E0= 0.36313343E+02  d E =-.203307E-17

band   348 # energy   -0.13933276 # occ.  2.00000000
ion      s     py     pz     px    dxy    dyz    dz2    dxz  x2-y2    tot
    1  0.000  0.000  0.007  0.000  0.000  0.000  0.000  0.000  0.000  0.007
    2  0.000  0.000  0.007  0.000  0.000  0.000  0.000  0.000  0.000  0.007
    3  0.000  0.000  0.007  0.000  0.000  0.000  0.000  0.000  0.000  0.007
    4  0.000  0.000  0.007  0.000  0.000  0.000  0.000  0.000  0.000  0.007
    5  0.000  0.000  0.008  0.000  0.000  0.000  0.000  0.000  0.000  0.008
    6  0.000  0.000  0.008  0.000  0.000  0.000  0.000  0.000  0.000  0.008
    7  0.000  0.000  0.008  0.000  0.000  0.000  0.000  0.000  0.000  0.008
    8  0.000  0.000  0.008  0.000  0.000  0.000  0.000  0.000  0.000  0.008
    9  0.000  0.000  0.017  0.000  0.000  0.000  0.000  0.000  0.000  0.017
   10  0.000  0.000  0.017  0.000  0.000  0.000  0.000  0.000  0.000  0.017
   11  0.000  0.000  0.017  0.000  0.000  0.000  0.000  0.000  0.000  0.017
   12  0.000  0.000  0.017  0.000  0.000  0.000  0.000  0.000  0.000  0.017
   13  0.000  0.000  0.009  0.000  0.000  0.000  0.000  0.000  0.000  0.009
   14  0.000  0.000  0.009  0.000  0.000  0.000  0.000  0.000  0.000  0.009
   15  0.000  0.000  0.009  0.000  0.000  0.000  0.000  0.000  0.000  0.009
   16  0.000  0.000  0.009  0.000  0.000  0.000  0.000  0.000  0.000  0.009
   17  0.000  0.000  0.008  0.001  0.000  0.000  0.000  0.000  0.000  0.009
   18  0.000  0.000  0.008  0.001  0.000  0.000  0.000  0.000  0.000  0.009
   19  0.000  0.000  0.008  0.001  0.000  0.000  0.000  0.000  0.000  0.009
   20  0.000  0.000  0.008  0.001  0.000  0.000  0.000  0.000  0.000  0.009
   21  0.000  0.000  0.007  0.001  0.000  0.000  0.000  0.000  0.000  0.008
   22  0.000  0.000  0.007  0.001  0.000  0.000  0.000  0.000  0.000  0.008
   23  0.000  0.000  0.007  0.001  0.000  0.000  0.000  0.000  0.000  0.008
   24  0.000  0.000  0.007  0.001  0.000  0.000  0.000  0.000  0.000  0.008
   25  0.000  0.000  0.003  0.000  0.000  0.000  0.000  0.000  0.000  0.003
   26  0.000  0.000  0.003  0.000  0.000  0.000  0.000  0.000  0.000  0.003
   27  0.000  0.000  0.003  0.000  0.000  0.000  0.000  0.000  0.000  0.003
   28  0.000  0.000  0.003  0.000  0.000  0.000  0.000  0.000  0.000  0.003
   29  0.000  0.001  0.009  0.000  0.000  0.000  0.000  0.000  0.000  0.010
   30  0.000  0.001  0.009  0.000  0.000  0.000  0.000  0.000  0.000  0.010
   31  0.000  0.001  0.009  0.000  0.000  0.000  0.000  0.000  0.000  0.010
   32  0.000  0.001  0.009  0.000  0.000  0.000  0.000  0.000  0.000  0.010
   33  0.000  0.002  0.040  0.001  0.000  0.000  0.000  0.000  0.000  0.043
   34  0.000  0.002  0.040  0.001  0.000  0.000  0.000  0.000  0.000  0.043
   35  0.000  0.002  0.040  0.001  0.000  0.000  0.000  0.000  0.000  0.043
   36  0.000  0.002  0.040  0.001  0.000  0.000  0.000  0.000  0.000  0.043
   37  0.000  0.000  0.011  0.001  0.000  0.000  0.000  0.000  0.000  0.012
   38  0.000  0.000  0.011  0.001  0.000  0.000  0.000  0.000  0.000  0.012
   39  0.000  0.000  0.011  0.001  0.000  0.000  0.000  0.000  0.000  0.012
   40  0.000  0.000  0.011  0.001  0.000  0.000  0.000  0.000  0.000  0.012
   41  0.000  0.000  0.008  0.000  0.000  0.000  0.000  0.000  0.000  0.009
   42  0.000  0.000  0.008  0.000  0.000  0.000  0.000  0.000  0.000  0.009
   43  0.000  0.000  0.008  0.000  0.000  0.000  0.000  0.000  0.000  0.009
   44  0.000  0.000  0.008  0.000  0.000  0.000  0.000  0.000  0.000  0.009
   45  0.000  0.000  0.019  0.000  0.000  0.000  0.000  0.000  0.000  0.019
   46  0.000  0.000  0.019  0.000  0.000  0.000  0.000  0.000  0.000  0.019
   47  0.000  0.000  0.019  0.000  0.000  0.000  0.000  0.000  0.000  0.019
   48  0.000  0.000  0.019  0.000  0.000  0.000  0.000  0.000  0.000  0.019
   49  0.000  0.000  0.000  0.000  0.000  0.000  0.000  0.000  0.000  0.000
   50  0.000  0.000  0.000  0.000  0.000  0.000  0.000  0.000  0.000  0.000
   51  0.000  0.000  0.000  0.000  0.000  0.000  0.000  0.000  0.000  0.000
   52  0.000  0.000  0.000  0.000  0.000  0.000  0.000  0.000  0.000  0.000
   53  0.000  0.000  0.000  0.000  0.000  0.000  0.000  0.000  0.000  0.000
   54  0.000  0.000  0.000  0.000  0.000  0.000  0.000  0.000  0.000  0.000
   55  0.000  0.000  0.000  0.000  0.000  0.000  0.000  0.000  0.000  0.000
   56  0.000  0.000  0.000  0.000  0.000  0.000  0.000  0.000  0.000  0.000
   57  0.000  0.000  0.000  0.000  0.000  0.000  0.000  0.000  0.000  0.000
   58  0.000  0.000  0.000  0.000  0.000  0.000  0.000  0.000  0.000  0.000
   59  0.000  0.000  0.000  0.000  0.000  0.000  0.000  0.000  0.000  0.000
   60  0.000  0.000  0.000  0.000  0.000  0.000  0.000  0.000  0.000  0.000
   61  0.000  0.000  0.000  0.000  0.000  0.000  0.000  0.000  0.000  0.000
   62  0.000  0.000  0.000  0.000  0.000  0.000  0.000  0.000  0.000  0.000
   63  0.000  0.000  0.000  0.000  0.000  0.000  0.000  0.000  0.000  0.000
   64  0.000  0.000  0.000  0.000  0.000  0.000  0.000  0.000  0.000  0.000
   65  0.000  0.000  0.000  0.000  0.000  0.000  0.000  0.000  0.000  0.000
   66  0.000  0.000  0.000  0.000  0.000  0.000  0.000  0.000  0.000  0.000
   67  0.000  0.000  0.000  0.000  0.000  0.000  0.000  0.000  0.000  0.000
   68  0.000  0.000  0.000  0.000  0.000  0.000  0.000  0.000  0.000  0.000
   69  0.000  0.000  0.000  0.000  0.000  0.000  0.000  0.000  0.000  0.000
   70  0.000  0.000  0.000  0.000  0.000  0.000  0.000  0.000  0.000  0.000
   71  0.000  0.000  0.000  0.000  0.000  0.000  0.000  0.000  0.000  0.000
   72  0.000  0.000  0.000  0.000  0.000  0.000  0.000  0.000  0.000  0.000
   73  0.000  0.000  0.000  0.000  0.000  0.004  0.000  0.002  0.001  0.009
   74  0.000  0.000  0.000  0.000  0.000  0.004  0.000  0.002  0.001  0.009
   75  0.000  0.000  0.000  0.000  0.000  0.004  0.000  0.002  0.001  0.009
   76  0.000  0.000  0.000  0.000  0.000  0.004  0.000  0.002  0.001  0.009
   77  0.000  0.000  0.000  0.000  0.000  0.001  0.002  0.001  0.000  0.004
   78  0.000  0.000  0.000  0.000  0.000  0.001  0.002  0.001  0.000  0.004
   79  0.000  0.000  0.000  0.000  0.000  0.001  0.002  0.001  0.000  0.004
   80  0.000  0.000  0.000  0.000  0.000  0.001  0.002  0.001  0.000  0.004
   81  0.000  0.000  0.000  0.000  0.000  0.002  0.000  0.001  0.000  0.004
   82  0.000  0.000  0.000  0.000  0.000  0.002  0.000  0.001  0.000  0.004
   83  0.000  0.000  0.000  0.000  0.000  0.002  0.000  0.001  0.000  0.004
   84  0.000  0.000  0.000  0.000  0.000  0.002  0.000  0.001  0.000  0.004
tot    0.001  0.015  0.592  0.022  0.000  0.027  0.009  0.018  0.007  0.691
```

The filled states of r²SCAN, per eV and atom, summed from VASP's projections with a Gaussian of standard deviation 0.15 eV, and the two spectra in barns per eV and atom, are below. Rows with next to no filled states are left out.

| Binding energy (eV) | Cl s | Cl p | K s | K p | K d | Zn s | Zn p | Zn d | At 1.5 keV | At 6 keV |
| --- | --- | --- | --- | --- | --- | --- | --- | --- | --- | --- |
| -0.4 | 0.000 | 0.001 | 0.000 | 0.000 | 0.000 | 0.000 | 0.000 | 0.000 | 21.6 | 0.206 |
| -0.2 | 0.000 | 0.036 | 0.000 | 0.000 | 0.000 | 0.000 | 0.000 | 0.003 | 99.8 | 0.957 |
| 0.0 | 0.000 | 0.328 | 0.000 | 0.001 | 0.001 | 0.000 | 0.002 | 0.030 | 287 | 2.76 |
| 0.2 | 0.000 | 0.967 | 0.000 | 0.003 | 0.002 | 0.000 | 0.008 | 0.082 | 540 | 5.24 |
| 0.4 | 0.000 | 1.360 | 0.001 | 0.006 | 0.004 | 0.000 | 0.010 | 0.098 | 721 | 7.04 |
| 0.6 | 0.001 | 1.321 | 0.001 | 0.007 | 0.005 | 0.001 | 0.010 | 0.088 | 748 | 7.35 |
| 0.8 | 0.001 | 1.071 | 0.002 | 0.008 | 0.004 | 0.001 | 0.009 | 0.082 | 660 | 6.5 |
| 1.0 | 0.001 | 0.829 | 0.002 | 0.008 | 0.003 | 0.000 | 0.007 | 0.076 | 522 | 5.16 |
| 1.2 | 0.001 | 0.540 | 0.002 | 0.006 | 0.002 | 0.000 | 0.006 | 0.055 | 381 | 3.82 |
| 1.4 | 0.001 | 0.305 | 0.001 | 0.003 | 0.001 | 0.000 | 0.011 | 0.025 | 301 | 3.17 |
| 1.6 | 0.002 | 0.453 | 0.001 | 0.005 | 0.001 | 0.001 | 0.032 | 0.025 | 319 | 3.54 |
| 1.8 | 0.003 | 0.654 | 0.002 | 0.008 | 0.002 | 0.001 | 0.050 | 0.033 | 359 | 4.07 |
| 2.0 | 0.002 | 0.582 | 0.003 | 0.007 | 0.001 | 0.000 | 0.044 | 0.029 | 317 | 3.61 |
| 2.2 | 0.001 | 0.262 | 0.002 | 0.003 | 0.001 | 0.000 | 0.020 | 0.013 | 194 | 2.22 |
| 2.4 | 0.000 | 0.039 | 0.000 | 0.000 | 0.000 | 0.000 | 0.003 | 0.002 | 77.5 | 0.885 |
| 2.6 | 0.000 | 0.001 | 0.000 | 0.000 | 0.000 | 0.000 | 0.000 | 0.000 | 19.4 | 0.227 |
| 3.0 | 0.000 | 0.001 | 0.000 | 0.000 | 0.000 | 0.001 | 0.000 | 0.000 | 22.8 | 0.645 |
| 3.2 | 0.002 | 0.037 | 0.000 | 0.000 | 0.000 | 0.014 | 0.000 | 0.001 | 77.9 | 2.22 |
| 3.4 | 0.013 | 0.196 | 0.000 | 0.002 | 0.000 | 0.074 | 0.000 | 0.004 | 152 | 4.33 |
| 3.6 | 0.016 | 0.253 | 0.000 | 0.002 | 0.000 | 0.096 | 0.000 | 0.005 | 171 | 4.84 |
| 3.8 | 0.005 | 0.087 | 0.000 | 0.001 | 0.000 | 0.033 | 0.000 | 0.002 | 115 | 3.13 |
| 4.0 | 0.000 | 0.008 | 0.000 | 0.000 | 0.000 | 0.003 | 0.000 | 0.001 | 101 | 1.44 |
| 4.2 | 0.000 | 0.001 | 0.000 | 0.000 | 0.000 | 0.000 | 0.000 | 0.037 | 334 | 1.86 |
| 4.4 | 0.001 | 0.017 | 0.000 | 0.000 | 0.000 | 0.000 | 0.000 | 0.575 | 1010 | 5.09 |
| 4.6 | 0.007 | 0.092 | 0.000 | 0.000 | 0.000 | 0.000 | 0.001 | 2.120 | 1830 | 9.33 |
| 4.8 | 0.015 | 0.160 | 0.000 | 0.001 | 0.000 | 0.000 | 0.002 | 2.518 | 1980 | 10.2 |
| 5.0 | 0.007 | 0.069 | 0.000 | 0.000 | 0.000 | 0.000 | 0.001 | 0.924 | 1270 | 6.61 |
| 5.2 | 0.001 | 0.006 | 0.000 | 0.000 | 0.000 | 0.000 | 0.000 | 0.080 | 472 | 2.49 |
| 5.4 | 0.000 | 0.000 | 0.000 | 0.000 | 0.000 | 0.000 | 0.000 | 0.001 | 101 | 0.535 |
| 10.6 | 0.000 | 0.000 | 0.000 | 0.011 | 0.000 | 0.000 | 0.000 | 0.000 | 142 | 1.76 |
| 10.8 | 0.005 | 0.000 | 0.000 | 0.265 | 0.000 | 0.000 | 0.000 | 0.000 | 515 | 6.36 |
| 11.0 | 0.023 | 0.001 | 0.000 | 1.470 | 0.000 | 0.000 | 0.000 | 0.000 | 1130 | 13.8 |
| 11.2 | 0.031 | 0.002 | 0.000 | 2.373 | 0.000 | 0.000 | 0.000 | 0.000 | 1580 | 19.3 |
| 11.4 | 0.023 | 0.002 | 0.000 | 2.111 | 0.000 | 0.000 | 0.000 | 0.000 | 1520 | 18.5 |
| 11.6 | 0.013 | 0.001 | 0.000 | 1.312 | 0.000 | 0.000 | 0.000 | 0.000 | 1030 | 12.5 |
| 11.8 | 0.003 | 0.000 | 0.000 | 0.291 | 0.000 | 0.000 | 0.000 | 0.000 | 476 | 5.77 |
| 12.0 | 0.000 | 0.000 | 0.000 | 0.015 | 0.000 | 0.000 | 0.000 | 0.000 | 138 | 1.67 |
| 13.0 | 0.031 | 0.000 | 0.000 | 0.000 | 0.000 | 0.000 | 0.000 | 0.000 | 309 | 11 |
| 13.2 | 0.443 | 0.000 | 0.000 | 0.007 | 0.000 | 0.000 | 0.004 | 0.005 | 883 | 31.3 |
| 13.4 | 1.394 | 0.001 | 0.000 | 0.029 | 0.000 | 0.002 | 0.013 | 0.016 | 1490 | 52.7 |
| 13.6 | 1.278 | 0.001 | 0.000 | 0.034 | 0.000 | 0.008 | 0.010 | 0.012 | 1550 | 55.1 |
| 13.8 | 0.702 | 0.001 | 0.000 | 0.020 | 0.000 | 0.015 | 0.002 | 0.002 | 1080 | 38.4 |
| 14.0 | 0.228 | 0.001 | 0.000 | 0.006 | 0.000 | 0.007 | 0.000 | 0.000 | 517 | 18.5 |
| 14.2 | 0.019 | 0.000 | 0.000 | 0.000 | 0.000 | 0.001 | 0.000 | 0.000 | 167 | 5.98 |
| 28.0 | 0.000 | 0.000 | 0.023 | 0.000 | 0.000 | 0.000 | 0.000 | 0.000 | 231 | 9.18 |
| 28.2 | 0.000 | 0.000 | 0.266 | 0.000 | 0.000 | 0.000 | 0.000 | 0.000 | 642 | 25.5 |
| 28.4 | 0.000 | 0.000 | 0.741 | 0.000 | 0.000 | 0.000 | 0.000 | 0.000 | 1100 | 43.7 |
| 28.6 | 0.000 | 0.000 | 0.775 | 0.000 | 0.000 | 0.000 | 0.000 | 0.000 | 1260 | 49.9 |
| 28.8 | 0.000 | 0.000 | 0.614 | 0.000 | 0.000 | 0.000 | 0.000 | 0.000 | 1020 | 40.4 |
| 29.0 | 0.000 | 0.000 | 0.253 | 0.000 | 0.000 | 0.000 | 0.000 | 0.000 | 578 | 23 |
| 29.2 | 0.000 | 0.000 | 0.028 | 0.000 | 0.000 | 0.000 | 0.000 | 0.000 | 215 | 8.55 |
| 29.4 | 0.000 | 0.000 | 0.001 | 0.000 | 0.000 | 0.000 | 0.000 | 0.000 | 48.7 | 1.93 |

The peaks at 1.5 keV are below. A peak's place in LAK is the energy that has the same share of the electrons above it.

| Phase | Binding energy (eV) | In LAK (eV) | Height (b/eV per atom) | Made of |
| --- | --- | --- | --- | --- |
| K2ZnCl4 | 0.5 ± <0.1 | 0.5 | 753 | Cl p 85%, Zn d 13% |
| K2ZnCl4 | 4.7 ± 0.1 | 4.6 | 2030 | Zn d 97% |
| K2ZnCl4 | 11.3 ± 0.1 | 11.4 | 1610 | K p 98% |
| K2ZnCl4 | 13.5 ± 0.2 | 13.7 | 1610 | Cl s 97% |
| K2ZnCl4 | 28.6 ± 0.3 | 28.9 | 1260 | K s 100% |

### Au, a competing phase

In r²SCAN, on a 16×16×16 mesh, the Fermi level is at 8.4047 eV. The settings and the last cycles are below, and then, as a sample of VASP's projections, those of the highest filled band at the first k-point. The atoms are 1 Au, in that order.

```
ENCUT = 500
ISMEAR = 0
SIGMA = 0.1
METAGGA = R2SCAN
LORBIT = 1
RWIGS = 1.36

       N       E                     dE             d eps       ncg     rms          rms(c)
DAV:   6    -0.498871970980E+02   -0.29542E-05   -0.63013E-07  5930   0.192E-02    0.152E-03
DAV:   7    -0.498871971951E+02   -0.97067E-07   -0.12618E-07  3438   0.574E-03
   1 F= -.49887197E+02 E0= -.49886600E+02  d E =-.119536E-02

band    10 # energy    5.03746413 # occ.  2.00000000
ion      s     py     pz     px    dxy    dyz    dz2    dxz  x2-y2  fy3x2   fxyz   fyz2    fz3   fxz2   fzx2    fx3    tot
    1  0.000  0.000  0.000  0.000  0.000  0.000  0.922  0.000  0.011  0.000  0.000  0.000  0.000  0.000  0.000  0.000  0.933
```

In LAK, on a 16×16×16 mesh, the Fermi level is at 8.8358 eV. The settings and the last cycles are below, and then, as a sample of VASP's projections, those of the highest filled band at the first k-point. The atoms are 1 Au, in that order.

```
ENCUT = 500
ISMEAR = 0
SIGMA = 0.1
METAGGA = LAK
LORBIT = 1
RWIGS = 1.36

       N       E                     dE             d eps       ncg     rms          rms(c)
DAV:   6     0.565319766975E+02   -0.15720E-04   -0.30006E-05  7826   0.779E-02    0.438E-03
DAV:   7     0.565319768091E+02    0.11156E-06   -0.20762E-07  3802   0.164E-02
   1 F= 0.56531977E+02 E0= 0.56532601E+02  d E =-.124794E-02

band    10 # energy    5.32888820 # occ.  2.00000000
ion      s     py     pz     px    dxy    dyz    dz2    dxz  x2-y2  fy3x2   fxyz   fyz2    fz3   fxz2   fzx2    fx3    tot
    1  0.000  0.000  0.000  0.000  0.000  0.000  0.934  0.000  0.000  0.000  0.000  0.000  0.000  0.000  0.000  0.000  0.934
```

The filled states of r²SCAN, per eV and atom, summed from VASP's projections with a Gaussian of standard deviation 0.15 eV, and the two spectra in barns per eV and atom, are below. Rows with next to no filled states are left out.

| Binding energy (eV) | Au s | Au p | Au d | Au f | At 1.5 keV | At 6 keV |
| --- | --- | --- | --- | --- | --- | --- |
| -0.4 | 0.000 | 0.000 | 0.001 | 0.000 | 30.7 | 1.31 |
| -0.2 | 0.004 | 0.003 | 0.014 | 0.000 | 118 | 5.04 |
| 0.0 | 0.022 | 0.018 | 0.077 | 0.000 | 286 | 12.2 |
| 0.2 | 0.049 | 0.044 | 0.183 | 0.001 | 437 | 18.7 |
| 0.4 | 0.044 | 0.042 | 0.156 | 0.001 | 435 | 18.6 |
| 0.6 | 0.021 | 0.024 | 0.072 | 0.001 | 339 | 14.5 |
| 0.8 | 0.014 | 0.013 | 0.058 | 0.000 | 346 | 14.4 |
| 1.0 | 0.032 | 0.022 | 0.167 | 0.001 | 511 | 20.7 |
| 1.2 | 0.046 | 0.028 | 0.290 | 0.001 | 647 | 25.9 |
| 1.4 | 0.027 | 0.021 | 0.193 | 0.000 | 672 | 26.4 |
| 1.6 | 0.009 | 0.010 | 0.121 | 0.000 | 1010 | 38.3 |
| 1.8 | 0.011 | 0.009 | 0.552 | 0.001 | 2240 | 83.3 |
| 2.0 | 0.028 | 0.019 | 1.650 | 0.003 | 4070 | 151 |
| 2.2 | 0.022 | 0.017 | 2.299 | 0.004 | 5300 | 195 |
| 2.4 | 0.009 | 0.013 | 1.968 | 0.005 | 5320 | 196 |
| 2.6 | 0.008 | 0.017 | 1.671 | 0.005 | 4750 | 175 |
| 2.8 | 0.011 | 0.020 | 1.398 | 0.005 | 4360 | 161 |
| 3.0 | 0.017 | 0.028 | 1.611 | 0.007 | 4360 | 161 |
| 3.2 | 0.017 | 0.032 | 1.552 | 0.006 | 4540 | 168 |
| 3.4 | 0.021 | 0.039 | 1.767 | 0.008 | 4740 | 176 |
| 3.6 | 0.019 | 0.038 | 1.814 | 0.008 | 4700 | 174 |
| 3.8 | 0.014 | 0.038 | 1.477 | 0.006 | 4400 | 164 |
| 4.0 | 0.023 | 0.050 | 1.419 | 0.006 | 4310 | 161 |
| 4.2 | 0.036 | 0.058 | 1.544 | 0.006 | 4730 | 177 |
| 4.4 | 0.033 | 0.064 | 2.048 | 0.007 | 5460 | 203 |
| 4.6 | 0.031 | 0.062 | 2.290 | 0.007 | 5820 | 217 |
| 4.8 | 0.038 | 0.060 | 1.992 | 0.006 | 5520 | 206 |
| 5.0 | 0.033 | 0.050 | 1.682 | 0.006 | 4950 | 184 |
| 5.2 | 0.022 | 0.045 | 1.590 | 0.006 | 4490 | 167 |
| 5.4 | 0.016 | 0.048 | 1.501 | 0.005 | 4070 | 152 |
| 5.6 | 0.015 | 0.046 | 1.261 | 0.004 | 3600 | 134 |
| 5.8 | 0.022 | 0.039 | 1.060 | 0.003 | 3230 | 121 |
| 6.0 | 0.039 | 0.034 | 1.058 | 0.003 | 3160 | 119 |
| 6.2 | 0.070 | 0.033 | 1.172 | 0.003 | 3310 | 125 |
| 6.4 | 0.112 | 0.035 | 1.261 | 0.003 | 3420 | 131 |
| 6.6 | 0.145 | 0.033 | 1.204 | 0.003 | 3220 | 124 |
| 6.8 | 0.166 | 0.031 | 0.939 | 0.002 | 2640 | 103 |
| 7.0 | 0.162 | 0.025 | 0.560 | 0.001 | 1860 | 74.8 |
| 7.2 | 0.150 | 0.020 | 0.331 | 0.001 | 1170 | 48.9 |
| 7.4 | 0.112 | 0.013 | 0.168 | 0.000 | 677 | 29.7 |
| 7.6 | 0.096 | 0.012 | 0.063 | 0.000 | 363 | 17.3 |
| 7.8 | 0.080 | 0.010 | 0.026 | 0.000 | 193 | 10.3 |
| 8.0 | 0.052 | 0.006 | 0.010 | 0.000 | 114 | 6.82 |
| 8.2 | 0.060 | 0.006 | 0.008 | 0.000 | 83.1 | 5.41 |
| 8.4 | 0.058 | 0.005 | 0.005 | 0.000 | 67.5 | 4.6 |
| 8.6 | 0.040 | 0.003 | 0.002 | 0.000 | 53.8 | 3.8 |
| 8.8 | 0.042 | 0.003 | 0.001 | 0.000 | 44.6 | 3.25 |
| 9.0 | 0.040 | 0.002 | 0.001 | 0.000 | 37.7 | 2.8 |
| 9.2 | 0.028 | 0.001 | 0.000 | 0.000 | 30.3 | 2.29 |
| 9.4 | 0.027 | 0.001 | 0.000 | 0.000 | 23.4 | 1.78 |
| 9.6 | 0.017 | 0.000 | 0.000 | 0.000 | 16.1 | 1.24 |

The peaks at 1.5 keV are below. A peak's place in LAK is the energy that has the same share of the electrons above it.

| Phase | Binding energy (eV) | In LAK (eV) | Height (b/eV per atom) | Made of |
| --- | --- | --- | --- | --- |
| Au | 2.3 ± 0.1 | 2.4 | 5440 | Au d 99% |
| Au | 3.5 ± 0.1 | 3.6 | 4770 | Au d 99% |
| Au | 4.6 ± 0.1 | 4.7 | 5820 | Au d 98% |

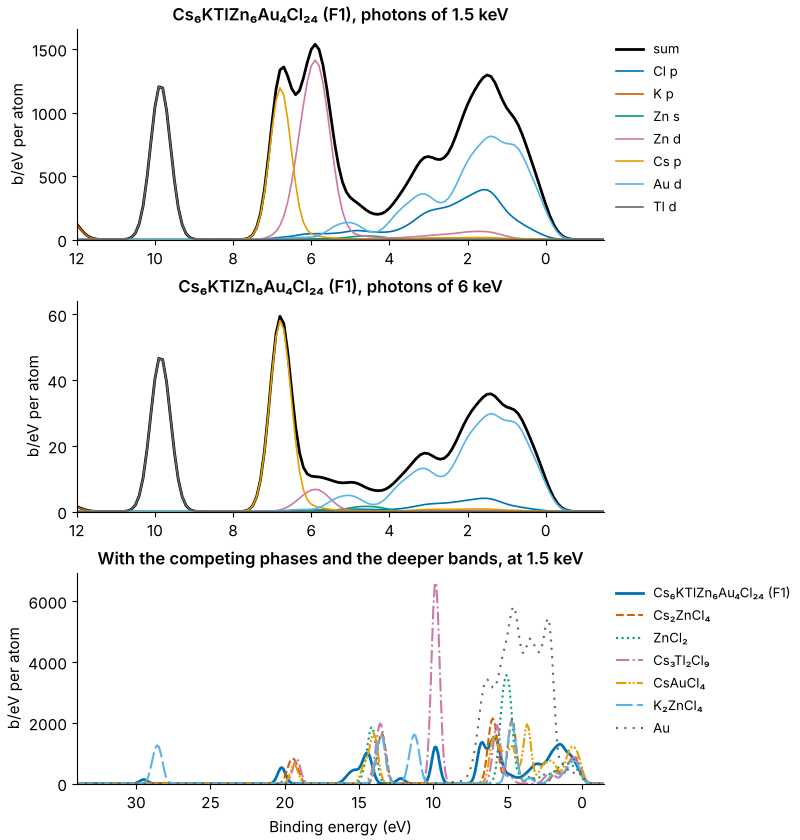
The valence photoemission of Cs6KTlZn6Au4Cl24 (F1) in r²SCAN without spin–orbit coupling, by orbital at two photon energies, and beside its competing phases. Each crystal's energies are counted from its own valence top, or Fermi level if it has no gap, and lines are drawn 0.6 eV wide. The first two panels are scaled to the upper band, so a deeper peak may run off them.

### Wall times

Each is the whole time from the start to the converged result. Like runs can differ several times over from one machine to another.

```
VASP, r²SCAN, valence states, Cs6KTlZn6Au4Cl24 (F1-1), 42 atoms, 500 eV, 3×3×2 k-points: 37.6 min on 60 virtual CPU cores (Intel(R) Xeon(R) Processor)
VASP, LAK, valence states, Cs6KTlZn6Au4Cl24 (F1-1), 42 atoms, 500 eV, 3×3×2 k-points: 14.6 min on 60 virtual CPU cores (Intel(R) Xeon(R) Processor)
VASP, r²SCAN, valence states, Cs2ZnCl4, 28 atoms, 500 eV, 4×3×2 k-points: 4.5 min on 60 virtual CPU cores (Intel(R) Xeon(R) Processor)
VASP, LAK, valence states, Cs2ZnCl4, 28 atoms, 500 eV, 4×3×2 k-points: 3.9 min on 60 virtual CPU cores (Intel(R) Xeon(R) Processor)
VASP, r²SCAN, valence states, ZnCl2, 6 atoms, 500 eV, 8×8×3 k-points: 0.47 min on 16 virtual CPU cores (AMD EPYC)
VASP, LAK, valence states, ZnCl2, 6 atoms, 500 eV, 8×8×3 k-points: 0.53 min on 16 virtual CPU cores (AMD EPYC)
VASP, r²SCAN, valence states, Cs3Tl2Cl9, 28 atoms, 500 eV, 3×3×3 k-points: 1.2 min on 60 virtual CPU cores (Intel(R) Xeon(R) Processor)
VASP, LAK, valence states, Cs3Tl2Cl9, 28 atoms, 500 eV, 3×3×3 k-points: 1.6 min on 60 virtual CPU cores (Intel(R) Xeon(R) Processor)
VASP, r²SCAN, valence states, CsAuCl4, 12 atoms, 500 eV, 5×5×3 k-points: 1.8 min on 16 virtual CPU cores (Intel(R) Xeon(R) Processor)
VASP, LAK, valence states, CsAuCl4, 12 atoms, 500 eV, 5×5×3 k-points: 1.7 min on 16 virtual CPU cores (AMD EPYC)
VASP, r²SCAN, valence states, K2ZnCl4, 84 atoms, 500 eV, 4×3×1 k-points: 28.4 min on 60 virtual CPU cores (Intel(R) Xeon(R) Processor)
VASP, LAK, valence states, K2ZnCl4, 84 atoms, 500 eV, 4×3×1 k-points: 194.4 min on 60 virtual CPU cores (AMD EPYC)
VASP, r²SCAN, valence states, Au, 1 atoms, 500 eV, 16×16×16 k-points: 0.32 min on 16 virtual CPU cores (Intel(R) Xeon(R) Processor @ 2.80GHz)
VASP, LAK, valence states, Au, 1 atoms, 500 eV, 16×16×16 k-points: 0.23 min on 16 virtual CPU cores (AMD EPYC)
```

## X-ray absorption at the K edges of Cs6KTlZn6Au4Cl24, polymorph F1

At a K edge an X-ray lifts a 1s electron into the empty states that have p character at the same atom. The edge's place follows the atom's charge, and its shape the neighbours' arrangement, so it is a fingerprint of the site that needs no long-range order. An electron-loss spectrum at small angles has the same shape.

The hole pulls those states down, so it is put in. For each absorbing site a supercell is converged in r²SCAN at a cutoff of 450 eV, with the atoms held and one electron taken from that atom's 1s shell. With that density held, many more bands are found on a mesh at least as fine, and VASP sums the dipole transitions into the imaginary permittivity ε₂. It prints that multiplied by the factor CH_AMPLIFICATION, and the cross-section is σ = ωε₂V/c, with V the supercell's volume.

A transition's energy is the cost of making the hole, plus the empty level's own energy, which in a metal is counted from the Fermi level. That holds a constant of the absorber's PAW file, so only differences between crystals have meaning. The absorbing atom can have a fuller PAW file than the others, with its hole or without, so one supercell's energy and count of electrons can differ from one absorbing element to the next. The holes are made on sites that are picked to differ in the ground state's core levels and in neighbours, and each stands for the sites that are most like it in both. Quadrupole transitions, spin–orbit coupling, vibrations, multiplets and the hole's lifetime are left out.

Ordering of polymorph F1: F1-1, P1, 42 atoms, standing for orderings with 100% of the polymorph's weight at 300 K. Taken as metals: Au.

For reference, Cs2ZnCl4, ZnCl2, Cs3Tl2Cl9, CsAuCl4, K2ZnCl4 and Au are relaxed in the same way and put through the same calculation. They made up the lowest mixture of competing phases at 0 K in the learned potential of the structure search. DFT may favour another mixture, so a sample that split could hold other phases, with other spectra.

### Cs6KTlZn6Au4Cl24, polymorph F1, ordering F1-1

Within 0.02 Å its space group is P1, and its cell of 42 atoms has these vectors in Å, which fix x, y and z: a₁ = (9.5031, 0.0002, 0.0186); a₂ = (0.0705, 9.7488, 0.0501); a₃ = (3.1053, 1.9381, 13.5701). Each atom's number in VASP's tables for this cell (a supercell has its own), its site and its fractional coordinates are:

(This output is printed above, under “Field gradients at the nuclei of Cs6KTlZn6Au4Cl24, polymorph F1”.)

(This table is printed above, under “NMR shieldings of Cs6KTlZn6Au4Cl24, polymorph F1”.)

Its holes are made in a supercell of 84 atoms, in which a hole's images lie at least 13.6 Å away. The electron leaves the cell, whose charge a uniform background cancels.

With this electronic permittivity, from r²SCAN for independent particles, the images' energy is 0.471 eV.

```
  frequency dependent      REAL DIELECTRIC FUNCTION (independent particle, no local field effects) density-density
     E(ev)        X           Y           Z
  ------------------------------------------------
    0.000000    3.252013    3.168206    3.228530
```

Only the diagonal is shown and used.

A hole in Cl6's 1s shell, on a 2×2×2 mesh. The settings with the hole are below, and then the last cycles without it and with it.

```
ENCUT = 450
LREAL = Auto
NBANDS = 361
ISMEAR = 0
SIGMA = 0.03
METAGGA = R2SCAN
ICORELEVEL = 2
CLNT = 1
CLN = 1
CLL = 0
CLZ = 1
NELECT = 696.0

       N       E                     dE             d eps       ncg     rms          rms(c)
DAV:   7    -0.134451966030E+04   -0.22069E-03   -0.90109E-04  6330   0.165E-01    0.437E-02
DAV:   8    -0.134451969174E+04   -0.31436E-04   -0.20036E-04  3900   0.644E-02
   1 F= -.13445197E+04 E0= -.13445197E+04  d E =-.538226E-18
the core state eigenenergies are
   1-  1s  -2778.1609  2s   -256.1227  2p   -195.0184

       N       E                     dE             d eps       ncg     rms          rms(c)
DAV:  15    -0.131718934520E+04    0.68721E-04   -0.13254E-03  8400   0.146E-01    0.647E-02
DAV:  16    -0.131718936514E+04   -0.19942E-04   -0.51193E-04  6045   0.864E-02
   1 F= -.13171894E+04 E0= -.13171894E+04  d E =-.174278E-20
```

The transitions use 1800 bands on a 2×2×2 mesh, and are amplified 300000 times. These are VASP's rows round the strongest, with the energy in eV on its own scale and ε₂ along xx, yy and zz, cut of the off-diagonal columns, which aren't used:

```
   2754.156759154263      0.000464254222      0.000000089674      0.000820298845
   2754.179888523165      0.004891465317      0.000000884437      0.008651836496
   2754.203017892066      0.034454123226      0.000005746924      0.061040281155
   2754.226147260968      0.162685731538      0.000024630401      0.288866257391
   2754.249276629869      0.515957761395      0.000069713367      0.918716043840
   2754.272405998770      1.100045229898      0.000130485704      1.965142181402
   2754.295535367672      1.576056023719      0.000161760118      2.825475182791
   2754.318664736573      1.515015400608      0.000133037918      2.725883236978
   2754.341794105474      0.974691554613      0.000072724443      1.759876681620
   2754.364923474376      0.418411827979      0.000026475224      0.757944557442
   2754.388052843277      0.119462191242      0.000006431331      0.217039314208
   2754.411182212179      0.022615040843      0.000001044291      0.041192646778
   2754.434311581080      0.002830624371      0.000000113491      0.005167247868
```

In the strongest row the mean of xx, yy and zz is 1.47, so before any further broadening σ = 2754.3 eV × (1.47/300000) × 2511 Å³/(ħc = 1973.3 eV Å) = 1.71 Mb, as 1 Å² is 100 Mb. The table's scale differs from the bands' by a constant, and on theirs that row is at 3.08 eV.

With the PAW file's arbitrary constant, the hole changes the energy by (-1317.189) − (-1344.520) = 27.330 eV, and the lowest empty level is at 2.204 eV. So on the scale with that constant, which isn't the photon's energy, the transitions begin at 29.534 eV. This site stands for Cl6, Cl20.

A hole in Cl7's 1s shell, on a 2×2×2 mesh. The settings with the hole are below, and then the last cycles without it and with it.

```
ENCUT = 450
LREAL = Auto
NBANDS = 361
ISMEAR = 0
SIGMA = 0.03
METAGGA = R2SCAN
ICORELEVEL = 2
CLNT = 1
CLN = 1
CLL = 0
CLZ = 1
NELECT = 696.0

       N       E                     dE             d eps       ncg     rms          rms(c)
DAV:   7    -0.134451954622E+04   -0.22115E-03   -0.91920E-04  6300   0.168E-01    0.439E-02
DAV:   8    -0.134451957899E+04   -0.32769E-04   -0.20412E-04  3900   0.649E-02
   1 F= -.13445196E+04 E0= -.13445196E+04  d E =-.494990E-18
the core state eigenenergies are
   1-  1s  -2778.3727  2s   -256.3515  2p   -195.2456

       N       E                     dE             d eps       ncg     rms          rms(c)
DAV:  15    -0.131694355460E+04   -0.73223E-04   -0.13138E-03  7350   0.769E-02    0.660E-02
DAV:  16    -0.131694352459E+04    0.30010E-04   -0.21686E-04  4290   0.775E-02
   1 F= -.13169435E+04 E0= -.13169435E+04  d E =-.597777E-23
```

The transitions use 1800 bands on a 2×2×2 mesh, and are amplified 300000 times. These are VASP's rows round the strongest, with the energy in eV on its own scale and ε₂ along xx, yy and zz, cut of the off-diagonal columns, which aren't used:

```
   2753.160008075916      0.000159007556      0.000460382721      0.000496108952
   2753.183160455113      0.001803537485      0.005222872250      0.005624145502
   2753.206312834310      0.013459215972      0.038983605342      0.041946279376
   2753.229465213508      0.066125833733      0.191560720209      0.205949346477
   2753.252617592705      0.213999204836      0.620034694164      0.666031644854
   2753.275769971902      0.456379953124      1.322498619250      1.419340624951
   2753.298922351099      0.641562214530      1.859387053549      1.993734521304
   2753.322074730297      0.594574744466      1.723450737570      1.846300773591
   2753.345227109494      0.363259544570      1.053104730311      1.127164785674
   2753.368379488692      0.146281265244      0.424138587314      0.453573765158
   2753.391531867889      0.038812863125      0.112554621157      0.120266517649
   2753.414684247086      0.006782298811      0.019671546394      0.021003031752
   2753.437836626284      0.000780094719      0.002263024200      0.002414449959
```

In the strongest row the mean of xx, yy and zz is 1.5, so before any further broadening σ = 2753.3 eV × (1.5/300000) × 2511 Å³/(ħc = 1973.3 eV Å) = 1.75 Mb, as 1 Å² is 100 Mb. The table's scale differs from the bands' by a constant, and on theirs that row is at 2.08 eV.

With the PAW file's arbitrary constant, the hole changes the energy by (-1316.944) − (-1344.520) = 27.576 eV, and the lowest empty level is at 2.079 eV. So on the scale with that constant, which isn't the photon's energy, the transitions begin at 29.656 eV. This site stands for Cl7.

A hole in Cl9's 1s shell, on a 2×2×2 mesh. The settings with the hole are below, and then the last cycles without it and with it.

```
ENCUT = 450
LREAL = Auto
NBANDS = 361
ISMEAR = 0
SIGMA = 0.03
METAGGA = R2SCAN
ICORELEVEL = 2
CLNT = 1
CLN = 1
CLL = 0
CLZ = 1
NELECT = 696.0

       N       E                     dE             d eps       ncg     rms          rms(c)
DAV:   7    -0.134452421398E+04   -0.22180E-03   -0.93345E-04  6480   0.168E-01    0.444E-02
DAV:   8    -0.134452424658E+04   -0.32600E-04   -0.19985E-04  3900   0.642E-02
   1 F= -.13445242E+04 E0= -.13445242E+04  d E =-.521259E-18
the core state eigenenergies are
   1-  1s  -2776.8894  2s   -254.9073  2p   -193.7981

       N       E                     dE             d eps       ncg     rms          rms(c)
DAV:  13    -0.131824173053E+04   -0.16718E-03   -0.15188E-03  6615   0.973E-02    0.131E-01
DAV:  14    -0.131824167523E+04    0.55303E-04   -0.33081E-04  5670   0.107E-01
   1 F= -.13182417E+04 E0= -.13182417E+04  d E =-.269849E-13
```

The transitions use 1800 bands on a 2×2×2 mesh, and are amplified 300000 times. These are VASP's rows round the strongest, with the energy in eV on its own scale and ε₂ along xx, yy and zz, cut of the off-diagonal columns, which aren't used:

```
   2754.152025598906      0.001523382851      0.001264214820      0.000002374897
   2754.175114242880      0.012451461673      0.010331925569      0.000018023984
   2754.198202886854      0.069680988064      0.057813531486      0.000092590121
   2754.221291530828      0.268603358929      0.222849924701      0.000325624504
   2754.244380174801      0.714502484882      0.592852724465      0.000792022470
   2754.267468818775      1.307609742359      1.085254824729      0.001340144172
   2754.290557462749      1.635196607056      1.357683614621      0.001576142823
   2754.313646106723      1.385305320446      1.150794230060      0.001279315272
   2754.336734750697      0.788364430386      0.655286249218      0.000709016362
   2754.359823394671      0.299213107792      0.248854923883      0.000265341702
   2754.382912038644      0.075312766084      0.062674570831      0.000066419322
   2754.406000682618      0.012519835092      0.010424723202      0.000011040284
   2754.429089326592      0.001370547101      0.001141782272      0.000001212374
```

In the strongest row the mean of xx, yy and zz is 0.998, so before any further broadening σ = 2754.3 eV × (0.998/300000) × 2511 Å³/(ħc = 1973.3 eV Å) = 1.17 Mb, as 1 Å² is 100 Mb. The table's scale differs from the bands' by a constant, and on theirs that row is at 3.07 eV.

With the PAW file's arbitrary constant, the hole changes the energy by (-1318.242) − (-1344.524) = 26.283 eV, and the lowest empty level is at 3.051 eV. So on the scale with that constant, which isn't the photon's energy, the transitions begin at 29.334 eV. This site stands for Cl3, Cl9, Cl10, Cl24.

A hole in Cl12's 1s shell, on a 2×2×2 mesh. The settings with the hole are below, and then the last cycles without it and with it.

```
ENCUT = 450
LREAL = Auto
NBANDS = 361
ISMEAR = 0
SIGMA = 0.03
METAGGA = R2SCAN
ICORELEVEL = 2
CLNT = 1
CLN = 1
CLL = 0
CLZ = 1
NELECT = 696.0

       N       E                     dE             d eps       ncg     rms          rms(c)
DAV:   7    -0.134452340884E+04   -0.22205E-03   -0.92812E-04  6495   0.167E-01    0.443E-02
DAV:   8    -0.134452343957E+04   -0.30737E-04   -0.19976E-04  3885   0.648E-02
   1 F= -.13445234E+04 E0= -.13445234E+04  d E =-.415914E-18
the core state eigenenergies are
   1-  1s  -2777.7613  2s   -255.7948  2p   -194.6842

       N       E                     dE             d eps       ncg     rms          rms(c)
DAV:  14    -0.131738642780E+04   -0.48716E-04   -0.21311E-03  7095   0.112E-01    0.925E-02
DAV:  15    -0.131738641367E+04    0.14133E-04   -0.16888E-04  4275   0.254E-02
   1 F= -.13173864E+04 E0= -.13173864E+04  d E =-.686810E-19
```

The transitions use 1800 bands on a 2×2×2 mesh, and are amplified 300000 times. These are VASP's rows round the strongest, with the energy in eV on its own scale and ε₂ along xx, yy and zz, cut of the off-diagonal columns, which aren't used:

```
   2754.623664948154      0.000109389475      0.038233012733      0.052458286742
   2754.646810051921      0.000796399270      0.108521199142      0.144034199892
   2754.669955155687      0.004004797776      0.230898502942      0.284564868958
   2754.693100259454      0.013859272007      0.413285704697      0.450705687886
   2754.716245363220      0.033355023953      0.664921084402      0.639494436910
   2754.739390466987      0.056993610365      0.919817309967      0.819031604094
   2754.762535570753      0.071550908989      1.016775769489      0.876416827779
   2754.785680674520      0.071922902913      0.872996266564      0.736335882448
   2754.808825778286      0.073675067911      0.617487538369      0.483794942826
   2754.831970882053      0.097298161577      0.458089533818      0.283380622081
   2754.855115985819      0.135178267881      0.442361099259      0.200131644196
   2754.878261089586      0.154607454494      0.449303246754      0.169873118359
   2754.901406193352      0.142081425572      0.395030645174      0.126619476320
```

In the strongest row the mean of xx, yy and zz is 0.655, so before any further broadening σ = 2754.8 eV × (0.655/300000) × 2511 Å³/(ħc = 1973.3 eV Å) = 0.765 Mb, as 1 Å² is 100 Mb. The table's scale differs from the bands' by a constant, and on theirs that row is at 3.55 eV.

With the PAW file's arbitrary constant, the hole changes the energy by (-1317.386) − (-1344.523) = 27.137 eV, and the lowest empty level is at 2.909 eV. So on the scale with that constant, which isn't the photon's energy, the transitions begin at 30.046 eV. This site stands for Cl12, Cl19, Cl22, Cl23.

A hole in Cl14's 1s shell, on a 2×2×2 mesh. The settings with the hole are below, and then the last cycles without it and with it.

```
ENCUT = 450
LREAL = Auto
NBANDS = 361
ISMEAR = 0
SIGMA = 0.03
METAGGA = R2SCAN
ICORELEVEL = 2
CLNT = 1
CLN = 1
CLL = 0
CLZ = 1
NELECT = 696.0

       N       E                     dE             d eps       ncg     rms          rms(c)
DAV:   7    -0.134452438776E+04   -0.22113E-03   -0.92637E-04  6435   0.167E-01    0.448E-02
DAV:   8    -0.134452442007E+04   -0.32306E-04   -0.20138E-04  3900   0.650E-02
   1 F= -.13445244E+04 E0= -.13445244E+04  d E =-.570697E-18
the core state eigenenergies are
   1-  1s  -2776.5839  2s   -254.6100  2p   -193.5000

       N       E                     dE             d eps       ncg     rms          rms(c)
DAV:  13    -0.131840421994E+04   -0.33644E-03   -0.86660E-03  7305   0.204E-01    0.970E-02
DAV:  14    -0.131840427835E+04   -0.58409E-04   -0.71919E-04  6300   0.698E-02
   1 F= -.13184043E+04 E0= -.13184043E+04  d E =-.411665E-13
```

The transitions use 1800 bands on a 2×2×2 mesh, and are amplified 300000 times. These are VASP's rows round the strongest, with the energy in eV on its own scale and ε₂ along xx, yy and zz, cut of the off-diagonal columns, which aren't used:

```
   2754.510740911724      0.041271307170      0.025791569799      0.101435964840
   2754.533828668146      0.080148993791      0.050464031286      0.196666895616
   2754.556916424568      0.138554843853      0.088647467488      0.338755095491
   2754.580004180989      0.243343775730      0.158612933610      0.592408256505
   2754.603091937411      0.397792008229      0.262801154151      0.965654022114
   2754.626179693833      0.530860608180      0.354250477035      1.286953287569
   2754.649267450255      0.552156159017      0.371962876991      1.337952382463
   2754.672355206676      0.442891383326      0.301168808048      1.073007270009
   2754.695442963098      0.267885900854      0.183870320046      0.648943012356
   2754.718530719520      0.117780151698      0.082142766598      0.285561990891
   2754.741618475942      0.036677804005      0.027642832014      0.089428859226
   2754.764706232364      0.008766987028      0.010151675468      0.021565937925
   2754.787793988785      0.003272493161      0.008471444798      0.007422486743
```

In the strongest row the mean of xx, yy and zz is 0.754, so before any further broadening σ = 2754.6 eV × (0.754/300000) × 2511 Å³/(ħc = 1973.3 eV Å) = 0.881 Mb, as 1 Å² is 100 Mb. The table's scale differs from the bands' by a constant, and on theirs that row is at 3.43 eV.

With the PAW file's arbitrary constant, the hole changes the energy by (-1318.404) − (-1344.524) = 26.120 eV, and the lowest empty level is at 3.330 eV. So on the scale with that constant, which isn't the photon's energy, the transitions begin at 29.451 eV. This site stands for Cl2, Cl4, Cl8, Cl13, Cl14, Cl15, Cl17.

A hole in Cl16's 1s shell, on a 2×2×2 mesh. The settings with the hole are below, and then the last cycles without it and with it.

```
ENCUT = 450
LREAL = Auto
NBANDS = 361
ISMEAR = 0
SIGMA = 0.03
METAGGA = R2SCAN
ICORELEVEL = 2
CLNT = 1
CLN = 1
CLL = 0
CLZ = 1
NELECT = 696.0

       N       E                     dE             d eps       ncg     rms          rms(c)
DAV:   7    -0.134451993540E+04   -0.22403E-03   -0.92024E-04  6465   0.167E-01    0.440E-02
DAV:   8    -0.134451996473E+04   -0.29335E-04   -0.19951E-04  3915   0.648E-02
   1 F= -.13445200E+04 E0= -.13445200E+04  d E =-.627710E-18
the core state eigenenergies are
   1-  1s  -2777.3835  2s   -255.3546  2p   -194.2496

       N       E                     dE             d eps       ncg     rms          rms(c)
DAV:  14    -0.131801716788E+04   -0.90974E-04   -0.30193E-03  6750   0.106E-01    0.135E-01
DAV:  15    -0.131801713658E+04    0.31298E-04   -0.58409E-04  6390   0.884E-02
   1 F= -.13180171E+04 E0= -.13180171E+04  d E =-.441920E-22
```

The transitions use 1800 bands on a 2×2×2 mesh, and are amplified 300000 times. These are VASP's rows round the strongest, with the energy in eV on its own scale and ε₂ along xx, yy and zz, cut of the off-diagonal columns, which aren't used:

```
   2753.276047589466      0.000560397340      0.000000531190      0.000290622173
   2753.299119052872      0.006861886504      0.000006538638      0.003558794327
   2753.322190516279      0.055022569758      0.000052708114      0.028538339295
   2753.345261979686      0.288933580655      0.000278250663      0.149870515761
   2753.368333443093      0.993624712020      0.000962002772      0.515433792977
   2753.391404906499      2.237787001852      0.002178249477      1.160923500150
   2753.414476369906      3.300572017257      0.003230254038      1.712420785958
   2753.437547833312      3.188109139541      0.003137377340      1.654218866811
   2753.460619296719      2.016728042480      0.001995711215      1.046520465064
   2753.483690760126      0.835460066972      0.000831430441      0.433579504224
   2753.506762223532      0.226652051665      0.000226852952      0.117637929971
   2753.529833686939      0.040265962161      0.000040536189      0.020901257296
   2753.552905150346      0.004684329467      0.000004743597      0.002431813261
```

In the strongest row the mean of xx, yy and zz is 1.67, so before any further broadening σ = 2753.4 eV × (1.67/300000) × 2511 Å³/(ħc = 1973.3 eV Å) = 1.95 Mb, as 1 Å² is 100 Mb. The table's scale differs from the bands' by a constant, and on theirs that row is at 2.20 eV.

With the PAW file's arbitrary constant, the hole changes the energy by (-1318.017) − (-1344.520) = 26.503 eV, and the lowest empty level is at 2.202 eV. So on the scale with that constant, which isn't the photon's energy, the transitions begin at 28.705 eV. This site stands for Cl16.

A hole in Cl18's 1s shell, on a 2×2×2 mesh. The settings with the hole are below, and then the last cycles without it and with it.

```
ENCUT = 450
LREAL = Auto
NBANDS = 361
ISMEAR = 0
SIGMA = 0.03
METAGGA = R2SCAN
ICORELEVEL = 2
CLNT = 1
CLN = 1
CLL = 0
CLZ = 1
NELECT = 696.0

       N       E                     dE             d eps       ncg     rms          rms(c)
DAV:   7    -0.134452090300E+04   -0.22278E-03   -0.92287E-04  6435   0.168E-01    0.445E-02
DAV:   8    -0.134452093419E+04   -0.31190E-04   -0.20027E-04  3900   0.646E-02
   1 F= -.13445209E+04 E0= -.13445209E+04  d E =-.355987E-18
the core state eigenenergies are
   1-  1s  -2777.1562  2s   -255.1448  2p   -194.0382

       N       E                     dE             d eps       ncg     rms          rms(c)
DAV:  14    -0.131817247756E+04   -0.12828E-03   -0.45319E-03  6990   0.128E-01    0.135E-01
DAV:  15    -0.131817244477E+04    0.32789E-04   -0.77414E-04  7575   0.898E-02
   1 F= -.13181724E+04 E0= -.13181724E+04  d E =-.581903E-17
```

The transitions use 1800 bands on a 2×2×2 mesh, and are amplified 300000 times. These are VASP's rows round the strongest, with the energy in eV on its own scale and ε₂ along xx, yy and zz, cut of the off-diagonal columns, which aren't used:

```
   2753.186783721609      0.003509603305      0.001803457467      0.000161621988
   2753.209851595193      0.030991274930      0.015926880001      0.001427664646
   2753.232919468778      0.179893556864      0.092459656166      0.008289842064
   2753.255987342363      0.686739489039      0.353000756058      0.031656579779
   2753.279055215948      1.724879689494      0.886727852297      0.079536642124
   2753.302123089532      2.851559559889      1.466095383859      0.131528583840
   2753.325190963117      3.103828139242      1.595971965046      0.143203973407
   2753.348258836702      2.224847779232      1.144127739033      0.102675237260
   2753.371326710287      1.050368902421      0.540207662051      0.048484369990
   2753.394394583871      0.326607657001      0.167991485143      0.015078767347
   2753.417462457456      0.066882111079      0.034404056420      0.003088255648
   2753.440530331041      0.009017855608      0.004639145566      0.000416441728
   2753.463598204626      0.000800342921      0.000411757788      0.000036962291
```

In the strongest row the mean of xx, yy and zz is 1.61, so before any further broadening σ = 2753.3 eV × (1.61/300000) × 2511 Å³/(ħc = 1973.3 eV Å) = 1.89 Mb, as 1 Å² is 100 Mb. The table's scale differs from the bands' by a constant, and on theirs that row is at 2.11 eV.

With the PAW file's arbitrary constant, the hole changes the energy by (-1318.172) − (-1344.521) = 26.348 eV, and the lowest empty level is at 2.095 eV. So on the scale with that constant, which isn't the photon's energy, the transitions begin at 28.444 eV. This site stands for Cl1, Cl5, Cl11, Cl18.

A hole in Cl21's 1s shell, on a 2×2×2 mesh. The settings with the hole are below, and then the last cycles without it and with it.

```
ENCUT = 450
LREAL = Auto
NBANDS = 361
ISMEAR = 0
SIGMA = 0.03
METAGGA = R2SCAN
ICORELEVEL = 2
CLNT = 1
CLN = 1
CLL = 0
CLZ = 1
NELECT = 696.0

       N       E                     dE             d eps       ncg     rms          rms(c)
DAV:   7    -0.134452442530E+04   -0.22289E-03   -0.93151E-04  6480   0.168E-01    0.445E-02
DAV:   8    -0.134452445670E+04   -0.31398E-04   -0.19987E-04  3900   0.646E-02
   1 F= -.13445245E+04 E0= -.13445245E+04  d E =-.606704E-18
the core state eigenenergies are
   1-  1s  -2777.5768  2s   -255.6116  2p   -194.5009

       N       E                     dE             d eps       ncg     rms          rms(c)
DAV:  12    -0.131754259928E+04   -0.61593E-03   -0.72257E-03  6375   0.185E-01    0.311E-01
DAV:  13    -0.131754266115E+04   -0.61871E-04   -0.21980E-04  5265   0.306E-02
   1 F= -.13175427E+04 E0= -.13175427E+04  d E =-.759647E-15
```

The transitions use 1800 bands on a 2×2×2 mesh, and are amplified 300000 times. These are VASP's rows round the strongest, with the energy in eV on its own scale and ε₂ along xx, yy and zz, cut of the off-diagonal columns, which aren't used:

```
   2754.940647410790      0.706202737810      0.020139566213      0.214242827378
   2754.963786167839      0.757947471389      0.028361265344      0.286258715748
   2754.986924924887      0.710746138389      0.034237015334      0.328316922261
   2755.010063681936      0.663391310315      0.037112139145      0.348782598781
   2755.033202438984      0.693040556625      0.039102094145      0.362431339124
   2755.056341196032      0.753699361261      0.042886505782      0.383428140317
   2755.079479953080      0.756812139813      0.047256866378      0.395963893658
   2755.102618710129      0.650936328839      0.047606292978      0.358881288288
   2755.125757467177      0.476167664114      0.042484348070      0.274629293911
   2755.148896224225      0.320745075664      0.033857729205      0.185213391200
   2755.172034981274      0.208175435829      0.023052258731      0.110633108957
   2755.195173738322      0.119054325335      0.012599127432      0.053881428954
   2755.218312495370      0.064197556225      0.006751368641      0.021280476606
```

In the strongest row the mean of xx, yy and zz is 0.4, so before any further broadening σ = 2755.1 eV × (0.4/300000) × 2511 Å³/(ħc = 1973.3 eV Å) = 0.468 Mb, as 1 Å² is 100 Mb. The table's scale differs from the bands' by a constant, and on theirs that row is at 3.86 eV.

With the PAW file's arbitrary constant, the hole changes the energy by (-1317.543) − (-1344.524) = 26.982 eV, and the lowest empty level is at 3.037 eV. So on the scale with that constant, which isn't the photon's energy, the transitions begin at 30.019 eV. This site stands for Cl21.

A hole in K1's 1s shell, on a 2×2×2 mesh. The settings with the hole are below, and then the last cycles without it and with it.

```
ENCUT = 450
LREAL = Auto
NBANDS = 362
ISMEAR = 0
SIGMA = 0.03
NELECT = 698.0
METAGGA = R2SCAN
ICORELEVEL = 2
CLNT = 2
CLN = 1
CLL = 0
CLZ = 1

       N       E                     dE             d eps       ncg     rms          rms(c)
DAV:   7    -0.134704104669E+04   -0.94908E-04   -0.21078E-03  7875   0.177E-01    0.606E-02
DAV:   8    -0.134704106071E+04   -0.14018E-04   -0.66447E-04  5790   0.115E-01
   1 F= -.13470411E+04 E0= -.13470411E+04  d E =-.178415E-11
the core state eigenenergies are
  49-  1s  -3553.5236  2s   -358.0338  2p   -284.9872

       N       E                     dE             d eps       ncg     rms          rms(c)
DAV:  23    -0.136386355003E+04    0.45517E-04   -0.84632E-04  6330   0.551E-02    0.315E-01
DAV:  24    -0.136386354959E+04    0.44581E-06   -0.62101E-05  3420   0.238E-02
   1 F= -.13638635E+04 E0= -.13638635E+04  d E =-.464704E-41
```

The transitions use 1800 bands on a 2×2×2 mesh, and are amplified 500000 times. These are VASP's rows round the strongest, with the energy in eV on its own scale and ε₂ along xx, yy and zz, cut of the off-diagonal columns, which aren't used:

```
   3532.688595054969      0.158459045575      0.124443549372      0.152721683926
   3532.713361634356      0.144426232548      0.123521996211      0.149165524281
   3532.738128213743      0.149901044897      0.115481839558      0.151041044033
   3532.762894793129      0.191000576161      0.103242931436      0.149633828507
   3532.787661372516      0.250103813086      0.105482752725      0.149053981733
   3532.812427951902      0.283948790516      0.133772287219      0.160993369988
   3532.837194531289      0.280250782055      0.169151624298      0.174620870200
   3532.861961110675      0.263243032700      0.178802874873      0.157487731878
   3532.886727690062      0.254645384732      0.163997438442      0.115083940952
   3532.911494269448      0.260016144370      0.154257238420      0.089489490709
   3532.936260848835      0.266501951487      0.159547231044      0.095154636173
   3532.961027428222      0.266510245815      0.170595971207      0.113282978691
   3532.985794007608      0.266149270901      0.181521832739      0.122769323739
```

In the strongest row the mean of xx, yy and zz is 0.208, so before any further broadening σ = 3532.8 eV × (0.208/500000) × 2511 Å³/(ħc = 1973.3 eV Å) = 0.187 Mb, as 1 Å² is 100 Mb. The table's scale differs from the bands' by a constant, and on theirs that row is at 8.63 eV.

With the PAW file's arbitrary constant, the hole changes the energy by (-1363.864) − (-1347.041) = -16.822 eV, and the lowest empty level is at 3.452 eV. So on the scale with that constant, which isn't the photon's energy, the transitions begin at -13.370 eV. This site stands for K1.

A hole in Zn1's 1s shell, on a 2×2×2 mesh. The settings with the hole are below, and then the last cycles without it and with it.

```
ENCUT = 450
LREAL = Auto
NBANDS = 361
ISMEAR = 0
SIGMA = 0.03
METAGGA = R2SCAN
ICORELEVEL = 2
CLNT = 3
CLN = 1
CLL = 0
CLZ = 1
NELECT = 696.0

       N       E                     dE             d eps       ncg     rms          rms(c)
DAV:   7    -0.134453632648E+04   -0.18394E-03   -0.85170E-04  6225   0.157E-01    0.503E-02
DAV:   8    -0.134453638557E+04   -0.59098E-04   -0.22017E-04  3990   0.684E-02
   1 F= -.13445364E+04 E0= -.13445364E+04  d E =-.613129E-18
the core state eigenenergies are
  51-  1s  -9584.3469  2s  -1174.4436  2p  -1021.3606  3s   -133.3435  3p    -86.7438

       N       E                     dE             d eps       ncg     rms          rms(c)
DAV:  14    -0.143925133697E+04    0.20839E-03   -0.57081E-04  6885   0.142E-01    0.741E-02
DAV:  15    -0.143925127164E+04    0.65326E-04   -0.76516E-04  7710   0.120E-01
   1 F= -.14392513E+04 E0= -.14392513E+04  d E =-.579606E-16
```

The transitions use 1800 bands on a 2×2×2 mesh, and are amplified 4e+06 times. These are VASP's rows round the strongest, with the energy in eV on its own scale and ε₂ along xx, yy and zz, cut of the off-diagonal columns, which aren't used:

```
   9529.464986471572      0.134758273823      0.282267937260      0.369449318788
   9529.489174891540      0.072846218806      0.215545642413      0.256463531495
   9529.513363311509      0.066984218402      0.324853519098      0.225577899340
   9529.537551731479      0.144359013482      0.516089645519      0.274951599941
   9529.561740151448      0.332438990295      0.675535324050      0.343014993317
   9529.585928571418      0.583098815103      0.844740007989      0.406309271757
   9529.610116991387      0.746488693885      1.055916537215      0.451116000546
   9529.634305411357      0.697473184054      1.115932367167      0.427205415895
   9529.658493831324      0.491598245727      0.929016799356      0.340031545927
   9529.682682251294      0.328511743936      0.711118270333      0.271092912384
   9529.706870671263      0.326151074202      0.630899469263      0.268275422206
   9529.731059091233      0.412802400059      0.625065184536      0.318592524304
   9529.755247511202      0.449996869068      0.592304491975      0.388494506844
```

In the strongest row the mean of xx, yy and zz is 0.751, so before any further broadening σ = 9529.6 eV × (0.751/4e+06) × 2511 Å³/(ħc = 1973.3 eV Å) = 0.228 Mb, as 1 Å² is 100 Mb. The table's scale differs from the bands' by a constant, and on theirs that row is at 4.67 eV.

With the PAW file's arbitrary constant, the hole changes the energy by (-1439.251) − (-1344.536) = -94.715 eV, and the lowest empty level is at 1.940 eV. So on the scale with that constant, which isn't the photon's energy, the transitions begin at -92.775 eV. This site stands for Zn1, Zn4.

A hole in Zn2's 1s shell, on a 2×2×2 mesh. The settings with the hole are below, and then the last cycles without it and with it.

```
ENCUT = 450
LREAL = Auto
NBANDS = 361
ISMEAR = 0
SIGMA = 0.03
METAGGA = R2SCAN
ICORELEVEL = 2
CLNT = 3
CLN = 1
CLL = 0
CLZ = 1
NELECT = 696.0

       N       E                     dE             d eps       ncg     rms          rms(c)
DAV:   7    -0.134453564009E+04   -0.17673E-03   -0.10047E-03  5895   0.175E-01    0.551E-02
DAV:   8    -0.134453572045E+04   -0.80354E-04   -0.27247E-04  4290   0.750E-02
   1 F= -.13445357E+04 E0= -.13445357E+04  d E =-.253594E-17
the core state eigenenergies are
  51-  1s  -9583.6898  2s  -1173.7902  2p  -1020.7071  3s   -132.6805  3p    -86.0803

       N       E                     dE             d eps       ncg     rms          rms(c)
DAV:  13    -0.143983705416E+04   -0.61468E-03   -0.56640E-03  6360   0.158E-01    0.117E-01
DAV:  14    -0.143983708911E+04   -0.34947E-04   -0.25196E-04  5295   0.643E-02
   1 F= -.14398371E+04 E0= -.14398371E+04  d E =-.323333E-20
```

The transitions use 1800 bands on a 2×2×2 mesh, and are amplified 4e+06 times. These are VASP's rows round the strongest, with the energy in eV on its own scale and ε₂ along xx, yy and zz, cut of the off-diagonal columns, which aren't used:

```
   9529.737154282480      0.165049777645      0.454905668791      0.056158054976
   9529.761347135571      0.195550331585      0.575742024332      0.072411356869
   9529.785539988659      0.227544559210      0.913022933753      0.109073906216
   9529.809732841750      0.278001666700      1.409980585333      0.152578446714
   9529.833925694838      0.327040194300      1.830437591767      0.185168769525
   9529.858118547927      0.339596608114      2.053214253799      0.204889856379
   9529.882311401017      0.328295571600      2.137395096034      0.224675685118
   9529.906504254106      0.315935015510      2.038610725691      0.236511537360
   9529.930697107196      0.279037459041      1.641572574993      0.216217908460
   9529.954889960285      0.209628193903      1.110387030527      0.176781845258
   9529.979082813375      0.149948351400      0.761792282671      0.157162003928
   9530.003275666464      0.139150859311      0.672691553190      0.164345173634
   9530.027468519553      0.176708226571      0.693492488864      0.181674401102
```

In the strongest row the mean of xx, yy and zz is 0.897, so before any further broadening σ = 9529.9 eV × (0.897/4e+06) × 2511 Å³/(ħc = 1973.3 eV Å) = 0.272 Mb, as 1 Å² is 100 Mb. The table's scale differs from the bands' by a constant, and on theirs that row is at 4.94 eV.

With the PAW file's arbitrary constant, the hole changes the energy by (-1439.837) − (-1344.536) = -95.301 eV, and the lowest empty level is at 2.444 eV. So on the scale with that constant, which isn't the photon's energy, the transitions begin at -92.857 eV. This site stands for Zn2, Zn6.

A hole in Zn3's 1s shell, on a 2×2×2 mesh. The settings with the hole are below, and then the last cycles without it and with it.

```
ENCUT = 450
LREAL = Auto
NBANDS = 361
ISMEAR = 0
SIGMA = 0.03
METAGGA = R2SCAN
ICORELEVEL = 2
CLNT = 3
CLN = 1
CLL = 0
CLZ = 1
NELECT = 696.0

       N       E                     dE             d eps       ncg     rms          rms(c)
DAV:   7    -0.134453603441E+04   -0.15362E-03   -0.76642E-04  5805   0.142E-01    0.498E-02
DAV:   8    -0.134453610017E+04   -0.65755E-04   -0.20768E-04  4110   0.703E-02
   1 F= -.13445361E+04 E0= -.13445361E+04  d E =-.936246E-18
the core state eigenenergies are
  51-  1s  -9583.9390  2s  -1174.0418  2p  -1020.9584  3s   -132.9383  3p    -86.3384

       N       E                     dE             d eps       ncg     rms          rms(c)
DAV:  13    -0.143956288628E+04   -0.44220E-03   -0.67255E-03  6390   0.165E-01    0.103E-01
DAV:  14    -0.143956280843E+04    0.77851E-04   -0.58360E-04  7590   0.133E-01
   1 F= -.14395628E+04 E0= -.14395628E+04  d E =-.146772E-15
```

The transitions use 1800 bands on a 2×2×2 mesh, and are amplified 4e+06 times. These are VASP's rows round the strongest, with the energy in eV on its own scale and ε₂ along xx, yy and zz, cut of the off-diagonal columns, which aren't used:

```
   9530.126862308096      0.143031224247      0.239347668910      0.490015821187
   9530.151057672336      0.218074238438      0.207520101340      0.509992871270
   9530.175253036574      0.403526508002      0.190166785350      0.551949212626
   9530.199448400812      0.811038604075      0.207447077294      0.713268873240
   9530.223643765050      1.472778160797      0.271648753436      1.093204866277
   9530.247839129288      2.106855396950      0.373674142596      1.552600497729
   9530.272034493528      2.278264555630      0.472241821456      1.701432235362
   9530.296229857766      1.994195590719      0.551756635796      1.365174544037
   9530.320425222004      1.633295394675      0.630824189132      0.846773745386
   9530.344620586242      1.357930730502      0.696946447074      0.492512955843
   9530.368815950480      1.160378195871      0.730141058429      0.361192116260
   9530.393011314720      1.070105302271      0.726205794608      0.372227263133
   9530.417206678958      1.012273250024      0.654692236641      0.444565822525
```

In the strongest row the mean of xx, yy and zz is 1.48, so before any further broadening σ = 9530.3 eV × (1.48/4e+06) × 2511 Å³/(ħc = 1973.3 eV Å) = 0.45 Mb, as 1 Å² is 100 Mb. The table's scale differs from the bands' by a constant, and on theirs that row is at 5.33 eV.

With the PAW file's arbitrary constant, the hole changes the energy by (-1439.563) − (-1344.536) = -95.027 eV, and the lowest empty level is at 2.239 eV. So on the scale with that constant, which isn't the photon's energy, the transitions begin at -92.787 eV. This site stands for Zn3.

A hole in Zn5's 1s shell, on a 2×2×2 mesh. The settings with the hole are below, and then the last cycles without it and with it.

```
ENCUT = 450
LREAL = Auto
NBANDS = 361
ISMEAR = 0
SIGMA = 0.03
METAGGA = R2SCAN
ICORELEVEL = 2
CLNT = 3
CLN = 1
CLL = 0
CLZ = 1
NELECT = 696.0

       N       E                     dE             d eps       ncg     rms          rms(c)
DAV:   7    -0.134453606957E+04   -0.16464E-03   -0.86412E-04  6075   0.155E-01    0.491E-02
DAV:   8    -0.134453614045E+04   -0.70881E-04   -0.23962E-04  4185   0.695E-02
   1 F= -.13445361E+04 E0= -.13445361E+04  d E =-.548195E-19
the core state eigenenergies are
  51-  1s  -9584.0638  2s  -1174.1651  2p  -1021.0819  3s   -133.0558  3p    -86.4556

       N       E                     dE             d eps       ncg     rms          rms(c)
DAV:  14    -0.143947065288E+04   -0.13435E-03   -0.98421E-04  6540   0.883E-02    0.721E-02
DAV:  15    -0.143947067418E+04   -0.21305E-04   -0.17554E-04  4200   0.104E-01
   1 F= -.14394707E+04 E0= -.14394707E+04  d E =-.453336E-22
```

The transitions use 1800 bands on a 2×2×2 mesh, and are amplified 4e+06 times. These are VASP's rows round the strongest, with the energy in eV on its own scale and ε₂ along xx, yy and zz, cut of the off-diagonal columns, which aren't used:

```
   9529.209492135546      0.306136383329      0.021646038025      0.958653294998
   9529.233682657701      0.331640487672      0.030677402598      0.822063332352
   9529.257873179855      0.355854162002      0.045783544842      0.779148020273
   9529.282063702010      0.429974091387      0.074781125196      1.010715961108
   9529.306254224166      0.552656159733      0.125888662081      1.497951492865
   9529.330444746320      0.669300932477      0.195068255981      1.916789023789
   9529.354635268475      0.740073946335      0.266776598980      1.861280401081
   9529.378825790631      0.811320957368      0.357210980480      1.410283916347
   9529.403016312785      0.917379874464      0.488649787634      1.026607229982
   9529.427206834940      0.955187568127      0.587031211513      0.849168970269
   9529.451397357094      0.838689783480      0.541991780771      0.673850259065
   9529.475587879249      0.655867511812      0.385135388296      0.440180715075
   9529.499778401405      0.575952397590      0.270336573786      0.303100487526
```

In the strongest row the mean of xx, yy and zz is 0.956, so before any further broadening σ = 9529.4 eV × (0.956/4e+06) × 2511 Å³/(ħc = 1973.3 eV Å) = 0.29 Mb, as 1 Å² is 100 Mb. The table's scale differs from the bands' by a constant, and on theirs that row is at 4.41 eV.

With the PAW file's arbitrary constant, the hole changes the energy by (-1439.471) − (-1344.536) = -94.935 eV, and the lowest empty level is at 2.133 eV. So on the scale with that constant, which isn't the photon's energy, the transitions begin at -92.802 eV. This site stands for Zn5.

A hole in Cs1's 1s shell, on a 2×2×2 mesh. The settings with the hole are below, and then the last cycles without it and with it.

```
ENCUT = 450
LREAL = Auto
NBANDS = 361
ISMEAR = 0
SIGMA = 0.03
METAGGA = R2SCAN
ICORELEVEL = 2
CLNT = 4
CLN = 1
CLL = 0
CLZ = 1
NELECT = 696.0

       N       E                     dE             d eps       ncg     rms          rms(c)
DAV:   7    -0.134621534241E+04   -0.22591E-03   -0.12596E-03  7245   0.157E-01    0.579E-02
DAV:   8    -0.134621538271E+04   -0.40300E-04   -0.26514E-04  4200   0.769E-02
   1 F= -.13462154E+04 E0= -.13462154E+04  d E =-.173873E-18
the core state eigenenergies are
  63-  1s -35916.8850  2s  -5656.9713  2p  -5080.6074  3s  -1182.8482  3p   -996.1991
       3d   -722.5654  4s   -223.2195  4p   -162.9485  4d    -74.6523

       N       E                     dE             d eps       ncg     rms          rms(c)
DAV:  24    -0.765878605622E+03    0.15140E-03   -0.64470E-04  6810   0.830E-02    0.515E-01
DAV:  25    -0.765878573361E+03    0.32260E-04   -0.38917E-04  5535   0.414E-02
   1 F= -.76587857E+03 E0= -.76587857E+03  d E =-.214171E-14
```

The transitions use 1800 bands on a 2×2×2 mesh, and are amplified 5e+07 times. These are VASP's rows round the strongest, with the energy in eV on its own scale and ε₂ along xx, yy and zz, cut of the off-diagonal columns, which aren't used:

```
  35800.202024632657      0.076292503389      0.182229523240      0.336150541942
  35800.226818921154      0.061578841299      0.204555021954      0.340239504034
  35800.251613209650      0.058676500431      0.222773537272      0.344415205302
  35800.276407498146      0.068286367558      0.246480490459      0.328524619086
  35800.301201786642      0.083787190299      0.281589836595      0.279744985556
  35800.325996075138      0.094796672313      0.316974834751      0.233605308382
  35800.350790363635      0.093935837749      0.341071120806      0.215857894145
  35800.375584652131      0.084007481611      0.343411678630      0.211087127915
  35800.400378940627      0.070952249488      0.320704446656      0.209158131210
  35800.425173229123      0.055582601100      0.287509025599      0.214915971869
  35800.449967517619      0.041158664809      0.262700647952      0.220336125525
  35800.474761806116      0.036959328330      0.250400914929      0.224795358812
  35800.499556094612      0.046457260650      0.245646067660      0.238082126283
```

In the strongest row the mean of xx, yy and zz is 0.217, so before any further broadening σ = 35800.4 eV × (0.217/5e+07) × 2511 Å³/(ħc = 1973.3 eV Å) = 0.0198 Mb, as 1 Å² is 100 Mb. The table's scale differs from the bands' by a constant, and on theirs that row is at 9.74 eV.

With the PAW file's arbitrary constant, the hole changes the energy by (-765.879) − (-1346.215) = 580.337 eV, and the lowest empty level is at 3.557 eV. So on the scale with that constant, which isn't the photon's energy, the transitions begin at 583.893 eV. This site stands for Cs1, Cs6.

A hole in Cs2's 1s shell, on a 2×2×2 mesh. The settings with the hole are below, and then the last cycles without it and with it.

```
ENCUT = 450
LREAL = Auto
NBANDS = 361
ISMEAR = 0
SIGMA = 0.03
METAGGA = R2SCAN
ICORELEVEL = 2
CLNT = 4
CLN = 1
CLL = 0
CLZ = 1
NELECT = 696.0

       N       E                     dE             d eps       ncg     rms          rms(c)
DAV:   7    -0.134621651460E+04   -0.21904E-03   -0.11864E-03  6690   0.146E-01    0.565E-02
DAV:   8    -0.134621657554E+04   -0.60942E-04   -0.23509E-04  3900   0.743E-02
   1 F= -.13462166E+04 E0= -.13462166E+04  d E =-.572456E-20
the core state eigenenergies are
  63-  1s -35916.8167  2s  -5656.9021  2p  -5080.5383  3s  -1182.7787  3p   -996.1296
       3d   -722.4958  4s   -223.1497  4p   -162.8786  4d    -74.5823

       N       E                     dE             d eps       ncg     rms          rms(c)
DAV:  24    -0.766061401896E+03    0.14548E-03   -0.65351E-04  6915   0.971E-02    0.509E-01
DAV:  25    -0.766061441848E+03   -0.39952E-04   -0.41924E-04  6150   0.425E-02
   1 F= -.76606144E+03 E0= -.76606144E+03  d E =-.492129E-16
```

The transitions use 1800 bands on a 2×2×2 mesh, and are amplified 5e+07 times. These are VASP's rows round the strongest, with the energy in eV on its own scale and ε₂ along xx, yy and zz, cut of the off-diagonal columns, which aren't used:

```
  35800.630623720870      0.145856200946      0.153238289626      0.153455425045
  35800.655416003130      0.131360496491      0.157957344165      0.145610616118
  35800.680208285390      0.109707943408      0.139382711776      0.131023506787
  35800.705000567643      0.106202069547      0.131158104856      0.136596239403
  35800.729792849903      0.117695572029      0.153615229315      0.164143302731
  35800.754585132163      0.126293912874      0.190115087428      0.192734256909
  35800.779377414416      0.126556096004      0.208535000281      0.204180586366
  35800.804169696676      0.128007478260      0.197294343244      0.191041276770
  35800.828961978928      0.138116920606      0.175443289181      0.160450785956
  35800.853754261188      0.151321363276      0.168948669251      0.136191016178
  35800.878546543448      0.156993677973      0.179144324370      0.138300588839
  35800.903338825701      0.153158267374      0.178695205165      0.159488222005
  35800.928131107961      0.143615743230      0.151836125064      0.173341884006
```

In the strongest row the mean of xx, yy and zz is 0.18, so before any further broadening σ = 35800.8 eV × (0.18/5e+07) × 2511 Å³/(ħc = 1973.3 eV Å) = 0.0164 Mb, as 1 Å² is 100 Mb. The table's scale differs from the bands' by a constant, and on theirs that row is at 10.17 eV.

With the PAW file's arbitrary constant, the hole changes the energy by (-766.061) − (-1346.217) = 580.155 eV, and the lowest empty level is at 3.411 eV. So on the scale with that constant, which isn't the photon's energy, the transitions begin at 583.566 eV. This site stands for Cs2.

A hole in Cs3's 1s shell, on a 2×2×2 mesh. The settings with the hole are below, and then the last cycles without it and with it.

```
ENCUT = 450
LREAL = Auto
NBANDS = 361
ISMEAR = 0
SIGMA = 0.03
METAGGA = R2SCAN
ICORELEVEL = 2
CLNT = 4
CLN = 1
CLL = 0
CLZ = 1
NELECT = 696.0

       N       E                     dE             d eps       ncg     rms          rms(c)
DAV:   7    -0.134621555588E+04   -0.21701E-03   -0.11299E-03  7005   0.153E-01    0.543E-02
DAV:   8    -0.134621559833E+04   -0.42453E-04   -0.24491E-04  4035   0.689E-02
   1 F= -.13462156E+04 E0= -.13462156E+04  d E =-.690302E-18
the core state eigenenergies are
  63-  1s -35916.9852  2s  -5657.0703  2p  -5080.7066  3s  -1182.9458  3p   -996.2968
       3d   -722.6631  4s   -223.3148  4p   -163.0436  4d    -74.7468

       N       E                     dE             d eps       ncg     rms          rms(c)
DAV:  23    -0.765839307720E+03    0.15061E-03   -0.14552E-03  7395   0.982E-02    0.221E-01
DAV:  24    -0.765839230321E+03    0.77399E-04   -0.48683E-04  5925   0.589E-02
   1 F= -.76583923E+03 E0= -.76583923E+03  d E =-.400784E-13
```

The transitions use 1800 bands on a 2×2×2 mesh, and are amplified 5e+07 times. These are VASP's rows round the strongest, with the energy in eV on its own scale and ε₂ along xx, yy and zz, cut of the off-diagonal columns, which aren't used:

```
  35800.216214251748      0.147105502945      0.125837877775      0.101620759173
  35800.241008466975      0.149637663289      0.125612123201      0.108344055097
  35800.265802682203      0.140471332736      0.101949868782      0.120844942904
  35800.290596897430      0.141429365505      0.079461718715      0.127435097838
  35800.315391112665      0.169023186208      0.072946950049      0.141746507146
  35800.340185327892      0.211565745644      0.075039847292      0.171296726833
  35800.364979543119      0.240077192843      0.074821641607      0.192204356489
  35800.389773758347      0.236173451667      0.070613882398      0.177652716165
  35800.414567973574      0.212075466927      0.068228086819      0.142192215192
  35800.439362188808      0.189268739932      0.073502319348      0.121465266206
  35800.464156404036      0.167950204440      0.083927141753      0.119946652758
  35800.488950619263      0.142741011219      0.089430582312      0.115512683848
  35800.513744834490      0.126018664595      0.085151732464      0.104381222220
```

In the strongest row the mean of xx, yy and zz is 0.169, so before any further broadening σ = 35800.4 eV × (0.169/5e+07) × 2511 Å³/(ħc = 1973.3 eV Å) = 0.0154 Mb, as 1 Å² is 100 Mb. The table's scale differs from the bands' by a constant, and on theirs that row is at 9.75 eV.

With the PAW file's arbitrary constant, the hole changes the energy by (-765.839) − (-1346.216) = 580.376 eV, and the lowest empty level is at 3.400 eV. So on the scale with that constant, which isn't the photon's energy, the transitions begin at 583.777 eV. This site stands for Cs3.

A hole in Cs4's 1s shell, on a 2×2×2 mesh. The settings with the hole are below, and then the last cycles without it and with it.

```
ENCUT = 450
LREAL = Auto
NBANDS = 361
ISMEAR = 0
SIGMA = 0.03
METAGGA = R2SCAN
ICORELEVEL = 2
CLNT = 4
CLN = 1
CLL = 0
CLZ = 1
NELECT = 696.0

       N       E                     dE             d eps       ncg     rms          rms(c)
DAV:   7    -0.134621483699E+04   -0.22677E-03   -0.11307E-03  6705   0.186E-01    0.520E-02
DAV:   8    -0.134621487732E+04   -0.40330E-04   -0.25465E-04  4080   0.673E-02
   1 F= -.13462149E+04 E0= -.13462149E+04  d E =-.136448E-17
the core state eigenenergies are
  63-  1s -35916.9652  2s  -5657.0504  2p  -5080.6867  3s  -1182.9257  3p   -996.2766
       3d   -722.6430  4s   -223.2941  4p   -163.0228  4d    -74.7258

       N       E                     dE             d eps       ncg     rms          rms(c)
DAV:  24    -0.765846640846E+03   -0.85614E-04   -0.64670E-04  6105   0.577E-02    0.258E-01
DAV:  25    -0.765846639357E+03    0.14897E-05   -0.64379E-05  3465   0.580E-02
   1 F= -.76584664E+03 E0= -.76584664E+03  d E =-.261247E-19
```

The transitions use 1800 bands on a 2×2×2 mesh, and are amplified 5e+07 times. These are VASP's rows round the strongest, with the energy in eV on its own scale and ε₂ along xx, yy and zz, cut of the off-diagonal columns, which aren't used:

```
  35799.717996204396      0.090143865245      0.148193669947      0.202404559292
  35799.742790232172      0.101090114147      0.169938330689      0.191735611007
  35799.767584259949      0.119246687793      0.179334633521      0.190950111631
  35799.792378287719      0.128378471879      0.198817120134      0.208250102481
  35799.817172315496      0.131250636206      0.249706247410      0.252641873069
  35799.841966343272      0.149720783403      0.305129770976      0.302405451356
  35799.866760371049      0.190238543895      0.322243383162      0.310201771860
  35799.891554398826      0.232449803122      0.298176805485      0.263103667589
  35799.916348426603      0.246698856167      0.254867270577      0.195748186121
  35799.941142454380      0.216332465193      0.209818651999      0.150161062849
  35799.965936482156      0.160990459301      0.188097352948      0.148967192849
  35799.990730509933      0.121558714751      0.212388758537      0.178722993033
  35800.015524537710      0.114593246765      0.268972275412      0.194182955773
```

In the strongest row the mean of xx, yy and zz is 0.274, so before any further broadening σ = 35799.9 eV × (0.274/5e+07) × 2511 Å³/(ħc = 1973.3 eV Å) = 0.025 Mb, as 1 Å² is 100 Mb. The table's scale differs from the bands' by a constant, and on theirs that row is at 9.25 eV.

With the PAW file's arbitrary constant, the hole changes the energy by (-765.847) − (-1346.215) = 580.368 eV, and the lowest empty level is at 3.360 eV. So on the scale with that constant, which isn't the photon's energy, the transitions begin at 583.728 eV. This site stands for Cs4.

A hole in Cs5's 1s shell, on a 2×2×2 mesh. The settings with the hole are below, and then the last cycles without it and with it.

```
ENCUT = 450
LREAL = Auto
NBANDS = 361
ISMEAR = 0
SIGMA = 0.03
METAGGA = R2SCAN
ICORELEVEL = 2
CLNT = 4
CLN = 1
CLL = 0
CLZ = 1
NELECT = 696.0

       N       E                     dE             d eps       ncg     rms          rms(c)
DAV:   7    -0.134621345455E+04   -0.22406E-03   -0.11723E-03  6750   0.139E-01    0.492E-02
DAV:   8    -0.134621349068E+04   -0.36132E-04   -0.25438E-04  4125   0.758E-02
   1 F= -.13462135E+04 E0= -.13462135E+04  d E =-.680595E-18
the core state eigenenergies are
  63-  1s -35917.0476  2s  -5657.1310  2p  -5080.7676  3s  -1183.0029  3p   -996.3539
       3d   -722.7206  4s   -223.3655  4p   -163.0935  4d    -74.7952

       N       E                     dE             d eps       ncg     rms          rms(c)
DAV:  25    -0.765644929042E+03    0.11769E-03   -0.26869E-04  4800   0.976E-02    0.118E-01
DAV:  26    -0.765644951038E+03   -0.21996E-04   -0.22015E-04  4545   0.351E-02
   1 F= -.76564495E+03 E0= -.76564495E+03  d E =-.379130E-25
```

The transitions use 1800 bands on a 2×2×2 mesh, and are amplified 5e+07 times. These are VASP's rows round the strongest, with the energy in eV on its own scale and ε₂ along xx, yy and zz, cut of the off-diagonal columns, which aren't used:

```
  35800.176939942656      0.204041511915      0.119006344251      0.076541310704
  35800.201736285002      0.193401262985      0.108325627771      0.091679157537
  35800.226532627348      0.191411019762      0.106212821119      0.109188141597
  35800.251328969687      0.196498400126      0.110400362656      0.119392144398
  35800.276125312033      0.210947998023      0.120210132305      0.120047618069
  35800.300921654380      0.232895516590      0.127644941302      0.113840941081
  35800.325717996726      0.253315741429      0.121290421502      0.106778348215
  35800.350514339065      0.259106940235      0.105300269010      0.107295735985
  35800.375310681411      0.242074448195      0.092608976278      0.114708006486
  35800.400107023757      0.213030255574      0.089788039500      0.117995598030
  35800.424903366104      0.193478126946      0.095349721499      0.112793645326
  35800.449699708442      0.192694327616      0.102558331001      0.107744799112
  35800.474496050789      0.200771282238      0.101696085254      0.110476942842
```

In the strongest row the mean of xx, yy and zz is 0.16, so before any further broadening σ = 35800.3 eV × (0.16/5e+07) × 2511 Å³/(ħc = 1973.3 eV Å) = 0.0146 Mb, as 1 Å² is 100 Mb. The table's scale differs from the bands' by a constant, and on theirs that row is at 9.71 eV.

With the PAW file's arbitrary constant, the hole changes the energy by (-765.645) − (-1346.213) = 580.569 eV, and the lowest empty level is at 3.543 eV. So on the scale with that constant, which isn't the photon's energy, the transitions begin at 584.111 eV. This site stands for Cs5.

### Cs2ZnCl4, a competing phase

Within 0.02 Å its space group is Pnma, and its cell of 28 atoms has these vectors in Å, which fix x, y and z: a₁ = (0.0000, -7.2814, 0.0000); a₂ = (-9.7307, 0.0000, 0.0000); a₃ = (0.0000, 0.0000, -12.6910). Each atom's number in VASP's tables for this cell (a supercell has its own), its site and its fractional coordinates are:

(This output is printed above, under “NMR shieldings of Cs6KTlZn6Au4Cl24, polymorph F1”.)

(This table is printed above, under “NMR shieldings of Cs6KTlZn6Au4Cl24, polymorph F1”.)

Its holes are made in a supercell of 56 atoms, in which a hole's images lie at least 12.2 Å away. The electron leaves the cell, whose charge a uniform background cancels.

With this electronic permittivity, from r²SCAN for independent particles, the images' energy is 0.592 eV.

(This output is printed above, under “Core-level photoemission of Cs6KTlZn6Au4Cl24, polymorph F1”.)

A hole in Cl1's 1s shell, on a 2×2×2 mesh. The settings with the hole are below, and then the last cycles without it and with it.

```
ENCUT = 450
LREAL = Auto
NBANDS = 241
ISMEAR = 0
SIGMA = 0.03
METAGGA = R2SCAN
ICORELEVEL = 2
CLNT = 1
CLN = 1
CLL = 0
CLZ = 1
NELECT = 464.0

       N       E                     dE             d eps       ncg     rms          rms(c)
DAV:   6    -0.774936281711E+03   -0.17866E-03   -0.95065E-04  4050   0.130E-01    0.359E-02
DAV:   7    -0.774936319168E+03   -0.37457E-04   -0.14433E-04  2250   0.631E-02
   1 F= -.77493632E+03 E0= -.77493632E+03  d E =-.333125E-25
the core state eigenenergies are
   1-  1s  -2777.0256  2s   -255.0477  2p   -193.9381

       N       E                     dE             d eps       ncg     rms          rms(c)
DAV:  14    -0.748438985780E+03    0.93804E-04   -0.51049E-04  3450   0.947E-02    0.386E-02
DAV:  15    -0.748438990436E+03   -0.46560E-05   -0.20713E-04  3060   0.691E-02
   1 F= -.74843899E+03 E0= -.74843899E+03  d E =-.266848E-23
```

The transitions use 1260 bands on a 3×3×2 mesh, and are amplified 300000 times. These are VASP's rows round the strongest, with the energy in eV on its own scale and ε₂ along xx, yy and zz, cut of the off-diagonal columns, which aren't used:

```
   2754.478206724250      0.045895207640      0.000000922639      0.002276586864
   2754.501282215008      0.165944306037      0.000007233290      0.008218819440
   2754.524357705766      0.491054063966      0.000037569879      0.024288878733
   2754.547433196524      1.232244427834      0.000129968607      0.060924140779
   2754.570508687282      2.490535692156      0.000301556197      0.123168886759
   2754.593584178040      3.762379782732      0.000473240472      0.186146887392
   2754.616659668798      4.049893303940      0.000506731554      0.200440216168
   2754.639735159555      3.036220652724      0.000372864126      0.150308917049
   2754.662810650313      1.567199585990      0.000189160216      0.077602410067
   2754.685886141071      0.552391041589      0.000066045430      0.027359417592
   2754.708961631829      0.131944573178      0.000015771173      0.006536984378
   2754.732037122586      0.021202370434      0.000002553183      0.001050773595
   2754.755112613344      0.002276953923      0.000000277685      0.000112881793
```

In the strongest row the mean of xx, yy and zz is 1.42, so before any further broadening σ = 2754.6 eV × (1.42/300000) × 1798 Å³/(ħc = 1973.3 eV Å) = 1.19 Mb, as 1 Å² is 100 Mb. The table's scale differs from the bands' by a constant, and on theirs that row is at 3.40 eV.

With the PAW file's arbitrary constant, the hole changes the energy by (-748.439) − (-774.936) = 26.497 eV, and the lowest empty level is at 3.328 eV. So on the scale with that constant, which isn't the photon's energy, the transitions begin at 29.826 eV. This site stands for Cl1.

A hole in Cl3's 1s shell, on a 2×2×2 mesh. The settings with the hole are below, and then the last cycles without it and with it.

```
ENCUT = 450
LREAL = Auto
NBANDS = 241
ISMEAR = 0
SIGMA = 0.03
METAGGA = R2SCAN
ICORELEVEL = 2
CLNT = 1
CLN = 1
CLL = 0
CLZ = 1
NELECT = 464.0

       N       E                     dE             d eps       ncg     rms          rms(c)
DAV:   6    -0.774935476060E+03   -0.17035E-03   -0.92689E-04  5100   0.145E-01    0.385E-02
DAV:   7    -0.774935527793E+03   -0.51733E-04   -0.16760E-04  3090   0.719E-02
   1 F= -.77493553E+03 E0= -.77493553E+03  d E =-.296145E-25
the core state eigenenergies are
   1-  1s  -2776.8516  2s   -254.8877  2p   -193.7769

       N       E                     dE             d eps       ncg     rms          rms(c)
DAV:  14    -0.748622531522E+03    0.93305E-04   -0.70758E-04  5400   0.949E-02    0.455E-02
DAV:  15    -0.748622534217E+03   -0.26952E-05   -0.29704E-04  4200   0.585E-02
   1 F= -.74862253E+03 E0= -.74862253E+03  d E =-.227353E-26
```

The transitions use 1260 bands on a 3×3×2 mesh, and are amplified 300000 times. These are VASP's rows round the strongest, with the energy in eV on its own scale and ε₂ along xx, yy and zz, cut of the off-diagonal columns, which aren't used:

```
   2754.695451189200      0.014395163855      0.045995237792      0.012556434313
   2754.718517919202      0.037405760129      0.119564934256      0.032617974000
   2754.741584649205      0.082230416551      0.262987001902      0.071487631383
   2754.764651379207      0.180801811286      0.578393323964      0.156149437907
   2754.787718109209      0.380235391887      1.216223945596      0.326321390392
   2754.810784839211      0.648005507159      2.072246906115      0.553911303453
   2754.833851569214      0.813539117918      2.601214493356      0.693737805833
   2754.856918299216      0.728973296172      2.330681908197      0.620537016700
   2754.879985029218      0.461120700966      1.474324336114      0.391906817613
   2754.903051759220      0.204125912730      0.652702695867      0.173219484579
   2754.926118489223      0.062557302626      0.200062571737      0.053009489122
   2754.949185219225      0.013114526434      0.041950781373      0.011099342721
   2754.972251949227      0.001859616976      0.005950228389      0.001572374893
```

In the strongest row the mean of xx, yy and zz is 1.37, so before any further broadening σ = 2754.8 eV × (1.37/300000) × 1798 Å³/(ħc = 1973.3 eV Å) = 1.15 Mb, as 1 Å² is 100 Mb. The table's scale differs from the bands' by a constant, and on theirs that row is at 3.62 eV.

With the PAW file's arbitrary constant, the hole changes the energy by (-748.623) − (-774.936) = 26.313 eV, and the lowest empty level is at 3.533 eV. So on the scale with that constant, which isn't the photon's energy, the transitions begin at 29.846 eV. This site stands for Cl2, Cl3.

A hole in Zn1's 1s shell, on a 2×2×2 mesh. The settings with the hole are below, and then the last cycles without it and with it.

```
ENCUT = 450
LREAL = Auto
NBANDS = 241
ISMEAR = 0
SIGMA = 0.03
METAGGA = R2SCAN
ICORELEVEL = 2
CLNT = 2
CLN = 1
CLL = 0
CLZ = 1
NELECT = 464.0

       N       E                     dE             d eps       ncg     rms          rms(c)
DAV:   7    -0.774946728612E+03   -0.10008E-03   -0.21636E-04  2775   0.710E-02    0.138E-02
DAV:   8    -0.774946726191E+03    0.24201E-05   -0.48401E-05  1905   0.535E-02
   1 F= -.77494673E+03 E0= -.77494673E+03  d E =-.123030E-10
the core state eigenenergies are
  33-  1s  -9583.7908  2s  -1173.9056  2p  -1020.8212  3s   -132.7971  3p    -86.1969

       N       E                     dE             d eps       ncg     rms          rms(c)
DAV:  12    -0.870205958885E+03   -0.26168E-03   -0.20134E-03  3915   0.158E-01    0.833E-02
DAV:  13    -0.870205914827E+03    0.44059E-04   -0.45106E-04  3540   0.570E-02
   1 F= -.87020591E+03 E0= -.87020591E+03  d E =-.580666E-14
```

The transitions use 1260 bands on a 3×3×2 mesh, and are amplified 4e+06 times. These are VASP's rows round the strongest, with the energy in eV on its own scale and ε₂ along xx, yy and zz, cut of the off-diagonal columns, which aren't used:

```
   9529.702992536049      0.257330477444      0.146238588905      0.307309925361
   9529.727190029531      0.474336459632      0.163108282273      0.691027031680
   9529.751387523012      0.721021441174      0.192689613342      1.271697093957
   9529.775585016496      1.041000982974      0.342091663482      2.169857539294
   9529.799782509977      1.523833426021      0.674061674627      3.500786474369
   9529.823980003459      1.962730709472      1.195058112983      4.666299511463
   9529.848177496940      1.902853204706      1.897976692771      4.568913121273
   9529.872374990424      1.317246944025      2.819415878837      3.199254073649
   9529.896572483905      0.689193725280      3.984958181329      1.747989960876
   9529.920769977387      0.327643081063      4.978762540145      0.951471225037
   9529.944967470869      0.169917391273      4.895664300642      0.616629128580
   9529.969164964352      0.100676106650      3.474031676878      0.409961623769
   9529.993362457833      0.109614589774      1.699814901278      0.277693378669
```

In the strongest row the mean of xx, yy and zz is 2.79, so before any further broadening σ = 9529.8 eV × (2.79/4e+06) × 1798 Å³/(ħc = 1973.3 eV Å) = 0.606 Mb, as 1 Å² is 100 Mb. The table's scale differs from the bands' by a constant, and on theirs that row is at 4.90 eV.

With the PAW file's arbitrary constant, the hole changes the energy by (-870.206) − (-774.947) = -95.259 eV, and the lowest empty level is at 2.580 eV. So on the scale with that constant, which isn't the photon's energy, the transitions begin at -92.679 eV. This site stands for Zn1.

A hole in Cs1's 1s shell, on a 2×2×2 mesh. The settings with the hole are below, and then the last cycles without it and with it.

```
ENCUT = 450
LREAL = Auto
NBANDS = 241
ISMEAR = 0
SIGMA = 0.03
METAGGA = R2SCAN
ICORELEVEL = 2
CLNT = 3
CLN = 1
CLL = 0
CLZ = 1
NELECT = 464.0

       N       E                     dE             d eps       ncg     rms          rms(c)
DAV:   7    -0.776622339005E+03   -0.58500E-04   -0.18657E-04  2400   0.816E-02    0.284E-02
DAV:   8    -0.776622339391E+03   -0.38565E-06   -0.82950E-05  2295   0.491E-02
   1 F= -.77662234E+03 E0= -.77662234E+03  d E =-.114437E-10
the core state eigenenergies are
  41-  1s -35917.4576  2s  -5657.5385  2p  -5081.1754  3s  -1183.4057  3p   -996.7567
       3d   -723.1240  4s   -223.7604  4p   -163.4876  4d    -75.1873

       N       E                     dE             d eps       ncg     rms          rms(c)
DAV:   4    -0.195703767960E+03   -0.20410E-05   -0.22762E-06  1800   0.100E-02    0.267E-02
DAV:   5    -0.195703768136E+03   -0.17614E-06   -0.87058E-07  1800   0.203E-03
   1 F= -.19570377E+03 E0= -.19570377E+03  d E =-.105959E-25
```

The transitions use 1260 bands on a 3×3×2 mesh, and are amplified 5e+07 times. These are VASP's rows round the strongest, with the energy in eV on its own scale and ε₂ along xx, yy and zz, cut of the off-diagonal columns, which aren't used:

```
  35796.582517535848      0.160418708605      0.056272088951      0.072267926008
  35796.607313027933      0.205196949861      0.065517589770      0.098208254418
  35796.632108520011      0.210390194795      0.082027903071      0.127516905969
  35796.656904012088      0.198806058316      0.132431638135      0.181728088262
  35796.681699504174      0.206797366670      0.211386255855      0.254368324852
  35796.706494996251      0.239565088278      0.280712942463      0.294382786794
  35796.731290488337      0.270806040307      0.317264556736      0.274679217222
  35796.756085980414      0.269719007977      0.319844452109      0.229510052329
  35796.780881472499      0.235275976431      0.291485767089      0.199958132913
  35796.805676964577      0.191315572409      0.251888553602      0.198301026758
  35796.830472456662      0.150372323836      0.221056110923      0.225279412098
  35796.855267948740      0.118776796236      0.202053107496      0.280377277342
  35796.880063440825      0.109577280584      0.192047598600      0.355097718017
```

In the strongest row the mean of xx, yy and zz is 0.288, so before any further broadening σ = 35796.7 eV × (0.288/5e+07) × 1798 Å³/(ħc = 1973.3 eV Å) = 0.0188 Mb, as 1 Å² is 100 Mb. The table's scale differs from the bands' by a constant, and on theirs that row is at 6.12 eV.

With the PAW file's arbitrary constant, the hole changes the energy by (-195.704) − (-776.622) = 580.919 eV, and the lowest empty level is at 3.960 eV. So on the scale with that constant, which isn't the photon's energy, the transitions begin at 584.879 eV. This site stands for Cs1.

A hole in Cs2's 1s shell, on a 2×2×2 mesh. The settings with the hole are below, and then the last cycles without it and with it.

```
ENCUT = 450
LREAL = Auto
NBANDS = 241
ISMEAR = 0
SIGMA = 0.03
METAGGA = R2SCAN
ICORELEVEL = 2
CLNT = 3
CLN = 1
CLL = 0
CLZ = 1
NELECT = 464.0

       N       E                     dE             d eps       ncg     rms          rms(c)
DAV:   7    -0.776626159660E+03   -0.70324E-04   -0.23393E-04  2520   0.705E-02    0.298E-02
DAV:   8    -0.776626152907E+03    0.67527E-05   -0.77967E-05  2145   0.580E-02
   1 F= -.77662615E+03 E0= -.77662615E+03  d E =-.297752E-25
the core state eigenenergies are
  41-  1s -35916.9854  2s  -5657.0713  2p  -5080.7075  3s  -1182.9480  3p   -996.2990
       3d   -722.6652  4s   -223.3190  4p   -163.0479  4d    -74.7516

       N       E                     dE             d eps       ncg     rms          rms(c)
DAV:   4    -0.196284143017E+03   -0.21037E-05   -0.29339E-06  1800   0.119E-02    0.415E-03
DAV:   5    -0.196284143038E+03   -0.21122E-07   -0.84722E-07  1800   0.204E-03
   1 F= -.19628414E+03 E0= -.19628414E+03  d E =-.126878E-11
```

The transitions use 1260 bands on a 3×3×2 mesh, and are amplified 5e+07 times. These are VASP's rows round the strongest, with the energy in eV on its own scale and ε₂ along xx, yy and zz, cut of the off-diagonal columns, which aren't used:

```
  35800.809097965146      0.380043174754      0.241381629291      0.284481707119
  35800.833888569068      0.331315358286      0.203988437548      0.344266861653
  35800.858679172990      0.314588791774      0.182218039201      0.382819392528
  35800.883469776913      0.329148190822      0.185379734808      0.391718944720
  35800.908260380835      0.392954126027      0.191786512605      0.375882047084
  35800.933050984757      0.517006988237      0.196268880314      0.371738211448
  35800.957841588679      0.625528321150      0.196037520548      0.384308891675
  35800.982632192594      0.624330294843      0.178551791138      0.378017990725
  35801.007422796516      0.519570148370      0.156155254571      0.342295486419
  35801.032213400438      0.390404740593      0.153290055111      0.291244226445
  35801.057004004360      0.300385738924      0.167833601938      0.250839976142
  35801.081794608283      0.252769873509      0.175874412197      0.240016738106
  35801.106585212205      0.225043948105      0.165801290522      0.251000309679
```

In the strongest row the mean of xx, yy and zz is 0.402, so before any further broadening σ = 35801.0 eV × (0.402/5e+07) × 1798 Å³/(ħc = 1973.3 eV Å) = 0.0262 Mb, as 1 Å² is 100 Mb. The table's scale differs from the bands' by a constant, and on theirs that row is at 10.35 eV.

With the PAW file's arbitrary constant, the hole changes the energy by (-196.284) − (-776.626) = 580.342 eV, and the lowest empty level is at 4.175 eV. So on the scale with that constant, which isn't the photon's energy, the transitions begin at 584.517 eV. This site stands for Cs2.

### ZnCl2, a competing phase

Within 0.02 Å its space group is P42/nmc, and its cell of 6 atoms has these vectors in Å, which fix x, y and z: a₁ = (3.6578, 0.0000, 0.0000); a₂ = (0.0000, 3.6578, 0.0000); a₃ = (0.0000, 0.0000, 10.5681). Each atom's number in VASP's tables for this cell (a supercell has its own), its site and its fractional coordinates are:

```
  1 Cl1   0.00000 0.50000 0.12787
  2 Cl1   0.50000 0.00000 0.37213
  3 Cl1   0.50000 0.00000 0.87213
  4 Cl1   0.00000 0.50000 0.62787
  5 Zn1   0.50000 0.50000 0.00000
  6 Zn1   0.00000 0.00000 0.50000
```

| Site | Atoms in the cell | Neighbours (within 1.2 times either atom's nearest, as they are or scaled by covalent radii, with no atom but hydrogen between; a cation among anions lists only those) |
| --- | --- | --- |
| Cl1 | 4 | 2 Zn at 2.27 Å |
| Zn1 | 2 | 4 Cl at 2.27 Å |

Its holes are made in a supercell of 48 atoms, in which a hole's images lie at least 10.3 Å away. The electron leaves the cell, whose charge a uniform background cancels.

With this electronic permittivity, from r²SCAN for independent particles, the images' energy is 0.601 eV.

(This output is printed above, under “Core-level photoemission of Cs6KTlZn6Au4Cl24, polymorph F1”.)

A hole in Cl1's 1s shell, on a 2×2×2 mesh. The settings with the hole are below, and then the last cycles without it and with it.

```
ENCUT = 450
LREAL = Auto
NBANDS = 216
ISMEAR = 0
SIGMA = 0.03
METAGGA = R2SCAN
ICORELEVEL = 2
CLNT = 1
CLN = 1
CLL = 0
CLZ = 1
NELECT = 416.0

       N       E                     dE             d eps       ncg     rms          rms(c)
DAV:   8    -0.401013517732E+03   -0.13026E-03   -0.14341E-04  2745   0.483E-02    0.216E-02
DAV:   9    -0.401013525961E+03   -0.82288E-05   -0.37458E-05  2160   0.269E-02
   1 F= -.40101353E+03 E0= -.40101353E+03  d E =-.285261E-15
the core state eigenenergies are
   1-  1s  -2777.1797  2s   -255.1977  2p   -194.0885

       N       E                     dE             d eps       ncg     rms          rms(c)
DAV:  13    -0.374570217471E+03    0.63406E-05   -0.17413E-03  4560   0.144E-01    0.859E-02
DAV:  14    -0.374570231976E+03   -0.14505E-04   -0.17363E-04  3390   0.113E-01
   1 F= -.37457023E+03 E0= -.37457023E+03  d E =-.430589E-16
```

The transitions use 900 bands on a 3×3×3 mesh, and are amplified 300000 times. These are VASP's rows round the strongest, with the energy in eV on its own scale and ε₂ along xx, yy and zz, cut of the off-diagonal columns, which aren't used:

```
   2755.336043599281      0.023261607303      0.000008374102      0.000934631824
   2755.359261405664      0.148259684524      0.000055133817      0.005422434972
   2755.382479212048      0.647926079689      0.000252938396      0.021033567525
   2755.405697018432      1.976402201978      0.000826084047      0.055407451092
   2755.428914824816      4.299332953251      0.001963184298      0.101458897086
   2755.452132631199      6.818914068722      0.003448632943      0.133112734689
   2755.475350437583      8.019599042332      0.004488904041      0.128869447298
   2755.498568243967      7.059488377205      0.004280766150      0.093444510935
   2755.521786050351      4.765612226150      0.002942784438      0.050411267220
   2755.545003856735      2.812795160620      0.001454402942      0.020194296929
   2755.568221663118      1.943272667970      0.000546993417      0.008812837718
   2755.591439469502      1.569638988569      0.000192287076      0.017215733270
   2755.614657275886      1.056370782851      0.000078858247      0.052278150850
```

In the strongest row the mean of xx, yy and zz is 2.72, so before any further broadening σ = 2755.5 eV × (2.72/300000) × 1131 Å³/(ħc = 1973.3 eV Å) = 1.43 Mb, as 1 Å² is 100 Mb. The table's scale differs from the bands' by a constant, and on theirs that row is at 4.26 eV.

With the PAW file's arbitrary constant, the hole changes the energy by (-374.570) − (-401.014) = 26.443 eV, and the lowest empty level is at 3.319 eV. So on the scale with that constant, which isn't the photon's energy, the transitions begin at 29.762 eV. This site stands for Cl1.

A hole in Zn1's 1s shell, on a 2×2×2 mesh. The settings with the hole are below, and then the last cycles without it and with it.

```
ENCUT = 450
LREAL = Auto
NBANDS = 216
ISMEAR = 0
SIGMA = 0.03
METAGGA = R2SCAN
ICORELEVEL = 2
CLNT = 2
CLN = 1
CLL = 0
CLZ = 1
NELECT = 416.0

       N       E                     dE             d eps       ncg     rms          rms(c)
DAV:   7    -0.401027456103E+03   -0.16338E-03   -0.51058E-04  3795   0.206E-01    0.315E-02
DAV:   8    -0.401027492674E+03   -0.36571E-04   -0.13746E-04  2625   0.884E-02
   1 F= -.40102749E+03 E0= -.40102749E+03  d E =-.432963E-16
the core state eigenenergies are
  33-  1s  -9583.7864  2s  -1173.8845  2p  -1020.8015  3s   -132.7780  3p    -86.1778

       N       E                     dE             d eps       ncg     rms          rms(c)
DAV:  14    -0.496406043771E+03    0.48224E-04   -0.74124E-04  4140   0.115E-01    0.262E-01
DAV:  15    -0.496406012301E+03    0.31470E-04   -0.63295E-05  2220   0.321E-02
   1 F= -.49640601E+03 E0= -.49640601E+03  d E =-.857314E-21
```

The transitions use 900 bands on a 3×3×3 mesh, and are amplified 4e+06 times. These are VASP's rows round the strongest, with the energy in eV on its own scale and ε₂ along xx, yy and zz, cut of the off-diagonal columns, which aren't used:

```
   9530.502213938444      2.073358971069      1.931425798716      0.859718031601
   9530.526410838569      2.355324676911      2.012447086136      0.720319996582
   9530.550607738694      3.119965014929      2.722434257632      0.736826227151
   9530.574804638820      4.207334102166      3.872025130051      0.936325764813
   9530.599001538945      5.183613220729      4.962163379648      1.204001507870
   9530.623198439069      5.763173974151      5.685713151713      1.397503923305
   9530.647395339194      5.717511218538      5.826123101687      1.475544004100
   9530.671592239320      4.897064214861      5.121891524773      1.425381848400
   9530.695789139445      3.535903380057      3.748582501143      1.190349323284
   9530.719986039570      2.191581741997      2.362088257128      0.862533539065
   9530.744182939694      1.378852721947      1.496999392121      0.708854185521
   9530.768379839819      1.166270120086      1.211096038685      0.843048674449
   9530.792576739945      1.172855782816      1.163013631742      1.172681766607
```

In the strongest row the mean of xx, yy and zz is 4.34, so before any further broadening σ = 9530.6 eV × (4.34/4e+06) × 1131 Å³/(ħc = 1973.3 eV Å) = 0.593 Mb, as 1 Å² is 100 Mb. The table's scale differs from the bands' by a constant, and on theirs that row is at 5.70 eV.

With the PAW file's arbitrary constant, the hole changes the energy by (-496.406) − (-401.027) = -95.379 eV, and the lowest empty level is at 2.748 eV. So on the scale with that constant, which isn't the photon's energy, the transitions begin at -92.630 eV. This site stands for Zn1.

### Cs3Tl2Cl9, a competing phase

Within 0.02 Å its space group is R-3c, and its cell of 28 atoms has these vectors in Å, which fix x, y and z: a₁ = (6.3761, 3.6813, 6.0357); a₂ = (-6.3761, 3.6813, 6.0357); a₃ = (0.0000, -7.3625, 6.0357). Each atom's number in VASP's tables for this cell (a supercell has its own), its site and its fractional coordinates are:

(This output is printed above, under “NMR shieldings of Cs6KTlZn6Au4Cl24, polymorph F1”.)

(This table is printed above, under “NMR shieldings of Cs6KTlZn6Au4Cl24, polymorph F1”.)

Its holes are made in a supercell of 56 atoms, in which a hole's images lie at least 12.8 Å away. The electron leaves the cell, whose charge a uniform background cancels.

With this electronic permittivity, from r²SCAN for independent particles, the images' energy is 0.481 eV.

(This output is printed above, under “Core-level photoemission of Cs6KTlZn6Au4Cl24, polymorph F1”.)

A hole in Cl1's 1s shell, on a 2×2×2 mesh. The settings with the hole are below, and then the last cycles without it and with it.

```
ENCUT = 450
LREAL = Auto
NBANDS = 201
ISMEAR = 0
SIGMA = 0.03
METAGGA = R2SCAN
ICORELEVEL = 2
CLNT = 1
CLN = 1
CLL = 0
CLZ = 1
NELECT = 384.0

       N       E                     dE             d eps       ncg     rms          rms(c)
DAV:   5    -0.102871476640E+04   -0.87310E-04   -0.90308E-04  3210   0.640E-02    0.580E-02
DAV:   6    -0.102871480414E+04   -0.37743E-04   -0.82850E-05  1530   0.225E-02
   1 F= -.10287148E+04 E0= -.10287148E+04  d E =-.470899E-17
the core state eigenenergies are
   1-  1s  -2776.5498  2s   -254.5873  2p   -193.4767

       N       E                     dE             d eps       ncg     rms          rms(c)
DAV:  13    -0.100335118850E+04    0.26184E-04   -0.68142E-04  2805   0.510E-02    0.566E-02
DAV:  14    -0.100335116762E+04    0.20879E-04   -0.16368E-04  2055   0.440E-02
   1 F= -.10033512E+04 E0= -.10033512E+04  d E =-.778008E-12
```

The transitions use 1200 bands on a 3×3×2 mesh, and are amplified 300000 times. These are VASP's rows round the strongest, with the energy in eV on its own scale and ε₂ along xx, yy and zz, cut of the off-diagonal columns, which aren't used:

```
   2752.622016306199      0.000007402910      0.000000167753      0.017709743287
   2752.645018013909      0.000059100187      0.000000752614      0.073122840087
   2752.668019721618      0.000331971232      0.000002718760      0.240387014433
   2752.691021429328      0.001428650542      0.000007706028      0.629755414499
   2752.714023137037      0.005222637771      0.000016179529      1.251593814403
   2752.737024844747      0.016456059106      0.000024012943      1.787902892996
   2752.760026552457      0.040717780357      0.000024537335      1.773365680865
   2752.783028260166      0.072514491061      0.000017062892      1.199756204968
   2752.806029967875      0.092733093947      0.000008349446      0.548634757529
   2752.829031675585      0.104152726574      0.000005420775      0.168686185700
   2752.852033383295      0.165931697807      0.000015544498      0.034915491903
   2752.875035091004      0.370504429688      0.000051949530      0.005520761189
   2752.898036798714      0.763285624901      0.000121061085      0.002267064067
```

In the strongest row the mean of xx, yy and zz is 0.605, so before any further broadening σ = 2752.8 eV × (0.605/300000) × 1700 Å³/(ħc = 1973.3 eV Å) = 0.478 Mb, as 1 Å² is 100 Mb. The table's scale differs from the bands' by a constant, and on theirs that row is at 1.54 eV.

With the PAW file's arbitrary constant, the hole changes the energy by (-1003.351) − (-1028.715) = 25.364 eV, and the lowest empty level is at 1.477 eV. So on the scale with that constant, which isn't the photon's energy, the transitions begin at 26.841 eV. This site stands for Cl1.

A hole in Cl2's 1s shell, on a 2×2×2 mesh. The settings with the hole are below, and then the last cycles without it and with it.

```
ENCUT = 450
LREAL = Auto
NBANDS = 201
ISMEAR = 0
SIGMA = 0.03
METAGGA = R2SCAN
ICORELEVEL = 2
CLNT = 1
CLN = 1
CLL = 0
CLZ = 1
NELECT = 384.0

       N       E                     dE             d eps       ncg     rms          rms(c)
DAV:   5    -0.102871381903E+04   -0.84671E-04   -0.88546E-04  4290   0.624E-02    0.607E-02
DAV:   6    -0.102871385965E+04   -0.40621E-04   -0.79049E-05  2040   0.219E-02
   1 F= -.10287139E+04 E0= -.10287139E+04  d E =-.419979E-17
the core state eigenenergies are
   1-  1s  -2776.3552  2s   -254.3881  2p   -193.2778

       N       E                     dE             d eps       ncg     rms          rms(c)
DAV:  13    -0.100342221839E+04    0.57454E-04   -0.45569E-04  3495   0.508E-02    0.398E-02
DAV:  14    -0.100342220917E+04    0.92221E-05   -0.11354E-04  2610   0.334E-02
   1 F= -.10034222E+04 E0= -.10034222E+04  d E =-.700217E-16
```

The transitions use 1200 bands on a 3×3×2 mesh, and are amplified 300000 times. These are VASP's rows round the strongest, with the energy in eV on its own scale and ε₂ along xx, yy and zz, cut of the off-diagonal columns, which aren't used:

```
   2752.347793249010      0.005103341079      0.016837518722      0.004697892575
   2752.370791276568      0.022062071830      0.072654984562      0.020179753302
   2752.393789304126      0.073085425588      0.240089757443      0.066202455183
   2752.416787331684      0.192798091080      0.631827952615      0.172792776360
   2752.439785359242      0.398999568005      1.305456053137      0.354669635549
   2752.462783386800      0.615151254420      2.011076187668      0.544148325839
   2752.485781414358      0.673415436566      2.200885706940      0.594155699234
   2752.508779441916      0.508669057647      1.662236112041      0.448129783557
   2752.531777469474      0.261505303069      0.854441617795      0.230117365549
   2752.554775497032      0.090942155502      0.297087202023      0.079935352854
   2752.577773524590      0.021326013988      0.069648646993      0.018721858515
   2752.600771552148      0.003363742150      0.010982082696      0.002949138405
   2752.623769579706      0.000355902568      0.001161552259      0.000311624040
```

In the strongest row the mean of xx, yy and zz is 1.16, so before any further broadening σ = 2752.5 eV × (1.16/300000) × 1700 Å³/(ħc = 1973.3 eV Å) = 0.914 Mb, as 1 Å² is 100 Mb. The table's scale differs from the bands' by a constant, and on theirs that row is at 1.27 eV.

With the PAW file's arbitrary constant, the hole changes the energy by (-1003.422) − (-1028.714) = 25.292 eV, and the lowest empty level is at 1.209 eV. So on the scale with that constant, which isn't the photon's energy, the transitions begin at 26.500 eV. This site stands for Cl2.

A hole in Cs1's 1s shell, on a 2×2×2 mesh. The settings with the hole are below, and then the last cycles without it and with it.

```
ENCUT = 450
LREAL = Auto
NBANDS = 201
ISMEAR = 0
SIGMA = 0.03
METAGGA = R2SCAN
ICORELEVEL = 2
CLNT = 2
CLN = 1
CLL = 0
CLZ = 1
NELECT = 384.0

       N       E                     dE             d eps       ncg     rms          rms(c)
DAV:   5    -0.103040080057E+04    0.26474E-03   -0.14060E-03  3165   0.917E-02    0.103E-01
DAV:   6    -0.103040078029E+04    0.20286E-04   -0.44149E-04  2715   0.458E-02
   1 F= -.10304008E+04 E0= -.10304008E+04  d E =-.388301E-17
the core state eigenenergies are
  37-  1s -35916.3873  2s  -5656.4680  2p  -5080.1050  3s  -1182.3357  3p   -995.6866
       3d   -722.0539  4s   -222.6911  4p   -162.4184  4d    -74.1183

       N       E                     dE             d eps       ncg     rms          rms(c)
DAV:   4    -0.450662587915E+03   -0.49813E-06   -0.48437E-07  1530   0.257E-03    0.248E-03
DAV:   5    -0.450662587984E+03   -0.68943E-07   -0.32161E-07  1530   0.135E-03
   1 F= -.45066259E+03 E0= -.45066259E+03  d E =-.486366E-26
```

The transitions use 1200 bands on a 3×3×2 mesh, and are amplified 5e+07 times. These are VASP's rows round the strongest, with the energy in eV on its own scale and ε₂ along xx, yy and zz, cut of the off-diagonal columns, which aren't used:

```
  35800.566200450085      0.181665720971      0.210788345656      0.268857639234
  35800.590990403667      0.212947622815      0.208999575156      0.262184982950
  35800.615780357250      0.247549381005      0.227942353221      0.255047974083
  35800.640570310832      0.301804878104      0.258716069802      0.270751608983
  35800.665360264422      0.386333613804      0.283592086755      0.315354096621
  35800.690150218004      0.465339011517      0.302301330581      0.360258774906
  35800.714940171587      0.508379796689      0.318406432118      0.391727104175
  35800.739730125169      0.499379761780      0.315113655263      0.403176882883
  35800.764520078752      0.440151020902      0.278309292798      0.379351832623
  35800.789310032334      0.376505457152      0.226925406776      0.329506335261
  35800.814099985917      0.329891808775      0.197979645696      0.274999037793
  35800.838889939507      0.277313367380      0.209521223138      0.236937549895
  35800.863679893089      0.225227309155      0.230838832061      0.234986066344
```

In the strongest row the mean of xx, yy and zz is 0.406, so before any further broadening σ = 35800.7 eV × (0.406/5e+07) × 1700 Å³/(ħc = 1973.3 eV Å) = 0.0251 Mb, as 1 Å² is 100 Mb. The table's scale differs from the bands' by a constant, and on theirs that row is at 10.10 eV.

With the PAW file's arbitrary constant, the hole changes the energy by (-450.663) − (-1030.401) = 579.738 eV, and the lowest empty level is at 2.038 eV. So on the scale with that constant, which isn't the photon's energy, the transitions begin at 581.776 eV. This site stands for Cs1.

### CsAuCl4, a competing phase

Within 0.02 Å its space group is C2/c, and its cell of 12 atoms has these vectors in Å, which fix x, y and z: a₁ = (0.0000, -6.1605, 0.0000); a₂ = (-6.6598, 3.0802, 0.2190); a₃ = (2.7574, 0.0000, -8.9086). Each atom's number in VASP's tables for this cell (a supercell has its own), its site and its fractional coordinates are:

(This output is printed above, under “NMR shieldings of Cs6KTlZn6Au4Cl24, polymorph F1”.)

(This table is printed above, under “NMR shieldings of Cs6KTlZn6Au4Cl24, polymorph F1”.)

Its holes are made in a supercell of 36 atoms, in which a hole's images lie at least 10.0 Å away. The electron leaves the cell, whose charge a uniform background cancels.

With this electronic permittivity, from r²SCAN for independent particles, the images' energy is 0.496 eV.

(This output is printed above, under “Core-level photoemission of Cs6KTlZn6Au4Cl24, polymorph F1”.)

A hole in Cl1's 1s shell, on a 3×3×2 mesh. The settings with the hole are below, and then the last cycles without it and with it.

```
ENCUT = 450
LREAL = Auto
NBANDS = 152
ISMEAR = 0
SIGMA = 0.03
METAGGA = R2SCAN
ICORELEVEL = 2
CLNT = 1
CLN = 1
CLL = 0
CLZ = 1
NELECT = 288.0

       N       E                     dE             d eps       ncg     rms          rms(c)
DAV:   6    -0.639863533484E+03   -0.40720E-04   -0.23262E-04  3204   0.513E-02    0.294E-02
DAV:   7    -0.639863547521E+03   -0.14037E-04   -0.21427E-05  1791   0.165E-02
   1 F= -.63986355E+03 E0= -.63986355E+03  d E =-.204992E-23
the core state eigenenergies are
   1-  1s  -2777.0236  2s   -255.0239  2p   -193.9164

       N       E                     dE             d eps       ncg     rms          rms(c)
DAV:  13    -0.613945481943E+03   -0.24733E-03   -0.47288E-04  3240   0.626E-02    0.353E-02
DAV:  14    -0.613945507539E+03   -0.25596E-04   -0.72747E-05  1971   0.257E-02
   1 F= -.61394551E+03 E0= -.61394551E+03  d E =-.481975E-17
```

The transitions use 780 bands on a 3×3×3 mesh, and are amplified 300000 times. These are VASP's rows round the strongest, with the energy in eV on its own scale and ε₂ along xx, yy and zz, cut of the off-diagonal columns, which aren't used:

```
   2751.548462705923      0.004202477633      0.000280793231      0.000163681590
   2751.571503523696      0.042304245190      0.002827548919      0.001648047341
   2751.594544341470      0.280541726882      0.018757895201      0.010930918130
   2751.617585159243      1.226234965610      0.082023465869      0.047785140683
   2751.640625977017      3.534813415075      0.236552812485      0.137764806106
   2751.663666794791      6.724517188609      0.450237554707      0.262111355831
   2751.686707612565      8.448481916143      0.565981981484      0.329356204366
   2751.709748430338      7.015823774473      0.470297618726      0.273557174696
   2751.732789248112      3.854406534740      0.258553784828      0.150328020181
   2751.755830065886      1.402302058761      0.094137967742      0.054711458666
   2751.778870883659      0.338199228850      0.022722525017      0.013201223990
   2751.801911701433      0.054123385786      0.003639645115      0.002113920206
   2751.824952519206      0.005752738932      0.000387226037      0.000224853837
```

In the strongest row the mean of xx, yy and zz is 3.11, so before any further broadening σ = 2751.7 eV × (3.11/300000) × 1085 Å³/(ħc = 1973.3 eV Å) = 1.57 Mb, as 1 Å² is 100 Mb. The table's scale differs from the bands' by a constant, and on theirs that row is at 0.47 eV.

With the PAW file's arbitrary constant, the hole changes the energy by (-613.946) − (-639.864) = 25.918 eV, and the lowest empty level is at 0.463 eV. So on the scale with that constant, which isn't the photon's energy, the transitions begin at 26.381 eV. This site stands for Cl1, Cl2.

A hole in Cs1's 1s shell, on a 3×3×2 mesh. The settings with the hole are below, and then the last cycles without it and with it.

```
ENCUT = 450
LREAL = Auto
NBANDS = 152
ISMEAR = 0
SIGMA = 0.03
METAGGA = R2SCAN
ICORELEVEL = 2
CLNT = 2
CLN = 1
CLL = 0
CLZ = 1
NELECT = 288.0

       N       E                     dE             d eps       ncg     rms          rms(c)
DAV:   5    -0.641558876902E+03   -0.53012E-04   -0.18474E-03  3303   0.146E-01    0.122E-01
DAV:   6    -0.641558907633E+03   -0.30731E-04   -0.30926E-04  3249   0.638E-02
   1 F= -.64155891E+03 E0= -.64155891E+03  d E =-.953904E-12
the core state eigenenergies are
  25-  1s -35916.3517  2s  -5656.4348  2p  -5080.0714  3s  -1182.3062  3p   -995.6571
       3d   -722.0239  4s   -222.6679  4p   -162.3958  4d    -74.0973

       N       E                     dE             d eps       ncg     rms          rms(c)
DAV:   4    -0.619468643353E+02    0.11539E-06   -0.11879E-06  1800   0.537E-03    0.115E-02
DAV:   5    -0.619468644519E+02   -0.11666E-06   -0.67283E-07  1800   0.251E-03
   1 F= -.61946864E+02 E0= -.61946864E+02  d E =-.397290E-23
```

The transitions use 780 bands on a 3×3×3 mesh, and are amplified 5e+07 times. These are VASP's rows round the strongest, with the energy in eV on its own scale and ε₂ along xx, yy and zz, cut of the off-diagonal columns, which aren't used:

```
  35800.360959862941      0.422657657716      0.406935982931      0.387126604739
  35800.385750624941      0.348515559890      0.577064306858      0.435500519209
  35800.410541386933      0.313465882137      0.685366808543      0.435791074308
  35800.435332148925      0.295100851770      0.622529927857      0.404007107126
  35800.460122910918      0.293953954081      0.527877451170      0.416981186198
  35800.484913672917      0.310955323347      0.563389842347      0.500370099750
  35800.509704434910      0.319362695526      0.648268423734      0.592589426136
  35800.534495196902      0.295644115444      0.603261535143      0.607305690984
  35800.559285958901      0.267241226149      0.439596523966      0.564379243185
  35800.584076720894      0.284843140129      0.318660802710      0.594389992331
  35800.608867482886      0.344904030795      0.297158650173      0.715230819014
  35800.633658244886      0.382367026277      0.313444893035      0.769731674121
  35800.658449006878      0.354251051810      0.335547706716      0.665258627411
```

In the strongest row the mean of xx, yy and zz is 0.52, so before any further broadening σ = 35800.5 eV × (0.52/5e+07) × 1085 Å³/(ħc = 1973.3 eV Å) = 0.0205 Mb, as 1 Å² is 100 Mb. The table's scale differs from the bands' by a constant, and on theirs that row is at 9.90 eV.

With the PAW file's arbitrary constant, the hole changes the energy by (-61.947) − (-641.559) = 579.612 eV, and the lowest empty level is at 1.785 eV. So on the scale with that constant, which isn't the photon's energy, the transitions begin at 581.397 eV. This site stands for Cs1.

### K2ZnCl4, a competing phase

Within 0.02 Å its space group is Pna21, and its cell of 84 atoms has these vectors in Å, which fix x, y and z: a₁ = (0.0000, 0.0000, -7.1232); a₂ = (0.0000, -12.1937, 0.0000); a₃ = (-26.4015, 0.0000, 0.0000). Each atom's number in VASP's tables for this cell (a supercell has its own), its site and its fractional coordinates are:

(This output is printed above, under “Field gradients at the nuclei of Cs6KTlZn6Au4Cl24, polymorph F1”.)

(This table is printed above, under “Field gradients at the nuclei of Cs6KTlZn6Au4Cl24, polymorph F1”.)

Its holes are made in a supercell of 168 atoms, in which a hole's images lie at least 14.1 Å away. The electron leaves the cell, whose charge a uniform background cancels.

With this electronic permittivity, from r²SCAN for independent particles, the images' energy is 0.362 eV.

```
  frequency dependent      REAL DIELECTRIC FUNCTION (independent particle, no local field effects) density-density
     E(ev)        X           Y           Z
  ------------------------------------------------
    0.000000    2.791787    2.755022    2.750503
```

Only the diagonal is shown and used.

A hole in Cl9's 1s shell, on a 2×2×1 mesh. The settings with the hole are below, and then the last cycles without it and with it.

```
ENCUT = 450
LREAL = Auto
NBANDS = 674
ISMEAR = 0
SIGMA = 0.03
METAGGA = R2SCAN
ICORELEVEL = 2
CLNT = 1
CLN = 1
CLL = 0
CLZ = 1
NELECT = 1296.0

       N       E                     dE             d eps       ncg     rms          rms(c)
DAV:   8    -0.139933170930E+04   -0.17668E-03   -0.23143E-04  2880   0.437E-02    0.237E-02
DAV:   9    -0.139933170641E+04    0.28876E-05   -0.69430E-05  2880   0.169E-02
   1 F= -.13993317E+04 E0= -.13993317E+04  d E =-.297049E-15
the core state eigenenergies are
   1-  1s  -2777.9703  2s   -256.0172  2p   -194.9053

       N       E                     dE             d eps       ncg     rms          rms(c)
DAV:  23    -0.137154576785E+04   -0.29348E-03   -0.34201E-03  5580   0.701E-02    0.137E-01
DAV:  24    -0.137154565181E+04    0.11605E-03   -0.93135E-05  3060   0.314E-02
   1 F= -.13715457E+04 E0= -.13715457E+04  d E =-.121097E-15
```

The transitions use 3240 bands on a 2×2×1 mesh, and are amplified 300000 times. These are VASP's rows round the strongest, with the energy in eV on its own scale and ε₂ along xx, yy and zz, cut of the off-diagonal columns, which aren't used:

```
   2752.953887848555      0.004489947787      0.000062222731      0.000361661209
   2752.976949772888      0.031210824232      0.000432885141      0.002516397860
   2753.000011697222      0.147893013315      0.002053310054      0.011937357582
   2753.023073621556      0.480158939894      0.006673984548      0.038803367028
   2753.046135545889      1.069214271483      0.014878942905      0.086509243025
   2753.069197470223      1.627463554640      0.022672483786      0.131816084845
   2753.092259394557      1.681984161990      0.023455011311      0.136351099341
   2753.115321318891      1.170833638952      0.016340658953      0.094978753962
   2753.138383243224      0.544706359345      0.007607379934      0.044209162746
   2753.161445167558      0.168267969330      0.002351365310      0.013661841416
   2753.184507091892      0.034344160449      0.000480150156      0.002789161655
   2753.207569016226      0.004614889461      0.000064544789      0.000374855025
   2753.230630940559      0.000407239536      0.000005697761      0.000033083504
```

In the strongest row the mean of xx, yy and zz is 0.614, so before any further broadening σ = 2753.1 eV × (0.614/300000) × 4586 Å³/(ħc = 1973.3 eV Å) = 1.31 Mb, as 1 Å² is 100 Mb. The table's scale differs from the bands' by a constant, and on theirs that row is at 1.88 eV.

With the PAW file's arbitrary constant, the hole changes the energy by (-1371.546) − (-1399.332) = 27.786 eV, and the lowest empty level is at 1.847 eV. So on the scale with that constant, which isn't the photon's energy, the transitions begin at 29.633 eV. This site stands for Cl1, Cl4, Cl8, Cl9, Cl12.

A hole in Cl11's 1s shell, on a 2×2×1 mesh. The settings with the hole are below, and then the last cycles without it and with it.

```
ENCUT = 450
LREAL = Auto
NBANDS = 674
ISMEAR = 0
SIGMA = 0.03
METAGGA = R2SCAN
ICORELEVEL = 2
CLNT = 1
CLN = 1
CLL = 0
CLZ = 1
NELECT = 1296.0

       N       E                     dE             d eps       ncg     rms          rms(c)
DAV:   8    -0.139933254908E+04   -0.18233E-03   -0.22534E-04  2880   0.433E-02    0.233E-02
DAV:   9    -0.139933254743E+04    0.16571E-05   -0.67552E-05  2880   0.170E-02
   1 F= -.13993325E+04 E0= -.13993325E+04  d E =-.295126E-15
the core state eigenenergies are
   1-  1s  -2778.0236  2s   -256.0709  2p   -194.9590

       N       E                     dE             d eps       ncg     rms          rms(c)
DAV:  23    -0.137149141717E+04   -0.29331E-03   -0.36815E-03  5580   0.702E-02    0.134E-01
DAV:  24    -0.137149141903E+04   -0.18640E-05   -0.24301E-04  3075   0.250E-02
   1 F= -.13714914E+04 E0= -.13714914E+04  d E =-.932671E-14
```

The transitions use 3240 bands on a 2×2×1 mesh, and are amplified 300000 times. These are VASP's rows round the strongest, with the energy in eV on its own scale and ε₂ along xx, yy and zz, cut of the off-diagonal columns, which aren't used:

```
   2753.065176503480      0.000474008637      0.000201166351      0.001964086621
   2753.088243855049      0.003250921003      0.001382812791      0.013487863453
   2753.111311206617      0.015289081792      0.006528086314      0.063570187262
   2753.134378558186      0.050661071322      0.021752287189      0.211310223575
   2753.157445909754      0.121366096211      0.052471440158      0.508200927653
   2753.180513261323      0.212447029134      0.092485398622      0.893048509438
   2753.203580612891      0.268508720331      0.117550968205      1.132266325350
   2753.226647964459      0.238676826000      0.104901250774      1.008644791745
   2753.249715316028      0.145270987426      0.064007128042      0.614732912853
   2753.272782667596      0.059356885123      0.026192969178      0.251374084483
   2753.295850019164      0.016082281511      0.007103656436      0.068139606991
   2753.318917370733      0.002869399295      0.001268271860      0.012160999228
   2753.341984722301      0.000335876694      0.000148531219      0.001423784279
```

In the strongest row the mean of xx, yy and zz is 0.506, so before any further broadening σ = 2753.2 eV × (0.506/300000) × 4586 Å³/(ħc = 1973.3 eV Å) = 1.08 Mb, as 1 Å² is 100 Mb. The table's scale differs from the bands' by a constant, and on theirs that row is at 1.99 eV.

With the PAW file's arbitrary constant, the hole changes the energy by (-1371.491) − (-1399.333) = 27.841 eV, and the lowest empty level is at 1.961 eV. So on the scale with that constant, which isn't the photon's energy, the transitions begin at 29.802 eV. This site stands for Cl2, Cl3, Cl5, Cl6, Cl7, Cl10, Cl11.

A hole in K3's 1s shell, on a 2×2×1 mesh. The settings with the hole are below, and then the last cycles without it and with it.

```
ENCUT = 450
LREAL = Auto
NBANDS = 675
ISMEAR = 0
SIGMA = 0.03
NELECT = 1298.0
METAGGA = R2SCAN
ICORELEVEL = 2
CLNT = 2
CLN = 1
CLL = 0
CLZ = 1

       N       E                     dE             d eps       ncg     rms          rms(c)
DAV:   7    -0.140184518263E+04   -0.72176E-03   -0.57829E-03  6180   0.178E-01    0.130E-01
DAV:   8    -0.140184512301E+04    0.59622E-04   -0.84915E-04  4890   0.110E-01
   1 F= -.14018451E+04 E0= -.14018451E+04  d E =-.121427E-21
the core state eigenenergies are
  97-  1s  -3554.6499  2s   -359.1588  2p   -286.1123

       N       E                     dE             d eps       ncg     rms          rms(c)
DAV:  24    -0.141734799825E+04    0.17211E-03   -0.10224E-03  4620   0.573E-02    0.125E-01
DAV:  25    -0.141734793973E+04    0.58523E-04   -0.44372E-04  3675   0.449E-02
   1 F= -.14173479E+04 E0= -.14173479E+04  d E =-.929091E-16
```

The transitions use 3240 bands on a 2×2×1 mesh, and are amplified 500000 times. These are VASP's rows round the strongest, with the energy in eV on its own scale and ε₂ along xx, yy and zz, cut of the off-diagonal columns, which aren't used:

```
   3528.703335840626      0.010529199372      0.018372910832      0.037378677263
   3528.728051119042      0.005746821990      0.012100515292      0.025354044015
   3528.752766397458      0.005049560936      0.006971208001      0.029778497626
   3528.777481675874      0.011824590591      0.005713835468      0.076051044372
   3528.802196954291      0.027910277862      0.010585611356      0.187019458395
   3528.826912232706      0.046331857611      0.022138050329      0.320949636580
   3528.851627511123      0.054417704564      0.036449551922      0.372877239026
   3528.876342789539      0.049034710652      0.045773639017      0.297570070425
   3528.901058067955      0.038473230190      0.046741533777      0.172012761903
   3528.925773346371      0.031238172271      0.046774607403      0.086875132422
   3528.950488624787      0.030323144102      0.051697028133      0.053180490502
   3528.975203903203      0.036136661754      0.056162441072      0.039998480863
   3528.999919181619      0.051227439553      0.060091681136      0.030917290549
```

In the strongest row the mean of xx, yy and zz is 0.155, so before any further broadening σ = 3528.9 eV × (0.155/500000) × 4586 Å³/(ħc = 1973.3 eV Å) = 0.254 Mb, as 1 Å² is 100 Mb. The table's scale differs from the bands' by a constant, and on theirs that row is at 4.64 eV.

With the PAW file's arbitrary constant, the hole changes the energy by (-1417.348) − (-1401.845) = -15.503 eV, and the lowest empty level is at 2.276 eV. So on the scale with that constant, which isn't the photon's energy, the transitions begin at -13.227 eV. This site stands for K1, K3, K5.

A hole in K4's 1s shell, on a 2×2×1 mesh. The settings with the hole are below, and then the last cycles without it and with it.

```
ENCUT = 450
LREAL = Auto
NBANDS = 675
ISMEAR = 0
SIGMA = 0.03
NELECT = 1298.0
METAGGA = R2SCAN
ICORELEVEL = 2
CLNT = 2
CLN = 1
CLL = 0
CLZ = 1

       N       E                     dE             d eps       ncg     rms          rms(c)
DAV:   7    -0.140184409140E+04   -0.84518E-03   -0.60187E-03  6645   0.192E-01    0.144E-01
DAV:   8    -0.140184392533E+04    0.16608E-03   -0.96416E-04  5325   0.118E-01
   1 F= -.14018439E+04 E0= -.14018439E+04  d E =-.646276E-13
the core state eigenenergies are
  97-  1s  -3554.8654  2s   -359.3719  2p   -286.3256

       N       E                     dE             d eps       ncg     rms          rms(c)
DAV:  29    -0.141707549728E+04    0.36916E-03   -0.79824E-04  4935   0.860E-02    0.109E-01
DAV:  30    -0.141707541107E+04    0.86209E-04   -0.70171E-04  4350   0.458E-02
   1 F= -.14170754E+04 E0= -.14170754E+04  d E =-.867687E-33
```

The transitions use 3240 bands on a 2×2×1 mesh, and are amplified 500000 times. These are VASP's rows round the strongest, with the energy in eV on its own scale and ε₂ along xx, yy and zz, cut of the off-diagonal columns, which aren't used:

```
   3528.552486647933      0.048176195737      0.039523511499      0.017426857325
   3528.577222312248      0.033724307824      0.047933526449      0.031475011486
   3528.601957976563      0.019556895627      0.073963380915      0.075087661517
   3528.626693640878      0.013573319329      0.122800230766      0.157278383526
   3528.651429305193      0.013575997750      0.186100305994      0.249212806394
   3528.676164969508      0.014759256169      0.241228634482      0.302050503422
   3528.700900633823      0.014272054768      0.258377482695      0.302742075133
   3528.725636298137      0.012122195199      0.228585016294      0.273676738819
   3528.750371962452      0.009946722127      0.171924882691      0.228264740910
   3528.775107626767      0.008324705579      0.112988121257      0.166472220627
   3528.799843291082      0.006593257695      0.065751148419      0.099753682159
   3528.824578955397      0.005741069967      0.035845616475      0.052738566635
   3528.849314619712      0.009131436138      0.023267271585      0.041903090063
```

In the strongest row the mean of xx, yy and zz is 0.192, so before any further broadening σ = 3528.7 eV × (0.192/500000) × 4586 Å³/(ħc = 1973.3 eV Å) = 0.315 Mb, as 1 Å² is 100 Mb. The table's scale differs from the bands' by a constant, and on theirs that row is at 4.49 eV.

With the PAW file's arbitrary constant, the hole changes the energy by (-1417.075) − (-1401.844) = -15.231 eV, and the lowest empty level is at 2.017 eV. So on the scale with that constant, which isn't the photon's energy, the transitions begin at -13.214 eV. This site stands for K2, K4, K6.

A hole in Zn2's 1s shell, on a 2×2×1 mesh. The settings with the hole are below, and then the last cycles without it and with it.

```
ENCUT = 450
LREAL = Auto
NBANDS = 674
ISMEAR = 0
SIGMA = 0.03
METAGGA = R2SCAN
ICORELEVEL = 2
CLNT = 3
CLN = 1
CLL = 0
CLZ = 1
NELECT = 1296.0

       N       E                     dE             d eps       ncg     rms          rms(c)
DAV:   8    -0.139934233278E+04   -0.27786E-03   -0.31351E-04  3015   0.520E-02    0.276E-02
DAV:   9    -0.139934232228E+04    0.10501E-04   -0.96468E-05  2895   0.331E-02
   1 F= -.13993423E+04 E0= -.13993423E+04  d E =-.376145E-16
the core state eigenenergies are
 145-  1s  -9585.0017  2s  -1175.1164  2p  -1022.0319  3s   -134.0090  3p    -87.4090

       N       E                     dE             d eps       ncg     rms          rms(c)
DAV:  21    -0.149308697205E+04   -0.54371E-03   -0.10030E-02  5670   0.115E-01    0.238E-01
DAV:  22    -0.149308703451E+04   -0.62462E-04   -0.99229E-04  5025   0.475E-02
   1 F= -.14930870E+04 E0= -.14930870E+04  d E =-.604106E-12
```

The transitions use 3240 bands on a 2×2×1 mesh, and are amplified 4e+06 times. These are VASP's rows round the strongest, with the energy in eV on its own scale and ε₂ along xx, yy and zz, cut of the off-diagonal columns, which aren't used:

```
   9528.084896977316      0.033034812428      0.186449375423      0.013875707580
   9528.109035873136      0.113604181779      0.613339530441      0.058860786379
   9528.133174768955      0.269200325448      1.358995412844      0.177159359182
   9528.157313664775      0.466669548621      2.094032612967      0.418676340079
   9528.181452560593      0.644229514210      2.366675685258      0.857318170861
   9528.205591456413      0.756773238215      2.117993691563      1.517849244102
   9528.229730352232      0.761783035948      1.615281859082      2.148630788617
   9528.253869248052      0.637932120212      1.078312843868      2.277113175070
   9528.278008143870      0.426340928726      0.612632699398      1.739649511684
   9528.302147039691      0.221009595261      0.285160534329      0.940884491125
   9528.326285935509      0.111186498546      0.129808148556      0.393722295613
   9528.350424831329      0.120342464341      0.124138989259      0.241143596421
   9528.374563727148      0.201669227585      0.192691497705      0.320010049642
```

In the strongest row the mean of xx, yy and zz is 1.51, so before any further broadening σ = 9528.2 eV × (1.51/4e+06) × 4586 Å³/(ħc = 1973.3 eV Å) = 0.835 Mb, as 1 Å² is 100 Mb. The table's scale differs from the bands' by a constant, and on theirs that row is at 3.29 eV.

With the PAW file's arbitrary constant, the hole changes the energy by (-1493.087) − (-1399.342) = -93.745 eV, and the lowest empty level is at 0.857 eV. So on the scale with that constant, which isn't the photon's energy, the transitions begin at -92.888 eV. This site stands for Zn2.

A hole in Zn3's 1s shell, on a 2×2×1 mesh. The settings with the hole are below, and then the last cycles without it and with it.

```
ENCUT = 450
LREAL = Auto
NBANDS = 674
ISMEAR = 0
SIGMA = 0.03
METAGGA = R2SCAN
ICORELEVEL = 2
CLNT = 3
CLN = 1
CLL = 0
CLZ = 1
NELECT = 1296.0

       N       E                     dE             d eps       ncg     rms          rms(c)
DAV:   8    -0.139934227490E+04   -0.27091E-03   -0.23309E-04  3030   0.540E-02    0.236E-02
DAV:   9    -0.139934227420E+04    0.70054E-06   -0.89150E-05  2895   0.405E-02
   1 F= -.13993423E+04 E0= -.13993423E+04  d E =-.605478E-15
the core state eigenenergies are
 145-  1s  -9584.9553  2s  -1175.0639  2p  -1021.9799  3s   -133.9611  3p    -87.3612

       N       E                     dE             d eps       ncg     rms          rms(c)
DAV:  20    -0.149311779600E+04   -0.44494E-03   -0.72148E-03  6150   0.119E-01    0.131E-01
DAV:  21    -0.149311781133E+04   -0.15335E-04   -0.79053E-04  4695   0.537E-02
   1 F= -.14931178E+04 E0= -.14931178E+04  d E =-.137202E-16
```

The transitions use 3240 bands on a 2×2×1 mesh, and are amplified 4e+06 times. These are VASP's rows round the strongest, with the energy in eV on its own scale and ε₂ along xx, yy and zz, cut of the off-diagonal columns, which aren't used:

```
   9528.384645836080      1.062541901829      0.691114513237      0.731375980118
   9528.408784986494      1.015946049098      0.517925711591      0.594533824679
   9528.432924136905      0.909703390616      0.298170102069      0.647548046959
   9528.457063287316      0.947385259530      0.228473845774      0.930670117330
   9528.481202437728      1.153623328926      0.303202350308      1.205731598794
   9528.505341588139      1.346989468751      0.431615921244      1.295355801635
   9528.529480738551      1.346292368607      0.517441416940      1.273686853676
   9528.553619888962      1.196702668308      0.476640692928      1.230484934834
   9528.577759039374      0.976221322503      0.328190812044      1.127208043352
   9528.601898189785      0.690586954691      0.178595047387      0.896517431420
   9528.626037340196      0.398434667604      0.082881032094      0.553003060563
   9528.650176490608      0.180536233022      0.031951139375      0.239416142499
   9528.674315641019      0.063262841171      0.010056614846      0.069181773576
```

In the strongest row the mean of xx, yy and zz is 1.05, so before any further broadening σ = 9528.5 eV × (1.05/4e+06) × 4586 Å³/(ħc = 1973.3 eV Å) = 0.579 Mb, as 1 Å² is 100 Mb. The table's scale differs from the bands' by a constant, and on theirs that row is at 3.58 eV.

With the PAW file's arbitrary constant, the hole changes the energy by (-1493.118) − (-1399.342) = -93.776 eV, and the lowest empty level is at 0.819 eV. So on the scale with that constant, which isn't the photon's energy, the transitions begin at -92.957 eV. This site stands for Zn1, Zn3.

### Au, a competing phase

Within 0.02 Å its space group is Fm-3m, and its cell of 1 atom has these vectors in Å, which fix x, y and z: a₁ = (0.0000, 2.0514, 2.0514); a₂ = (2.0514, 0.0000, 2.0514); a₃ = (2.0514, 2.0514, 0.0000). Each atom's number in VASP's tables for this cell (a supercell has its own), its site and its fractional coordinates are:

```
  1 Au1   0.50000 0.50000 0.50000
```

| Site | Atoms in the cell | Neighbours (within 1.2 times either atom's nearest, as they are or scaled by covalent radii, with no atom but hydrogen between; a cation among anions lists only those) |
| --- | --- | --- |
| Au1 | 1 | 12 Au at 2.90 Å |

Its holes are made in a supercell of 27 atoms, in which a hole's images lie at least 8.7 Å away. It has no gap, so the electron stays in the cell, at the Fermi level.

The K edge of Au1 gave nothing, since it stopped with an error.

### The spectra

Each is the mean over directions and sites, broadened by a Gaussian of 0.7 eV and a Lorentzian of 0.4 eV. Energies are counted from where the reference's curve first reaches half its greatest height. Two crystals' maxima need not be the same features. So the reference's whole curve is moved, in steps of 0.01 eV up to 4 either way, and scaled, until it fits the other best by least squares, leaving out the last 4 eV. The misfit is the root mean square of what is left, as a share of the curve's own, and the shift is given only where that is under 15%. Transitions are kept up to 20 eV above the lowest empty level, or until bands run out, so an edge with weak low states ends soon after its main peak. A charged cell's images would raise a tightly bound final state by their energy and lower a free one by as much, so they aren't corrected for. The error bar is the largest of the difference between two crystals' image energies, the fit's own uncertainty, taken as half the range of shifts whose misfit is within a tenth of the best, and the spectra's step of 0.05 eV. Au's edge in Cs6KTlZn6Au4Cl24 wasn't calculated. Tl's edge in Cs6KTlZn6Au4Cl24 wasn't calculated. In F1-1 these sites' edges stand in for their element's other sites: Cl6, Cl7, Cl9, Cl12, Cl14, Cl16, Cl18 and Cl21 (of 24 sites); Zn1, Zn2, Zn3 and Zn5 (of 6 sites); Cs1, Cs2, Cs3, Cs4 and Cs5 (of 6 sites).

#### Cl

The curves' zero, the half height of Cs2ZnCl4's, lies at 29.64 eV on the scale with the file's constant. The cross-sections are in Mb per atom.

| Energy (eV) | Cs6KTlZn6Au4Cl24 (F1) | Cs2ZnCl4 | ZnCl2 | Cs3Tl2Cl9 | CsAuCl4 | K2ZnCl4 |
| --- | --- | --- | --- | --- | --- | --- |
| -6.25 | 0 | 0 | 0 | 0.000576 | 0.00108 | 0 |
| -6.00 | 0.000186 | 0 | 0 | 0.000677 | 0.00129 | 0 |
| -5.75 | 0.000248 | 0 | 0 | 0.000808 | 0.00157 | 0 |
| -5.50 | 0.000314 | 0.000192 | 0 | 0.000983 | 0.00196 | 0.000219 |
| -5.25 | 0.000373 | 0.000245 | 0 | 0.00122 | 0.00252 | 0.000256 |
| -5.00 | 0.00047 | 0.000278 | 0.000206 | 0.00157 | 0.00344 | 0.000286 |
| -4.75 | 0.000589 | 0.000309 | 0.000476 | 0.00209 | 0.00494 | 0.000321 |
| -4.50 | 0.000713 | 0.000351 | 0.000608 | 0.00296 | 0.00763 | 0.000367 |
| -4.25 | 0.000836 | 0.000408 | 0.000713 | 0.00465 | 0.0134 | 0.000441 |
| -4.00 | 0.000984 | 0.000506 | 0.000816 | 0.00843 | 0.0275 | 0.00054 |
| -3.75 | 0.00117 | 0.000633 | 0.000931 | 0.0175 | 0.0582 | 0.000654 |
| -3.50 | 0.0014 | 0.000793 | 0.00108 | 0.0354 | 0.101 | 0.000806 |
| -3.25 | 0.0017 | 0.00099 | 0.00124 | 0.0574 | 0.122 | 0.00097 |
| -3.00 | 0.0021 | 0.00122 | 0.00144 | 0.0681 | 0.0979 | 0.00116 |
| -2.75 | 0.00265 | 0.00148 | 0.00166 | 0.0605 | 0.0556 | 0.00142 |
| -2.50 | 0.00349 | 0.00178 | 0.00194 | 0.0433 | 0.0269 | 0.00177 |
| -2.25 | 0.00495 | 0.00216 | 0.00235 | 0.0271 | 0.0149 | 0.00221 |
| -2.00 | 0.00801 | 0.00263 | 0.00288 | 0.017 | 0.011 | 0.00276 |
| -1.75 | 0.0146 | 0.00326 | 0.00354 | 0.0117 | 0.00915 | 0.00353 |
| -1.50 | 0.0258 | 0.00415 | 0.00439 | 0.00837 | 0.00729 | 0.00464 |
| -1.25 | 0.0368 | 0.00549 | 0.00558 | 0.00602 | 0.00572 | 0.00647 |
| -1.00 | 0.0416 | 0.00776 | 0.00745 | 0.0047 | 0.00496 | 0.01 |
| -0.75 | 0.0448 | 0.0124 | 0.0107 | 0.0042 | 0.00499 | 0.0182 |
| -0.50 | 0.0567 | 0.0234 | 0.0176 | 0.00419 | 0.00569 | 0.0369 |
| -0.25 | 0.0741 | 0.0477 | 0.0327 | 0.0045 | 0.00738 | 0.0682 |
| +0.00 | 0.0832 | 0.0839 | 0.0612 | 0.00511 | 0.0114 | 0.0958 |
| +0.25 | 0.0824 | 0.107 | 0.098 | 0.00613 | 0.0213 | 0.0946 |
| +0.50 | 0.083 | 0.093 | 0.132 | 0.00789 | 0.0418 | 0.068 |
| +0.75 | 0.0893 | 0.0616 | 0.165 | 0.0113 | 0.0681 | 0.0437 |
| +1.00 | 0.0942 | 0.0427 | 0.189 | 0.0187 | 0.0795 | 0.0367 |
| +1.25 | 0.0904 | 0.0442 | 0.176 | 0.033 | 0.0673 | 0.0445 |
| +1.50 | 0.0813 | 0.0613 | 0.131 | 0.0546 | 0.0508 | 0.06 |
| +1.75 | 0.0756 | 0.0877 | 0.0918 | 0.0786 | 0.0457 | 0.0774 |
| +2.00 | 0.0768 | 0.115 | 0.0729 | 0.0994 | 0.0464 | 0.0927 |
| +2.25 | 0.0826 | 0.138 | 0.0679 | 0.118 | 0.0452 | 0.104 |
| +2.50 | 0.0895 | 0.152 | 0.0669 | 0.138 | 0.0428 | 0.112 |
| +2.75 | 0.0957 | 0.157 | 0.0663 | 0.157 | 0.0431 | 0.122 |
| +3.00 | 0.101 | 0.154 | 0.0708 | 0.166 | 0.049 | 0.139 |
| +3.25 | 0.106 | 0.145 | 0.0876 | 0.164 | 0.0598 | 0.158 |
| +3.50 | 0.11 | 0.137 | 0.113 | 0.155 | 0.072 | 0.169 |
| +3.75 | 0.114 | 0.13 | 0.129 | 0.145 | 0.0847 | 0.168 |
| +4.00 | 0.118 | 0.126 | 0.123 | 0.136 | 0.0994 | 0.162 |
| +4.25 | 0.121 | 0.123 | 0.103 | 0.128 | 0.115 | 0.157 |
| +4.50 | 0.121 | 0.12 | 0.0842 | 0.119 | 0.128 | 0.152 |
| +4.75 | 0.117 | 0.113 | 0.0745 | 0.108 | 0.13 | 0.145 |
| +5.00 | 0.11 | 0.107 | 0.0721 | 0.0979 | 0.122 | 0.138 |
| +5.25 | 0.101 | 0.101 | 0.0725 | 0.0885 | 0.107 | 0.132 |
| +5.50 | 0.0931 | 0.0976 | 0.0764 | 0.0802 | 0.0944 | 0.125 |
| +5.75 | 0.0863 | 0.0929 | 0.0875 | 0.0732 | 0.0866 | 0.119 |
| +6.00 | 0.0811 | 0.0869 | 0.105 | 0.0693 | 0.0857 | 0.113 |
| +6.25 | 0.0775 | 0.0811 | 0.121 | 0.0698 | 0.0905 | 0.106 |
| +6.50 | 0.0759 | 0.0771 | 0.128 | 0.0742 | 0.0968 | 0.1 |
| +6.75 | 0.0766 | 0.0757 | 0.13 | 0.081 | 0.101 | 0.0928 |
| +7.00 | 0.0787 | 0.0761 | 0.134 | 0.0883 | 0.102 | 0.085 |
| +7.25 | 0.0813 | 0.0762 | 0.14 | 0.0924 | 0.103 | 0.078 |
| +7.50 | 0.0832 | 0.0738 | 0.139 | 0.0907 | 0.105 | 0.0728 |
| +7.75 | 0.0835 | 0.0692 | 0.127 | 0.0844 | 0.105 | 0.0698 |
| +8.00 | 0.0823 | 0.0639 | 0.107 | 0.077 | 0.104 | 0.0685 |
| +8.25 | 0.0801 | 0.0594 | 0.0906 | 0.0697 | 0.101 | 0.0677 |
| +8.50 | 0.0775 | 0.0565 | 0.0818 | 0.0627 | 0.0957 | 0.0662 |
| +8.75 | 0.075 | 0.0548 | 0.077 | 0.0577 | 0.0886 | 0.064 |
| +9.00 | 0.073 | 0.054 | 0.0723 | 0.0562 | 0.0833 | 0.0621 |
| +9.25 | 0.0715 | 0.0536 | 0.0674 | 0.0579 | 0.0813 | 0.0611 |
| +9.50 | 0.0706 | 0.0542 | 0.063 | 0.0614 | 0.0807 | 0.0609 |
| +9.75 | 0.07 | 0.0563 | 0.0592 | 0.066 | 0.0801 | 0.0605 |
| +10.00 | 0.0695 | 0.0595 | 0.0562 | 0.0706 | 0.0799 | 0.0594 |
| +10.25 | 0.0694 | 0.0633 | 0.054 | 0.0739 | 0.0817 | 0.0585 |
| +10.50 | 0.0701 | 0.0681 | 0.053 | 0.0756 | 0.0855 | 0.0584 |
| +10.75 | 0.0715 | 0.0736 | 0.054 | 0.0766 | 0.0895 | 0.0588 |
| +11.00 | 0.0736 | 0.0783 | 0.0566 | 0.0779 | 0.0922 | 0.059 |
| +11.25 | 0.0762 | 0.0813 | 0.0591 | 0.0788 | 0.0931 | 0.0589 |
| +11.50 | 0.0791 | 0.0836 | 0.0613 | 0.0784 | 0.0925 | 0.0591 |
| +11.75 | 0.0817 | 0.086 | 0.0635 | 0.0766 | 0.0909 | 0.0595 |
| +12.00 | 0.0839 | 0.0892 | 0.0653 | 0.074 | 0.0884 | 0.06 |
| +12.25 | 0.0861 | 0.0937 | 0.0658 | 0.071 | 0.0855 | 0.0614 |
| +12.50 | 0.089 | 0.0997 | 0.0652 | 0.0686 | 0.0841 | 0.0644 |
| +12.75 | 0.0924 | 0.106 | 0.0649 | 0.0681 | 0.0848 | 0.0694 |
| +13.00 | 0.0955 | 0.11 | 0.0657 | 0.0702 | 0.0866 | 0.0758 |
| +13.25 | 0.0982 | 0.112 | 0.0683 | 0.0738 | 0.088 | 0.0823 |
| +13.50 | 0.101 | 0.113 | 0.073 | 0.0779 | 0.0872 | 0.0877 |
| +13.75 | 0.103 | 0.113 | 0.0784 | 0.0822 | 0.0851 | 0.0919 |
| +14.00 | 0.106 | 0.112 | 0.0825 | 0.0867 | 0.0845 | 0.0955 |
| +14.25 | 0.108 | 0.111 | 0.0851 | 0.0913 | 0.0856 | 0.0986 |
| +14.50 | 0.11 | 0.111 | 0.088 | 0.0956 | 0.0872 | 0.101 |
| +14.75 | 0.112 | 0.111 | 0.0915 | 0.0988 | 0.0889 | 0.104 |
| +15.00 | 0.114 | 0.112 | 0.0946 | 0.101 | 0.0906 | 0.107 |
| +15.25 | 0.116 | 0.115 | 0.0972 | 0.103 | 0.0916 | 0.109 |
| +15.50 | 0.117 | 0.118 | 0.101 | 0.105 | 0.0909 | 0.111 |
| +15.75 | 0.117 | 0.122 | 0.107 | 0.105 |  | 0.114 |
| +16.00 | 0.115 | 0.124 | 0.115 |  |  | 0.118 |
| +16.25 | 0.112 | 0.124 | 0.127 |  |  | 0.12 |
| +16.50 | 0.109 | 0.12 | 0.138 |  |  | 0.121 |
| +16.75 | 0.107 | 0.116 | 0.144 |  |  | 0.12 |
| +17.00 | 0.105 | 0.112 | 0.144 |  |  | 0.118 |
| +17.25 | 0.104 | 0.11 | 0.14 |  |  | 0.114 |
| +17.50 | 0.103 | 0.108 | 0.136 |  |  | 0.11 |
| +17.75 |  | 0.106 | 0.132 |  |  | 0.109 |
| +18.00 |  | 0.103 | 0.127 |  |  | 0.11 |
| +18.25 |  | 0.0987 | 0.12 |  |  | 0.111 |
| +18.50 |  | 0.0956 | 0.114 |  |  | 0.112 |
| +18.75 |  | 0.0939 | 0.111 |  |  | 0.111 |
| +19.00 |  | 0.0924 | 0.109 |  |  |  |

#### K

The curves' zero, the half height of K2ZnCl4's, lies at -11.40 eV on the scale with the file's constant. The cross-sections are in Mb per atom.

| Energy (eV) | Cs6KTlZn6Au4Cl24 (F1) | K2ZnCl4 |
| --- | --- | --- |
| -4.95 | 0.000251 | 0.000326 |
| -4.70 | 0.000329 | 0.000414 |
| -4.45 | 0.000405 | 0.000512 |
| -4.20 | 0.000492 | 0.000618 |
| -3.95 | 0.000601 | 0.000745 |
| -3.70 | 0.00073 | 0.000898 |
| -3.45 | 0.000884 | 0.00108 |
| -3.20 | 0.00108 | 0.00131 |
| -2.95 | 0.00137 | 0.00163 |
| -2.70 | 0.00179 | 0.00212 |
| -2.45 | 0.0025 | 0.00302 |
| -2.20 | 0.00371 | 0.00466 |
| -1.95 | 0.00556 | 0.00702 |
| -1.70 | 0.00797 | 0.00911 |
| -1.45 | 0.0109 | 0.0103 |
| -1.20 | 0.0148 | 0.012 |
| -0.95 | 0.0197 | 0.0166 |
| -0.70 | 0.0245 | 0.0247 |
| -0.45 | 0.0279 | 0.0348 |
| -0.20 | 0.0312 | 0.0447 |
| +0.05 | 0.0373 | 0.0565 |
| +0.30 | 0.0485 | 0.0734 |
| +0.55 | 0.0642 | 0.0916 |
| +0.80 | 0.0789 | 0.102 |
| +1.05 | 0.086 | 0.102 |
| +1.30 | 0.0855 | 0.0978 |
| +1.55 | 0.0835 | 0.0938 |
| +1.80 | 0.0843 | 0.0923 |
| +2.05 | 0.0878 | 0.0925 |
| +2.30 | 0.0936 | 0.093 |
| +2.55 | 0.103 | 0.0942 |
| +2.80 | 0.117 | 0.0968 |
| +3.05 | 0.13 | 0.0994 |
| +3.30 | 0.137 | 0.101 |
| +3.55 | 0.133 | 0.1 |
| +3.80 | 0.121 | 0.0984 |
| +4.05 | 0.106 | 0.0966 |
| +4.30 | 0.092 | 0.094 |
| +4.55 | 0.0815 | 0.09 |
| +4.80 | 0.0756 | 0.0849 |
| +5.05 | 0.0735 | 0.0794 |
| +5.30 | 0.0719 | 0.074 |
| +5.55 | 0.0685 | 0.0686 |
| +5.80 | 0.0637 | 0.0632 |
| +6.05 | 0.0586 | 0.0585 |
| +6.30 | 0.0539 | 0.0543 |
| +6.55 | 0.0498 | 0.0508 |
| +6.80 | 0.0467 | 0.0484 |
| +7.05 | 0.0445 | 0.0468 |
| +7.30 | 0.0428 | 0.0454 |
| +7.55 | 0.0418 | 0.0441 |
| +7.80 | 0.0419 | 0.0431 |
| +8.05 | 0.0425 | 0.0423 |
| +8.30 | 0.0436 | 0.0416 |
| +8.55 | 0.045 | 0.0414 |
| +8.80 | 0.0462 | 0.0417 |
| +9.05 | 0.0468 | 0.0421 |
| +9.30 | 0.0468 | 0.0422 |
| +9.55 | 0.046 | 0.042 |
| +9.80 | 0.0454 | 0.0426 |
| +10.05 | 0.0457 | 0.0442 |
| +10.30 | 0.0465 | 0.0464 |
| +10.55 | 0.0474 | 0.0483 |
| +10.80 | 0.0484 | 0.0497 |
| +11.05 | 0.0489 | 0.0512 |
| +11.30 | 0.0487 | 0.0532 |
| +11.55 | 0.0484 | 0.0557 |
| +11.80 | 0.0491 | 0.0591 |
| +12.05 | 0.0507 | 0.0635 |
| +12.30 | 0.0526 | 0.0678 |
| +12.55 | 0.0543 | 0.0706 |
| +12.80 | 0.0562 | 0.0706 |
| +13.05 | 0.059 | 0.0682 |
| +13.30 | 0.0626 | 0.0653 |
| +13.55 | 0.0659 | 0.0633 |
| +13.80 | 0.0682 | 0.0625 |
| +14.05 | 0.0695 | 0.0621 |
| +14.30 | 0.07 | 0.0621 |
| +14.55 | 0.07 | 0.0628 |
| +14.80 | 0.0707 | 0.0638 |
| +15.05 | 0.072 | 0.0653 |
| +15.30 | 0.0729 | 0.0671 |
| +15.55 | 0.0733 | 0.0691 |
| +15.80 | 0.0748 | 0.071 |
| +16.05 | 0.0786 | 0.0732 |
| +16.30 | 0.0824 | 0.0757 |
| +16.55 | 0.0834 | 0.0777 |
| +16.80 | 0.0814 | 0.0778 |
| +17.05 |  | 0.0762 |

#### Zn

The curves' zero, the half height of Cs2ZnCl4's, lies at -90.70 eV on the scale with the file's constant. The cross-sections are in Mb per atom.

| Energy (eV) | Cs6KTlZn6Au4Cl24 (F1) | Cs2ZnCl4 | ZnCl2 | K2ZnCl4 |
| --- | --- | --- | --- | --- |
| -5.25 | 0.000224 | 0.000289 | 0 | 0.000389 |
| -5.00 | 0.000322 | 0.000367 | 0.000224 | 0.000481 |
| -4.75 | 0.000437 | 0.000429 | 0.000378 | 0.000549 |
| -4.50 | 0.000533 | 0.000489 | 0.00046 | 0.000616 |
| -4.25 | 0.000629 | 0.00056 | 0.000524 | 0.00069 |
| -4.00 | 0.000742 | 0.000649 | 0.000609 | 0.000783 |
| -3.75 | 0.000877 | 0.000755 | 0.000715 | 0.000899 |
| -3.50 | 0.00104 | 0.000883 | 0.000824 | 0.00105 |
| -3.25 | 0.00127 | 0.00105 | 0.00095 | 0.00123 |
| -3.00 | 0.00163 | 0.00125 | 0.00109 | 0.00147 |
| -2.75 | 0.00232 | 0.00154 | 0.00126 | 0.0018 |
| -2.50 | 0.00348 | 0.00198 | 0.00149 | 0.00223 |
| -2.25 | 0.00475 | 0.00261 | 0.00177 | 0.00271 |
| -2.00 | 0.00529 | 0.00326 | 0.00213 | 0.0032 |
| -1.75 | 0.00508 | 0.00376 | 0.00261 | 0.00385 |
| -1.50 | 0.00511 | 0.00428 | 0.00329 | 0.00489 |
| -1.25 | 0.00624 | 0.00526 | 0.00428 | 0.0066 |
| -1.00 | 0.0091 | 0.00716 | 0.00591 | 0.00967 |
| -0.75 | 0.0148 | 0.011 | 0.00901 | 0.0161 |
| -0.50 | 0.0249 | 0.0196 | 0.0154 | 0.0312 |
| -0.25 | 0.0419 | 0.0402 | 0.0274 | 0.0645 |
| +0.00 | 0.066 | 0.0792 | 0.0457 | 0.117 |
| +0.25 | 0.092 | 0.124 | 0.0691 | 0.162 |
| +0.50 | 0.111 | 0.142 | 0.0994 | 0.165 |
| +0.75 | 0.12 | 0.119 | 0.132 | 0.127 |
| +1.00 | 0.116 | 0.0819 | 0.144 | 0.0795 |
| +1.25 | 0.101 | 0.0569 | 0.121 | 0.0476 |
| +1.50 | 0.0828 | 0.0479 | 0.0862 | 0.0337 |
| +1.75 | 0.0691 | 0.0478 | 0.0659 | 0.0316 |
| +2.00 | 0.0605 | 0.0506 | 0.0592 | 0.0353 |
| +2.25 | 0.054 | 0.0539 | 0.0538 | 0.0408 |
| +2.50 | 0.0493 | 0.0567 | 0.0468 | 0.045 |
| +2.75 | 0.0469 | 0.0582 | 0.0412 | 0.0469 |
| +3.00 | 0.0461 | 0.0582 | 0.0394 | 0.0468 |
| +3.25 | 0.0453 | 0.0581 | 0.042 | 0.0457 |
| +3.50 | 0.0441 | 0.0578 | 0.0472 | 0.0447 |
| +3.75 | 0.0424 | 0.0561 | 0.0528 | 0.0438 |
| +4.00 | 0.04 | 0.0527 | 0.0574 | 0.0436 |
| +4.25 | 0.0375 | 0.0472 | 0.0575 | 0.0441 |
| +4.50 | 0.0354 | 0.0397 | 0.0509 | 0.0439 |
| +4.75 | 0.0337 | 0.0327 | 0.0412 | 0.0421 |
| +5.00 | 0.0323 | 0.028 | 0.0341 | 0.0391 |
| +5.25 | 0.0312 | 0.0253 | 0.0313 | 0.0364 |
| +5.50 | 0.0306 | 0.0238 | 0.031 | 0.0346 |
| +5.75 | 0.0302 | 0.0232 | 0.031 | 0.0335 |
| +6.00 | 0.03 | 0.0236 | 0.0298 | 0.0322 |
| +6.25 | 0.0297 | 0.0247 | 0.0276 | 0.0305 |
| +6.50 | 0.0293 | 0.026 | 0.0252 | 0.0284 |
| +6.75 | 0.0289 | 0.0278 | 0.0233 | 0.0267 |
| +7.00 | 0.0286 | 0.0301 | 0.0225 | 0.0253 |
| +7.25 | 0.0286 | 0.0317 | 0.0228 | 0.0243 |
| +7.50 | 0.0286 | 0.0316 | 0.0237 | 0.0238 |
| +7.75 | 0.0289 | 0.0303 | 0.0249 | 0.0239 |
| +8.00 | 0.0295 | 0.0293 | 0.0262 | 0.0247 |
| +8.25 | 0.0304 | 0.0298 | 0.0269 | 0.0256 |
| +8.50 | 0.0309 | 0.0321 | 0.0275 | 0.0265 |
| +8.75 | 0.0309 | 0.0345 | 0.0286 | 0.0273 |
| +9.00 | 0.0307 | 0.0356 | 0.031 | 0.0282 |
| +9.25 | 0.0308 | 0.0348 | 0.0345 | 0.0293 |
| +9.50 | 0.0313 | 0.0329 | 0.037 | 0.0309 |
| +9.75 | 0.0319 | 0.0306 | 0.0367 | 0.0327 |
| +10.00 | 0.0324 | 0.0291 | 0.0343 | 0.0341 |
| +10.25 | 0.0326 | 0.0286 | 0.0326 | 0.0349 |
| +10.50 | 0.0323 | 0.0286 | 0.0325 | 0.0352 |
| +10.75 | 0.0314 | 0.0286 | 0.0325 | 0.0354 |
| +11.00 | 0.0303 | 0.0284 | 0.0313 | 0.0355 |
| +11.25 | 0.0295 | 0.0283 | 0.0293 | 0.0354 |
| +11.50 | 0.0292 | 0.0287 | 0.0278 | 0.035 |
| +11.75 | 0.0293 | 0.0294 | 0.0273 | 0.0343 |
| +12.00 | 0.0294 | 0.0304 | 0.0277 | 0.0336 |
| +12.25 | 0.0294 | 0.0314 | 0.028 | 0.0328 |
| +12.50 | 0.0292 | 0.0317 | 0.0278 | 0.0317 |
| +12.75 | 0.029 | 0.0312 | 0.0277 | 0.0303 |
| +13.00 | 0.0287 | 0.0302 | 0.0283 | 0.0288 |
| +13.25 | 0.0284 | 0.0294 | 0.0288 | 0.0271 |
| +13.50 | 0.028 | 0.0291 | 0.0283 | 0.0255 |
| +13.75 | 0.0275 | 0.0293 | 0.027 | 0.0243 |
| +14.00 | 0.0269 | 0.0295 | 0.0257 | 0.0234 |
| +14.25 | 0.0265 | 0.0294 | 0.0251 | 0.0227 |
| +14.50 | 0.0266 | 0.0294 | 0.0253 | 0.0222 |
| +14.75 | 0.0269 | 0.0297 | 0.0261 | 0.0222 |
| +15.00 | 0.0272 | 0.03 | 0.0271 | 0.0226 |
| +15.25 | 0.0272 | 0.0299 | 0.028 | 0.0232 |
| +15.50 | 0.0268 | 0.0294 | 0.0287 | 0.0239 |
| +15.75 | 0.0263 | 0.0289 | 0.0294 | 0.0247 |
| +16.00 | 0.0259 | 0.0286 | 0.0299 | 0.0255 |
| +16.25 | 0.0258 | 0.0282 | 0.0293 | 0.0261 |
| +16.50 | 0.0258 | 0.0273 | 0.0275 | 0.0265 |
| +16.75 |  | 0.0261 | 0.026 |  |

#### Cs

The curves' zero, the half height of Cs2ZnCl4's, lies at 586.79 eV on the scale with the file's constant. The cross-sections are in Mb per atom.

| Energy (eV) | Cs6KTlZn6Au4Cl24 (F1) | Cs2ZnCl4 | Cs3Tl2Cl9 | CsAuCl4 |
| --- | --- | --- | --- | --- |
| -8.40 | 0 | 0 | 0 | 0 |
| -8.15 | 0 | 0 | 0 | 0 |
| -7.90 | 0 | 0 | 0 | 0 |
| -7.65 | 0 | 0 | 0 | 0 |
| -7.40 | 0 | 0 | 0 | 0 |
| -7.15 | 0 | 0 | 0 | 0 |
| -6.90 | 0 | 0 | 0 | 0 |
| -6.65 | 0 | 0 | 0 | 0 |
| -6.40 | 0 | 0 | 0 | 0 |
| -6.15 | 0.000014 | 0 | 0 | 0 |
| -5.90 | 0.0000187 | 0.000013 | 0.0000169 | 0.0000228 |
| -5.65 | 0.0000236 | 0.0000183 | 0.0000293 | 0.0000429 |
| -5.40 | 0.0000296 | 0.0000251 | 0.0000541 | 0.0000658 |
| -5.15 | 0.0000371 | 0.0000331 | 0.000103 | 0.0000742 |
| -4.90 | 0.000046 | 0.0000416 | 0.000179 | 0.0000642 |
| -4.65 | 0.0000567 | 0.0000507 | 0.00025 | 0.0000518 |
| -4.40 | 0.0000705 | 0.000061 | 0.00027 | 0.0000483 |
| -4.15 | 0.0000896 | 0.0000726 | 0.000227 | 0.0000528 |
| -3.90 | 0.000119 | 0.0000867 | 0.000164 | 0.0000628 |
| -3.65 | 0.00017 | 0.000104 | 0.000124 | 0.0000767 |
| -3.40 | 0.000262 | 0.000127 | 0.000113 | 0.0000946 |
| -3.15 | 0.000408 | 0.000159 | 0.00012 | 0.000117 |
| -2.90 | 0.000604 | 0.000208 | 0.000139 | 0.000146 |
| -2.65 | 0.000824 | 0.000289 | 0.000166 | 0.000187 |
| -2.40 | 0.00105 | 0.000429 | 0.000206 | 0.000252 |
| -2.15 | 0.00127 | 0.000651 | 0.000259 | 0.000357 |
| -1.90 | 0.00151 | 0.000973 | 0.000326 | 0.000501 |
| -1.65 | 0.00174 | 0.00141 | 0.000403 | 0.000669 |
| -1.40 | 0.00195 | 0.00192 | 0.000501 | 0.000852 |
| -1.15 | 0.00218 | 0.00242 | 0.000671 | 0.00105 |
| -0.90 | 0.00257 | 0.00291 | 0.00104 | 0.00127 |
| -0.65 | 0.0032 | 0.00356 | 0.00182 | 0.00158 |
| -0.40 | 0.00405 | 0.00443 | 0.00317 | 0.0021 |
| -0.15 | 0.00485 | 0.00554 | 0.00483 | 0.00292 |
| +0.10 | 0.00542 | 0.00684 | 0.00623 | 0.00412 |
| +0.35 | 0.00586 | 0.00801 | 0.00713 | 0.00567 |
| +0.60 | 0.00627 | 0.00862 | 0.0077 | 0.00728 |
| +0.85 | 0.00663 | 0.0086 | 0.0082 | 0.00854 |
| +1.10 | 0.00696 | 0.00822 | 0.0088 | 0.00939 |
| +1.35 | 0.00739 | 0.0078 | 0.00942 | 0.0101 |
| +1.60 | 0.00799 | 0.00754 | 0.00982 | 0.0109 |
| +1.85 | 0.00872 | 0.00756 | 0.0101 | 0.0119 |
| +2.10 | 0.00951 | 0.00789 | 0.0105 | 0.0131 |
| +2.35 | 0.0103 | 0.0085 | 0.0114 | 0.014 |
| +2.60 | 0.0112 | 0.0093 | 0.0126 | 0.0145 |
| +2.85 | 0.0119 | 0.0101 | 0.0139 | 0.0142 |
| +3.10 | 0.0124 | 0.0108 | 0.0148 | 0.0133 |
| +3.35 | 0.0124 | 0.0114 | 0.0147 | 0.0123 |
| +3.60 | 0.0118 | 0.012 | 0.0136 | 0.0113 |
| +3.85 | 0.0108 | 0.012 | 0.012 | 0.0104 |
| +4.10 | 0.00978 | 0.0114 | 0.0104 | 0.00936 |
| +4.35 | 0.00878 | 0.0101 | 0.00899 | 0.00821 |
| +4.60 | 0.00795 | 0.00879 | 0.00759 | 0.00705 |
| +4.85 | 0.00731 | 0.0076 | 0.00632 | 0.00602 |
| +5.10 | 0.00682 | 0.00658 | 0.00531 | 0.00523 |
| +5.35 | 0.00641 | 0.00573 | 0.00457 | 0.00467 |
| +5.60 | 0.00605 | 0.00506 | 0.00399 | 0.0043 |
| +5.85 | 0.00575 | 0.00461 | 0.00357 | 0.00408 |
| +6.10 | 0.00551 | 0.00433 | 0.00337 | 0.00392 |
| +6.35 | 0.00534 | 0.00415 | 0.00336 | 0.00373 |
| +6.60 | 0.00518 | 0.00403 | 0.00342 | 0.00349 |
| +6.85 | 0.00502 | 0.00395 | 0.00354 | 0.00326 |
| +7.10 | 0.00487 | 0.00396 | 0.00376 | 0.00315 |
| +7.35 | 0.00475 | 0.00405 | 0.00397 | 0.00314 |
| +7.60 | 0.00464 | 0.00412 | 0.00412 | 0.00318 |
| +7.85 | 0.00456 | 0.00413 | 0.00421 | 0.00323 |
| +8.10 | 0.00449 | 0.00413 | 0.00423 | 0.0033 |
| +8.35 | 0.00445 | 0.00415 | 0.00418 | 0.00339 |
| +8.60 | 0.00442 | 0.00417 | 0.00409 | 0.0035 |
| +8.85 | 0.00439 | 0.00417 | 0.00396 | 0.00365 |
| +9.10 | 0.00436 | 0.00421 | 0.00379 | 0.00386 |
| +9.35 | 0.00436 | 0.00431 | 0.00361 | 0.00416 |
| +9.60 | 0.00442 | 0.00446 | 0.00344 | 0.00459 |
| +9.85 | 0.00454 | 0.00473 | 0.00331 | 0.00505 |
| +10.10 | 0.0047 | 0.00514 | 0.0033 | 0.0054 |
| +10.35 | 0.00488 | 0.00561 | 0.0035 | 0.00556 |
| +10.60 | 0.00505 | 0.00598 | 0.00383 | 0.00557 |
| +10.85 | 0.00524 | 0.00624 | 0.00414 | 0.00549 |
| +11.10 | 0.00546 | 0.00646 | 0.00439 | 0.00544 |
| +11.35 | 0.00567 | 0.00665 | 0.00466 | 0.00551 |
| +11.60 | 0.00586 | 0.00681 | 0.005 | 0.00574 |
| +11.85 | 0.00602 | 0.00694 | 0.00535 | 0.00616 |
| +12.10 | 0.00618 | 0.0071 | 0.00566 | 0.0067 |
| +12.35 | 0.00635 | 0.00733 | 0.0059 | 0.00707 |
| +12.60 | 0.00653 | 0.00761 | 0.00618 | 0.00717 |
| +12.85 | 0.00671 | 0.00786 | 0.00654 | 0.00715 |
| +13.10 | 0.00687 | 0.00803 | 0.00691 | 0.0072 |
| +13.35 | 0.00703 | 0.00808 | 0.00723 | 0.00736 |
| +13.60 | 0.00719 | 0.00801 | 0.00751 |  |
| +13.85 | 0.00734 | 0.00786 | 0.00775 |  |
| +14.10 | 0.00744 | 0.00774 |  |  |
| +14.35 | 0.00747 | 0.00765 |  |  |
| +14.60 | 0.00744 | 0.00757 |  |  |
| +14.85 | 0.0074 | 0.00745 |  |  |
| +15.10 | 0.0074 | 0.0073 |  |  |
| +15.35 | 0.00744 | 0.00714 |  |  |
| +15.60 | 0.00743 | 0.00707 |  |  |
| +15.85 |  | 0.00707 |  |  |
| +16.10 |  | 0.0071 |  |  |
| +16.35 |  | 0.00709 |  |  |
| +16.60 |  | 0.007 |  |  |

| Element | Phase | Reference | Up to five most prominent maxima, in eV (height in Mb) | Misfit to the reference (%) | Shift that aligns them (eV) |
| --- | --- | --- | --- | --- | --- |
| Cl | Cs6KTlZn6Au4Cl24 (F1) | Cs2ZnCl4 | +1.0 (0.0942), +4.3 (0.121), +7.6 (0.0836), +15.6 (0.117) | 24.4 | shapes differ |
| Cl | Cs2ZnCl4 | Cs2ZnCl4 | +0.3 (0.107), +2.7 (0.157), +16.1 (0.124) | the reference |  |
| Cl | ZnCl2 | Cs2ZnCl4 | +1.0 (0.19), +3.8 (0.129), +7.3 (0.141), +16.8 (0.145) | 41.5 | shapes differ |
| Cl | Cs3Tl2Cl9 | Cs2ZnCl4 | -3.0 (0.0681), +3.0 (0.166), +7.3 (0.0926), +11.3 (0.0789) | 31.6 | shapes differ |
| Cl | CsAuCl4 | Cs2ZnCl4 | -3.2 (0.122), +1.0 (0.0795), +4.7 (0.131), +7.7 (0.105), +11.2 (0.0931) | 41.4 | shapes differ |
| Cl | K2ZnCl4 | Cs2ZnCl4 | +0.1 (0.0995), +3.6 (0.169), +16.5 (0.121) | 22.3 | shapes differ |
| K | Cs6KTlZn6Au4Cl24 (F1) | K2ZnCl4 | +3.3 (0.137), +16.5 (0.0834) | 16.8 | shapes differ |
| K | K2ZnCl4 | K2ZnCl4 | +0.9 (0.103), +3.3 (0.101), +12.7 (0.0709) | the reference |  |
| Zn | Cs6KTlZn6Au4Cl24 (F1) | Cs2ZnCl4 | +0.8 (0.12), +10.2 (0.0326) | 20.6 | shapes differ |
| Zn | Cs2ZnCl4 | Cs2ZnCl4 | +0.5 (0.142), +2.8 (0.0583), +9.0 (0.0356) | the reference |  |
| Zn | ZnCl2 | Cs2ZnCl4 | +0.9 (0.145), +4.1 (0.0583), +9.6 (0.0372), +16.0 (0.0299) | 15.1 | shapes differ |
| Zn | K2ZnCl4 | Cs2ZnCl4 | +0.4 (0.17), +2.8 (0.047), +11.0 (0.0355) | 19.2 | shapes differ |
| Cs | Cs6KTlZn6Au4Cl24 (F1) | Cs2ZnCl4 | +3.2 (0.0125) | 15.3 | shapes differ |
| Cs | Cs2ZnCl4 | Cs2ZnCl4 | +0.7 (0.00867), +3.8 (0.0121), +13.3 (0.00808) | the reference |  |
| Cs | Cs3Tl2Cl9 | Cs2ZnCl4 | +3.2 (0.0149), +8.0 (0.00423) | 23.3 | shapes differ |
| Cs | CsAuCl4 | Cs2ZnCl4 | +2.6 (0.0145) | 26.7 | shapes differ |

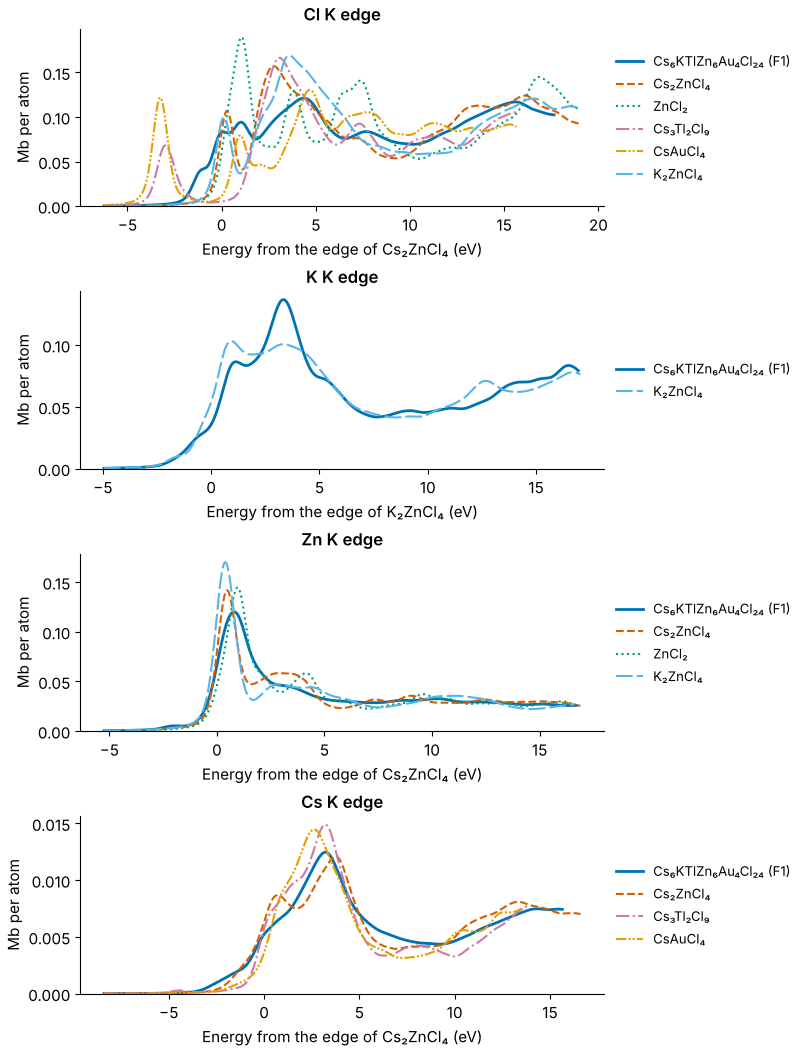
The K edges of a powder of Cs6KTlZn6Au4Cl24 (F1) and of its competing phases, with a whole core hole, in r²SCAN. Lines are broadened by a Gaussian of 0.7 eV and a Lorentzian of 0.4 eV. The hole's lifetime isn't included, and would blur a heavy element's edge much more.

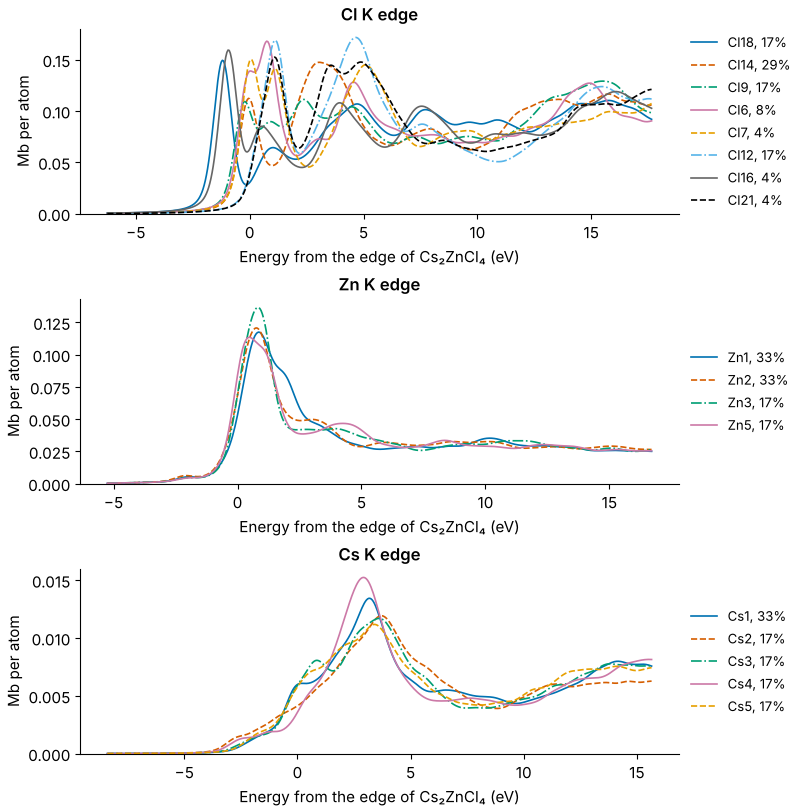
The K edges of single sites of Cs6KTlZn6Au4Cl24 (F1-1), each with the share of the element's atoms that it stands for.

### Wall times

Each is the whole time from the start to the converged result. Like runs can differ several times over from one machine to another.

```
VASP, r²SCAN, ground state, a hole in Cl6's 1s and its K edge, Cs6KTlZn6Au4Cl24 (F1-1), 84 atoms, 450 eV, 2×2×2 k-points, then 1800 bands on 2×2×2: 64.0 min on 60 virtual CPU cores (AMD EPYC)
VASP, r²SCAN, ground state, a hole in Cl7's 1s and its K edge, Cs6KTlZn6Au4Cl24 (F1-1), 84 atoms, 450 eV, 2×2×2 k-points, then 1800 bands on 2×2×2: 67.4 min on 60 virtual CPU cores (Intel(R) Xeon(R) Processor)
VASP, r²SCAN, ground state, a hole in Cl9's 1s and its K edge, Cs6KTlZn6Au4Cl24 (F1-1), 84 atoms, 450 eV, 2×2×2 k-points, then 1800 bands on 2×2×2: 46.8 min on 60 virtual CPU cores (Intel(R) Xeon(R) Processor)
VASP, r²SCAN, ground state, a hole in Cl12's 1s and its K edge, Cs6KTlZn6Au4Cl24 (F1-1), 84 atoms, 450 eV, 2×2×2 k-points, then 1800 bands on 2×2×2: 68.2 min on 60 virtual CPU cores (AMD EPYC)
VASP, r²SCAN, ground state, a hole in Cl14's 1s and its K edge, Cs6KTlZn6Au4Cl24 (F1-1), 84 atoms, 450 eV, 2×2×2 k-points, then 1800 bands on 2×2×2: 29.4 min on 60 virtual CPU cores (Intel(R) Xeon(R) Processor)
VASP, r²SCAN, ground state, a hole in Cl16's 1s and its K edge, Cs6KTlZn6Au4Cl24 (F1-1), 84 atoms, 450 eV, 2×2×2 k-points, then 1800 bands on 2×2×2: 23.3 min on 60 virtual CPU cores (AMD EPYC)
VASP, r²SCAN, ground state, a hole in Cl18's 1s and its K edge, Cs6KTlZn6Au4Cl24 (F1-1), 84 atoms, 450 eV, 2×2×2 k-points, then 1800 bands on 2×2×2: 38.1 min on 60 virtual CPU cores (AMD EPYC)
VASP, r²SCAN, ground state, a hole in Cl21's 1s and its K edge, Cs6KTlZn6Au4Cl24 (F1-1), 84 atoms, 450 eV, 2×2×2 k-points, then 1800 bands on 2×2×2: 78.7 min on 60 virtual CPU cores (Intel(R) Xeon(R) Processor)
VASP, r²SCAN, ground state, a hole in K1's 1s and its K edge, Cs6KTlZn6Au4Cl24 (F1-1), 84 atoms, 450 eV, 2×2×2 k-points, then 1800 bands on 2×2×2: 60.4 min on 60 virtual CPU cores (Intel(R) Xeon(R) Processor)
VASP, r²SCAN, ground state, a hole in Zn1's 1s and its K edge, Cs6KTlZn6Au4Cl24 (F1-1), 84 atoms, 450 eV, 2×2×2 k-points, then 1800 bands on 2×2×2: 43.4 min on 60 virtual CPU cores (Intel(R) Xeon(R) Processor)
VASP, r²SCAN, ground state, a hole in Zn2's 1s and its K edge, Cs6KTlZn6Au4Cl24 (F1-1), 84 atoms, 450 eV, 2×2×2 k-points, then 1800 bands on 2×2×2: 56.9 min on 60 virtual CPU cores (Intel(R) Xeon(R) Processor)
VASP, r²SCAN, ground state, a hole in Zn3's 1s and its K edge, Cs6KTlZn6Au4Cl24 (F1-1), 84 atoms, 450 eV, 2×2×2 k-points, then 1800 bands on 2×2×2: 63.8 min on 60 virtual CPU cores (Intel(R) Xeon(R) Processor)
VASP, r²SCAN, ground state, a hole in Zn5's 1s and its K edge, Cs6KTlZn6Au4Cl24 (F1-1), 84 atoms, 450 eV, 2×2×2 k-points, then 1800 bands on 2×2×2: 47.4 min on 60 virtual CPU cores (Intel(R) Xeon(R) Processor)
VASP, r²SCAN, ground state, a hole in Cs1's 1s and its K edge, Cs6KTlZn6Au4Cl24 (F1-1), 84 atoms, 450 eV, 2×2×2 k-points, then 1800 bands on 2×2×2: 55.0 min on 60 virtual CPU cores (Intel(R) Xeon(R) Processor)
VASP, r²SCAN, ground state, a hole in Cs2's 1s and its K edge, Cs6KTlZn6Au4Cl24 (F1-1), 84 atoms, 450 eV, 2×2×2 k-points, then 1800 bands on 2×2×2: 149.4 min on 60 virtual CPU cores (AMD EPYC)
VASP, r²SCAN, ground state, a hole in Cs3's 1s and its K edge, Cs6KTlZn6Au4Cl24 (F1-1), 84 atoms, 450 eV, 2×2×2 k-points, then 1800 bands on 2×2×2: 92.2 min on 60 virtual CPU cores (Intel(R) Xeon(R) Processor)
VASP, r²SCAN, ground state, a hole in Cs4's 1s and its K edge, Cs6KTlZn6Au4Cl24 (F1-1), 84 atoms, 450 eV, 2×2×2 k-points, then 1800 bands on 2×2×2: 105.7 min on 60 virtual CPU cores (Intel(R) Xeon(R) Processor)
VASP, r²SCAN, ground state, a hole in Cs5's 1s and its K edge, Cs6KTlZn6Au4Cl24 (F1-1), 84 atoms, 450 eV, 2×2×2 k-points, then 1800 bands on 2×2×2: 43.0 min on 60 virtual CPU cores (Intel(R) Xeon(R) Processor)
VASP, r²SCAN, ground state, a hole in Cl1's 1s and its K edge, Cs2ZnCl4, 56 atoms, 450 eV, 2×2×2 k-points, then 1260 bands on 3×3×2: 18.9 min on 60 virtual CPU cores (AMD EPYC)
VASP, r²SCAN, ground state, a hole in Cl3's 1s and its K edge, Cs2ZnCl4, 56 atoms, 450 eV, 2×2×2 k-points, then 1260 bands on 3×3×2: 21.9 min on 60 virtual CPU cores (Intel(R) Xeon(R) Processor)
VASP, r²SCAN, ground state, a hole in Zn1's 1s and its K edge, Cs2ZnCl4, 56 atoms, 450 eV, 2×2×2 k-points, then 1260 bands on 3×3×2: 26.1 min on 60 virtual CPU cores (Intel(R) Xeon(R) Processor)
VASP, r²SCAN, ground state, a hole in Cs1's 1s and its K edge, Cs2ZnCl4, 56 atoms, 450 eV, 2×2×2 k-points, then 1260 bands on 3×3×2: 32.3 min on 60 virtual CPU cores (Intel(R) Xeon(R) Processor)
VASP, r²SCAN, ground state, a hole in Cs2's 1s and its K edge, Cs2ZnCl4, 56 atoms, 450 eV, 2×2×2 k-points, then 1260 bands on 3×3×2: 37.0 min on 60 virtual CPU cores (Intel(R) Xeon(R) Processor)
VASP, r²SCAN, ground state, a hole in Cl1's 1s and its K edge, ZnCl2, 48 atoms, 450 eV, 2×2×2 k-points, then 900 bands on 3×3×3: 20.2 min on 60 virtual CPU cores (Intel(R) Xeon(R) Processor)
VASP, r²SCAN, ground state, a hole in Zn1's 1s and its K edge, ZnCl2, 48 atoms, 450 eV, 2×2×2 k-points, then 900 bands on 3×3×3: 9.1 min on 60 virtual CPU cores (Intel(R) Xeon(R) Processor)
VASP, r²SCAN, ground state, a hole in Cl1's 1s and its K edge, Cs3Tl2Cl9, 56 atoms, 450 eV, 2×2×2 k-points, then 1200 bands on 3×3×2: 11.5 min on 60 virtual CPU cores (AMD EPYC)
VASP, r²SCAN, ground state, a hole in Cl2's 1s and its K edge, Cs3Tl2Cl9, 56 atoms, 450 eV, 2×2×2 k-points, then 1200 bands on 3×3×2: 20.3 min on 60 virtual CPU cores (Intel(R) Xeon(R) Processor)
VASP, r²SCAN, ground state, a hole in Cs1's 1s and its K edge, Cs3Tl2Cl9, 56 atoms, 450 eV, 2×2×2 k-points, then 1200 bands on 3×3×2: 35.1 min on 60 virtual CPU cores (Intel(R) Xeon(R) Processor)
VASP, r²SCAN, ground state, a hole in Cl1's 1s and its K edge, CsAuCl4, 36 atoms, 450 eV, 3×3×2 k-points, then 780 bands on 3×3×3: 20.6 min on 60 virtual CPU cores (Intel(R) Xeon(R) Processor)
VASP, r²SCAN, ground state, a hole in Cs1's 1s and its K edge, CsAuCl4, 36 atoms, 450 eV, 3×3×2 k-points, then 780 bands on 3×3×3: 17.9 min on 60 virtual CPU cores (Intel(R) Xeon(R) Processor)
VASP, r²SCAN, ground state, a hole in Cl9's 1s and its K edge, K2ZnCl4, 168 atoms, 450 eV, 2×2×1 k-points, then 3240 bands on 2×2×1: 212.1 min on 60 virtual CPU cores (Intel(R) Xeon(R) Processor)
VASP, r²SCAN, ground state, a hole in Cl11's 1s and its K edge, K2ZnCl4, 168 atoms, 450 eV, 2×2×1 k-points, then 3240 bands on 2×2×1: 131.6 min on 60 virtual CPU cores (Intel(R) Xeon(R) Processor)
VASP, r²SCAN, ground state, a hole in K3's 1s and its K edge, K2ZnCl4, 168 atoms, 450 eV, 2×2×1 k-points, then 3240 bands on 2×2×1: 297.5 min on 60 virtual CPU cores (Intel(R) Xeon(R) Processor)
VASP, r²SCAN, ground state, a hole in K4's 1s and its K edge, K2ZnCl4, 168 atoms, 450 eV, 2×2×1 k-points, then 3240 bands on 2×2×1: 118.0 min on 60 virtual CPU cores (Intel(R) Xeon(R) Processor)
VASP, r²SCAN, ground state, a hole in Zn2's 1s and its K edge, K2ZnCl4, 168 atoms, 450 eV, 2×2×1 k-points, then 3240 bands on 2×2×1: 131.5 min on 60 virtual CPU cores (Intel(R) Xeon(R) Processor)
VASP, r²SCAN, ground state, a hole in Zn3's 1s and its K edge, K2ZnCl4, 168 atoms, 450 eV, 2×2×1 k-points, then 3240 bands on 2×2×1: 204.3 min on 60 virtual CPU cores (Intel(R) Xeon(R) Processor)
VASP, r²SCAN, ground state, a hole in Au1's 1s and its K edge (the edge failed), Au, 27 atoms, 450 eV, 5×5×5 k-points: 182.2 min on 16 virtual CPU cores (AMD EPYC)
```

## Surface energies, cleavage and equilibrium shape of Cs₆KTlZn₆Au₄Cl₂₄, polymorph F1

### Set-up

The slabs are cut from polymorph F1, in its state F1-1, as DFT relaxed it. Miller indices refer to the conventional P1 cell with a = 9.503, b = 9.749 and c = 14.055 Å, α = 81.7°, β = 77.1° and γ = 89.6°.

A face's energy γ is what it costs to make a unit of its area, found from a slab with two faces: γ = (E_slab − N e_crystal)/2A, where the slab has N atoms and A is the area of one side. It sets which faces a crystal shows, where it cleaves, and how much small particles or thin films pay for their surface.

The many faces and cuts are ranked first in PET-MAD, an open machine-learned potential trained on r²SCAN, with the D3 dispersion correction added. The faces tried are the lattice's densest planes and those whose planes of atoms lie furthest apart. Each is cut between every two planes of atoms, through a plane whose atoms can be shared between the two sides, and along the path that breaks the weakest bonds, which needn't be flat. Every slab has the crystal's own composition. The lowest cuts are relaxed with their middle held, first in their own symmetry and then after a random shake of 0.1 Å.

### The ranking in PET-MAD

| Face | Spacing of lattice planes (Å) | Widest empty space between planes of atoms (Å) | Faces of its kind, with their opposites |
| --- | --- | --- | --- |
| (001) | 13.55 | 1.30 | 2 |
| (010) | 9.64 | 1.05 | 2 |
| (100) | 9.26 | 0.69 | 2 |
| (101) | 8.60 | 0.69 | 2 |
| (011) | 8.46 | 0.71 | 2 |
| (0 1 −1) | 7.37 | 0.81 | 2 |
| (1 0 −1) | 6.96 | 0.63 | 2 |
| (1 −1 0) | 6.77 | 0.54 | 2 |
| (111) | 6.65 | 0.53 | 2 |
| (110) | 6.59 | 0.50 | 2 |

For the cuts that were relaxed the program returned the following, with energies in J/m². Each relaxation has at most 90 steps, and a shake is kept only if it gains over 0.02 J/m² and 4%. A result is rejected if an atom moves over 3 Å, atoms come too close, the slab swells by 2.4 Å or its surface energy falls below −0.03 J/m², which may also drop a real reconstruction. Broken bonds are counted for one surface cell, whose area is given. A bond's cutoff is put in the widest gap among that pair's distances in the crystal, between 1.15 and 1.4 times the shortest, which gives 2.89 Å for Au–Cl, 4.07 Å for Cs–Cl, 3.94 Å for K–Cl, 4.06 Å for Tl–Cl and 2.78 Å for Zn–Cl.

| Face | Atoms | Area (Å²) | Like sides | Broken bonds | Largest move (Å) | As cut | Relaxed | Shaken |
| --- | --- | --- | --- | --- | --- | --- | --- | --- |
| (1 0 −1) | 84 | 180.6 | no | 17 Cs–Cl, 1 Zn–Cl, 2 Tl–Cl | 0.84 | 0.269 | 0.212 | 0.212 |
| (001) | 42 | 92.6 | no | 8 Cs–Cl, 3 Tl–Cl | 1.30 | 0.262 | 0.213 | 0.213 |
| (001) | 42 | 92.6 | no | 1 Zn–Cl, 8 Cs–Cl | 0.86 | 0.313 | 0.222 | 0.222 |
| (100) | 42 | 135.6 | no | 10 Cs–Cl, 1 Zn–Cl, 3 Tl–Cl, 1 Au–Cl | 2.96 | 0.405 | 0.227 | 0.227 |
| (1 0 −1) | 168 | 361.1 | no | 37 Cs–Cl, 2 Zn–Cl, 4 Tl–Cl | 0.89 | 0.297 | 0.235 | 0.235 |
| (111) | 84 | 188.9 | no | 12 Cs–Cl, 1 Au–Cl, 2 Zn–Cl, 2 Tl–Cl, 3 K–Cl | 1.71 | 0.408 | 0.240 | 0.240 |
| (010) | 42 | 130.2 | no | 8 Cs–Cl, 1 Zn–Cl, 1 Tl–Cl, 2 K–Cl | 0.86 | 0.311 | 0.241 | 0.241 |
| (1 0 −1) | 168 | 361.1 | no | 36 Cs–Cl, 2 Zn–Cl, 4 Tl–Cl | 1.08 | 0.330 | 0.248 | 0.248 |
| (010) | 42 | 130.2 | no | 1 Au–Cl, 3 K–Cl, 2 Tl–Cl, 7 Cs–Cl | 2.20 | 0.423 | 0.248 | 0.248 |
| (0 1 −1) | 84 | 170.5 | no | 8 Cs–Cl, 1 Au–Cl, 2 Zn–Cl, 2 Tl–Cl, 2 K–Cl | 2.34 | 0.447 | 0.251 | 0.251 |
| (0 1 −1) | 84 | 170.5 | no | 2 K–Cl, 1 Zn–Cl, 15 Cs–Cl, 3 Tl–Cl | 1.37 | 0.341 | 0.252 | 0.252 |
| (111) | 84 | 188.9 | no | 16 Cs–Cl, 3 K–Cl, 1 Au–Cl, 2 Tl–Cl | 1.37 | 0.360 | 0.253 | 0.253 |
| (100) | 84 | 271.2 | no | 2 Zn–Cl, 26 Cs–Cl, 4 Tl–Cl | 0.73 | 0.310 | 0.256 | 0.256 |
| (100) | 42 | 135.6 | no | 1 Zn–Cl, 13 Cs–Cl, 2 Tl–Cl | 0.73 | 0.310 | 0.256 | 0.256 |
| (1 −1 0) | 84 | 185.5 | no | 5 Zn–Cl, 1 K–Cl, 13 Cs–Cl, 3 Tl–Cl | 2.18 | 0.518 | 0.257 | 0.257 |
| (110) | 84 | 190.4 | no | 12 Cs–Cl, 5 Zn–Cl, 2 K–Cl, 2 Tl–Cl | 2.59 | 0.493 | 0.325 | 0.258 |
| (100) | 42 | 135.6 | no | 16 Cs–Cl, 2 Tl–Cl | 2.59 | 0.306 | 0.259 | 0.259 |
| (111) | 168 | 377.7 | no | 25 Cs–Cl, 2 Au–Cl, 4 Zn–Cl, 4 Tl–Cl, 6 K–Cl | 2.88 | 0.434 | 0.259 | rejected |
| (0 1 −1) | 84 | 170.5 | no | 16 Cs–Cl, 1 Zn–Cl, 2 Tl–Cl, 2 K–Cl | 2.36 | 0.344 | 0.262 | 0.262 |
| (011) | 84 | 148.3 | no | 1 Zn–Cl, 11 Cs–Cl, 3 K–Cl, 2 Tl–Cl | 1.02 | 0.337 | 0.264 | 0.264 |
| (010) | 42 | 130.2 | no | 3 K–Cl, 8 Cs–Cl, 1 Zn–Cl, 1 Au–Cl | 1.89 | 0.416 | 0.266 | 0.266 |
| (111) | 168 | 377.7 | no | 23 Cs–Cl, 5 Zn–Cl, 5 Tl–Cl, 2 Au–Cl, 6 K–Cl | 1.66 | 0.466 | 0.268 | 0.268 |
| (101) | 84 | 146.1 | no | 17 Cs–Cl, 2 Tl–Cl | 1.28 | 0.302 | 0.268 | 0.268 |
| (001) | 84 | 185.3 | no | 2 Au–Cl, 14 Cs–Cl, 1 Zn–Cl, 5 Tl–Cl | 1.92 | 0.484 | 0.268 | 0.267 |
| (1 0 −1) | 84 | 180.6 | no | 18 Cs–Cl, 1 Zn–Cl, 2 Tl–Cl | 0.89 | 0.357 | 0.270 | 0.270 |
| (1 −1 0) | 84 | 185.5 | no | 16 Cs–Cl, 2 Zn–Cl, 1 Au–Cl, 1 Tl–Cl | 1.77 | 0.449 | 0.274 | 0.274 |
| (001) | 42 | 92.6 | no | 4 Tl–Cl, 8 Cs–Cl | 0.74 | 0.334 | 0.275 | 0.275 |
| (1 0 −1) | 84 | 180.6 | no | 20 Cs–Cl, 1 Zn–Cl, 2 Tl–Cl | 1.04 | 0.348 | 0.275 | 0.275 |
| (0 1 −1) | 168 | 341.0 | no | 5 Tl–Cl, 26 Cs–Cl, 5 Zn–Cl, 2 K–Cl | 2.34 | 0.442 | 0.278 | 0.278 |
| (011) | 84 | 148.3 | no | 2 Zn–Cl, 10 Cs–Cl, 4 K–Cl, 2 Tl–Cl | 2.08 | 0.443 | 0.279 | 0.279 |
| (001) | 84 | 185.3 | no | 2 Au–Cl, 16 Cs–Cl, 6 Tl–Cl | 2.15 | 0.396 | 0.279 | 0.279 |
| (011) | 168 | 296.7 | no | 7 K–Cl, 4 Zn–Cl, 20 Cs–Cl, 4 Tl–Cl | 1.93 | 0.434 | 0.281 | 0.281 |
| (111) | 84 | 188.9 | no | 19 Cs–Cl, 3 K–Cl, 3 Tl–Cl | 2.56 | 0.348 | 0.284 (cut to 40 steps, as more were rejected) | rejected |
| (101) | 84 | 146.1 | no | 3 Tl–Cl, 3 Zn–Cl, 8 Cs–Cl, 3 K–Cl | 1.79 | 0.475 | 0.289 | 0.288 |
| (110) | 168 | 380.8 | no | 4 Zn–Cl, 38 Cs–Cl, 7 K–Cl, 2 Au–Cl, 2 Tl–Cl | 1.89 | 0.491 | 0.291 | 0.291 |
| (1 −1 0) | 168 | 371.1 | no | 4 Zn–Cl, 36 Cs–Cl, 2 Au–Cl, 2 Tl–Cl | 2.30 | 0.484 | 0.291 | 0.291 |
| (1 −1 0) | 84 | 185.5 | no | 2 Zn–Cl, 18 Cs–Cl, 1 Au–Cl, 1 Tl–Cl | 2.30 | 0.484 | 0.291 | 0.291 |
| (010) | 42 | 130.2 | no | 7 Cs–Cl, 1 Au–Cl, 1 Tl–Cl, 3 K–Cl | 0.94 | 0.417 | 0.297 | 0.297 |
| (110) | 84 | 190.4 | no | 17 Cs–Cl, 3 Zn–Cl, 2 Tl–Cl, 1 K–Cl | 1.63 | 0.419 | 0.298 | 0.298 |
| (101) | 84 | 146.1 | no | 1 Au–Cl, 1 Zn–Cl, 15 Cs–Cl | 2.23 | 0.490 | 0.298 | 0.298 |
| (0 1 −1) | 84 | 170.5 | no | 13 Cs–Cl, 3 Tl–Cl, 2 Zn–Cl, 1 K–Cl | 1.24 | 0.408 | 0.299 | 0.299 |
| (111) | 84 | 188.9 | no | 14 Cs–Cl, 4 Zn–Cl, 4 Tl–Cl, 1 K–Cl | 2.23 | 0.471 | 0.304 | 0.304 |
| (1 −1 0) | 84 | 185.5 | no | 19 Cs–Cl, 2 Tl–Cl, 3 K–Cl | 1.06 | 0.356 | 0.306 | 0.306 |
| (100) | 42 | 135.6 | no | 3 K–Cl, 8 Cs–Cl, 3 Zn–Cl, 1 Tl–Cl | 1.41 | 0.434 | 0.306 | 0.306 |
| (110) | 168 | 380.8 | no | 26 Cs–Cl, 9 Zn–Cl, 4 K–Cl, 4 Tl–Cl | 2.55 | 0.499 | 0.308 | 0.300 |
| (110) | 84 | 190.4 | no | 24 Cs–Cl, 4 Tl–Cl, 3 K–Cl | 1.52 | 0.378 | 0.317 | 0.317 |
| (1 −1 0) | 84 | 185.5 | no | 20 Cs–Cl, 2 Tl–Cl, 3 K–Cl | 1.74 | 0.363 | 0.326 | 0.326 |
| (010) | 42 | 130.2 | no | 10 Cs–Cl, 3 Tl–Cl, 3 K–Cl | 2.25 | 0.403 | 0.331 (cut to 40 steps, as more were rejected) | 0.329 |
| (001) | 84 | 185.3 | no | 7 Tl–Cl, 14 Cs–Cl, 2 Zn–Cl | 2.03 | 0.469 | 0.332 | 0.332 |
| (010) | 42 | 130.2 | no | 10 Cs–Cl, 2 Tl–Cl, 3 K–Cl | 0.98 | 0.383 | 0.336 | 0.336 |
| (101) | 168 | 292.1 | no | 30 Cs–Cl, 4 Au–Cl |  | 0.479 | rejected | rejected |
| (101) | 84 | 146.1 | no | 15 Cs–Cl, 2 Au–Cl |  | 0.479 | rejected | rejected |

A face's best cut is its lowest, though a tie within 5% goes to one with like sides, and then to the one with fewest atoms. The whole ranking took 7.0 core-hours.

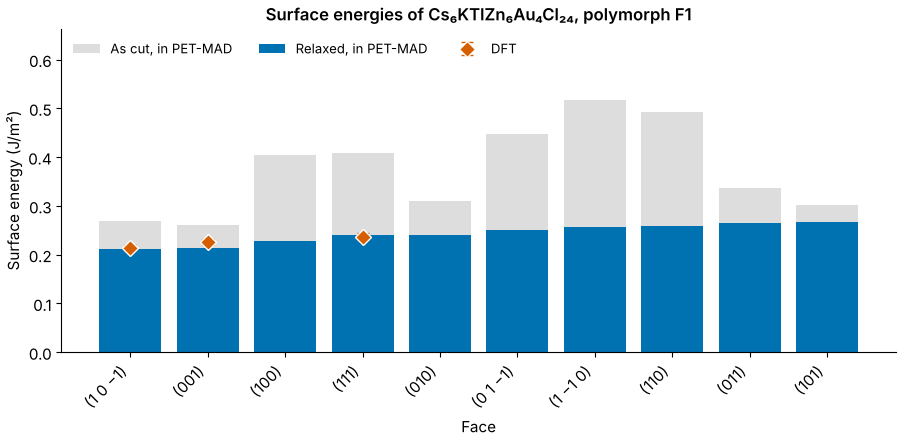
The energy of each face's best cut, before and after relaxing in PET-MAD, and in DFT for the faces that were run there, with their numerical errors where those are larger than the markers.

### The equilibrium shape

By Wulff's construction, the shape of least surface energy for its volume has each face at a distance from the centre in proportion to its γ. A face whose plane lies outside the others' doesn't appear. Where a slab's sides differ, both get their mean energy.

| Face | γ (J/m²) | Share of the area |
| --- | --- | --- |
| (1 0 −1) | 0.212 | 14% |
| (001) | 0.213 | 20% |
| (100) | 0.227 | 9% |
| (111) | 0.240 | 12% |
| (010) | 0.241 | 11% |
| (0 1 −1) | 0.251 | 8% |
| (1 −1 0) | 0.257 | 9% |
| (110) | 0.258 | 3% |
| (011) | 0.264 | 7% |
| (101) | 0.268 | 7% |

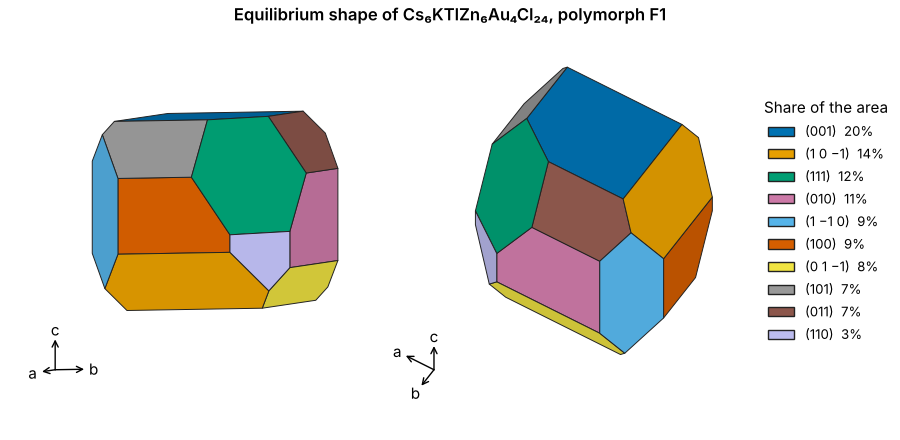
The equilibrium shape by Wulff's construction from PET-MAD's surface energies, seen from two directions. Faces that symmetry makes equal share a colour with their opposites, and the arrows are the cell's edges.

The mean over the area is Σ share × γ = 0.236 J/m², and the faces' spread about it is 8% of that. With the distances in units of γ, the shape has an area of 0.8927 and a volume of 0.07025, so its shape factor A/V^(2/3) is 5.24, against (36π)^(1/3) = 4.84 for a sphere. The crystal has 29.90 Å³ an atom, so a particle whose volume is that of a cube of side L has a surface energy per atom of 14.73 meV/Å² × 5.24 × 29.90 Å³/L, which is 46 meV for 5 nm, 12 meV for 20 nm and 2 meV for 100 nm.

### Slabs in DFT

The faces (1 0 −1), (001) and (111) are calculated in r²SCAN+rVV10, in VASP with a 600 eV cutoff. Each run starts from PET-MAD's slab. After each DFT point, the next geometry is the least of PET-MAD's energy with its slope corrected to DFT's forces, within 0.2 Å.

#### The (1 0 −1) face

The slab has 84 atoms in 2 repeats of the crystal, and as cut is 13.7 Å thick between its outermost atoms, with 16.4 Å of vacuum. Its surface cell is 9.749 by 18.638 Å at 83.5°, with an area of 180.55 Å², and its k-mesh is 2×1×1. The cut breaks 17 Cs–Cl bonds, 1 Zn–Cl bond and 2 Tl–Cl bonds in each surface cell. For speed the projectors are applied in real space, here and in the crystal's run. Its two sides differ, so a dipole correction is applied, and the energy is the mean of the two. The 29 atoms nearest the middle are held.

The crystal itself is calculated first, in a cell with the same surface vectors and a 2×1×2 mesh, so that errors of the mesh cancel. VASP printed:

```
  FREE ENERGIE OF THE ION-ELECTRON SYSTEM (eV)
  ---------------------------------------------------
  free  energy   TOTEN  =      -668.39547812 eV

  energy  without entropy=     -668.39547812  energy(sigma->0) =     -668.39547812

 POSITION                                       TOTAL-FORCE (eV/Angst)
 -----------------------------------------------------------------------------------
      5.93254      1.54997      0.99656         0.004716      0.008027     -0.010300
      7.95553     19.95454      6.60976        -0.000785      0.000075      0.000814
      6.39012      4.08229      4.00610         0.007287      0.001476      0.000290
      1.23976      3.61934      2.56862        -0.003596     -0.002073      0.002008
      5.83154     12.40339      6.64195        -0.001183     -0.011573      0.008362
      7.94194     11.99346      3.50211        -0.002691     -0.000567     -0.008916
      6.76970      8.36158      4.28195        -0.002307      0.005848     -0.000930
      9.14424     10.19425      6.53530        -0.000379     -0.004908      0.002677
      3.15203      6.61647      3.08640        -0.002494      0.005841     -0.000181
      2.54889      8.16241      6.38910        -0.001092      0.001619     -0.002741
      3.25568     11.08329      3.20349         0.000563      0.002311     -0.002329
     10.12167      8.99570      3.22497        -0.005463     -0.000686     -0.004849
      3.92176     17.94228      6.04864        -0.006026     -0.006804     -0.001860
      4.18891     17.28472      2.31436        -0.004643     -0.004818      0.004435
      3.85917     14.55529      4.79171        -0.007327      0.002214     -0.001922
      7.12008      9.48604      0.80665         0.002910      0.002595      0.008522
     11.01798     13.96109      2.31021        -0.003598     -0.001241      0.002731
     10.40172     14.37113      6.61932        -0.003539      0.003517      0.004198
     10.73256     17.15673      4.04127         0.001353      0.003262      0.003363
      7.46591     15.78631      3.18561         0.002768     -0.013896      0.009418
      9.38033     16.74104      0.52995        -0.001368      0.003035     -0.002888
      9.69857      6.00111      5.09214         0.003124     -0.000205     -0.004365
     11.38070     20.76191      5.43684         0.000157     -0.004250      0.008933
      4.94060     22.33109      5.92797         0.004651      0.000203      0.003011
      4.85183      6.15226      5.77900         0.005174      0.003687     -0.000181
      8.43337      9.97764      4.46776        -0.000602     -0.006315     -0.002800
      3.31912     16.65151      4.26857         0.002854      0.002544     -0.006391
      3.05851     22.46396      4.75774        -0.003863      0.005614     -0.001843
      9.70169     15.67503      2.60262        -0.003447      0.006056     -0.010894
      1.65288      7.50815      4.47143        -0.000665     -0.000268      0.004847
      9.27250     21.57998      5.83172         0.000659     -0.009904      0.002274
     11.41107     19.43270      1.45391         0.000403     -0.000394     -0.000149
      2.55811     11.59302      6.56363        -0.000618      0.004591      0.001420
      8.30707      6.16962      1.89074        -0.000041      0.007958      0.001558
     10.27524     11.23061      0.52535         0.000417      0.001803      0.006084
      6.01211     19.89845      3.70779         0.003710     -0.008454      0.003810
      4.91906     13.72186      1.66251        -0.001259     -0.000031      0.004439
      5.80549      3.73015      0.31292         0.005203     -0.002824     -0.004990
      9.11126     13.32553      5.03734         0.006137     -0.011006     -0.002442
      4.98355      9.74764      3.81958         0.010182      0.001751      0.008864
      7.35963     15.74722      5.49334        -0.010514      0.014469     -0.022707
      4.17039      8.73939      0.80162         0.005232      0.001724      0.001619
 -----------------------------------------------------------------------------------
    total drift:                                0.006343     -0.010181     -0.001129
```

Its 42 atoms have −668.3955 eV, or −15.91418 eV each, and its largest force is 0.029 eV/Å. Those leftover forces are taken off the slab's, and the work that they do is added back to its energy, so that only the face moves the atoms.

The slab's point 1:

```
       N       E                     dE             d eps       ncg     rms          rms(c)
DAV:   1    -0.133213147458E+04   -0.13321E+04   -0.20060E+01  2985   0.186E+01    0.122E+01
DAV:   2    -0.133198620696E+04    0.14527E+00   -0.11588E+00  3510   0.939E+00    0.103E+01
DAV:   3    -0.133196759366E+04    0.18613E-01   -0.11244E+00  3375   0.133E+01    0.404E+00
DAV:   4    -0.133199577304E+04   -0.28179E-01   -0.38548E-01  3600   0.249E+00    0.137E+00
DAV:   5    -0.133194593673E+04    0.49836E-01   -0.17939E-01  3255   0.621E+00    0.628E-01
DAV:   6    -0.133195017558E+04   -0.42388E-02   -0.81058E-02  3750   0.899E-01    0.328E-01
DAV:   7    -0.133195003486E+04    0.14072E-03   -0.97663E-03  3375   0.113E+00    0.242E-01
DAV:   8    -0.133195015508E+04   -0.12022E-03   -0.18341E-03  3345   0.419E-01    0.727E-02
DAV:   9    -0.133195024405E+04   -0.88974E-04   -0.47364E-04  3300   0.961E-02    0.543E-02
DAV:  10    -0.133195024847E+04   -0.44209E-05   -0.26377E-05  1620   0.426E-02
   1 F= -.13319502E+04 E0= -.13319502E+04  d E =-.938391-103

  FREE ENERGIE OF THE ION-ELECTRON SYSTEM (eV)
  ---------------------------------------------------
  free  energy   TOTEN  =     -1331.95024847 eV

  energy  without entropy=    -1331.95024847  energy(sigma->0) =    -1331.95024847

 dipolmoment           0.000000      0.000000      0.598787 electrons x Angstroem

 POSITION                                       TOTAL-FORCE (eV/Angst)
 -----------------------------------------------------------------------------------
     10.80875     14.06947      8.32581        -0.013794     -0.001280      0.005893
      4.26326     17.22364      8.82300        -0.020881      0.001304     -0.015077
      1.09371      3.39256      9.05834        -0.007702      0.014525      0.006886
      3.20127      6.58401      9.60765        -0.031447      0.011965      0.017768
      7.53590     15.79147      9.70074         0.011452     -0.026803      0.014616
      3.26689     11.05850      9.78580         0.045005     -0.018208     -0.001883
     10.14758      8.93647      9.68206        -0.019966      0.004783     -0.027400
      7.97852     11.97622     10.05736        -0.005609     -0.034216     -0.029445
      6.44121      4.01365     10.50909         0.016647      0.013107     -0.000011
     10.72907     17.12833     10.59596         0.032803     -0.002796     -0.037114
      6.82654      8.33781     10.66764        -0.002674     -0.001269     -0.004219
      3.66765     14.57240     11.31748        -0.013170     -0.004907     -0.067522
      9.77318      5.94552     11.60917         0.023478     -0.004613     -0.029590
      9.33002      2.23260     12.12669         0.004572      0.009725     -0.015326
      2.89612      3.74310     12.37911        -0.003053      0.006166     -0.029592
      3.92176     17.94228     12.57613         0.092734      0.027859     -0.042119
      2.54889      8.16241     12.91659        -0.034838      0.014760     -0.035160
      9.14424     10.19425     13.06279        -0.006954      0.096358     -0.180368
      5.85631      1.43500     13.13725        -0.041075     -0.022992     -0.078124
     10.40172     14.37113     13.14680        -0.071193      0.004382     -0.066901
      5.83154     12.40339     13.16944         0.016857      0.099387     -0.045301
      7.35009      4.69717     14.01232        -0.043886      0.046667     -0.069470
      7.18905     15.96170     14.28902        -0.006141      0.004255     -0.142346
      6.00151      8.02564     14.47893         0.012400      0.043222     -0.100399
      8.98774      1.91721     15.79257        -0.012346     -0.012566      0.003287
      2.15867      5.24084     15.79672        -0.002437     -0.040791     -0.060496
      1.30874     10.09500     16.05099         0.013085     -0.004412      0.036228
      3.22101     13.09214     16.56877         0.062265      0.024655     -0.064162
      5.43567      3.74243     16.66797         0.008031     -0.021196     -0.051754
      3.32465     17.55895     16.68586         0.006913     -0.031731     -0.150588
     10.19064     15.47137     16.70733        -0.024724      0.021044      0.053598
      8.01091     18.46912     16.98448         0.063585     -0.082645      0.102040
      6.45910     10.55796     17.48846        -0.054609      0.053969     -0.128048
      8.70231      5.11285     17.52364        -0.021265     -0.015845     -0.045322
      6.84753     14.86507     17.80044        -0.017588     -0.004047     -0.008456
      1.79070      2.48598     18.25468        -0.001014      0.012962     -0.007612
      9.72747     12.44783     18.50145         0.017680     -0.032001     -0.020571
      9.30551      8.69757     18.90068        -0.008353      0.016362      0.010155
      2.81414     10.33204     19.55279         0.015311     -0.006226     -0.014325
      1.90460      5.79894     19.56065        -0.004214     -0.030187     -0.003847
      2.55521     14.59683     19.89434        -0.006328     -0.014022     -0.041378
      9.22367     16.62911     20.09146        -0.022045     -0.012205     -0.005621
      5.99403      7.70546     19.87653         0.004206     -0.005770     -0.003167
      8.29977      2.31746     20.17125         0.052526      0.020565      0.050949
      3.85263      0.40838     20.05261         0.005337     -0.000537      0.026682
      7.21428     11.02393     21.06234        -0.015254     -0.012154     -0.015167
      5.24761      4.04831     21.23047        -0.022869      0.017000      0.073532
      5.99094     14.65246     21.63671        -0.018502     -0.025137     -0.015899
      4.85756      6.15813     12.29023         0.008994     -0.008732      0.004931
      4.97070     12.57515     19.40931         0.010689      0.045787      0.018857
      9.79668     15.23206      9.83656         0.009206     -0.048550      0.073120
      3.31905     16.72652     10.76893        -0.004835      0.000831      0.031582
      8.51935      9.90050     10.97240        -0.022412     -0.009572      0.031310
      1.73132      7.50397     10.96482         0.025531     -0.032205      0.038723
      0.99032      3.85607     11.23364         0.002279     -0.006072      0.006950
      7.22027      3.03865     12.39002        -0.020770      0.002342      0.018210
      7.67145      3.63115     16.08498        -0.011800     -0.048757      0.075993
      1.28226      4.61173     17.74456        -0.008596     -0.004993      0.056365
      8.53398     16.47552     18.00876        -0.006582      0.035451      0.042629
      1.70615     13.93655     17.95128        -0.005089      0.013713      0.070315
     10.77793     10.34644     18.26443         0.004125      0.039909      0.010265
      7.15508      9.54974     19.37551         0.013970     -0.019373     -0.000294
      4.65026     13.76659      8.31127         0.004159      0.007880      0.055154
      8.54264      5.85282      8.48740         0.010750      0.002012      0.053243
      3.91723      1.39167     10.14185         0.004019     -0.023733      0.079337
      2.55811     11.59302     13.09112         0.091030     -0.116589      0.108783
     10.34421     17.70627     14.00772         0.005061      0.090510      0.121737
      9.38083      7.38882     14.93627         0.005159     -0.006502      0.057338
      2.88882      1.67798     15.14488         0.005977      0.033630      0.015638
      8.37604     12.64528     15.37310        -0.081897     -0.054426      0.164636
      3.98187      7.85457     17.19015        -0.051264      0.075945      0.132823
      2.58514     18.07816     19.90946         0.013714     -0.005675     -0.001551
      8.39354      5.71255     20.91165        -0.010808     -0.015252     -0.034168
      9.26458     13.58782     21.67660         0.010669      0.048470     -0.001619
      5.01084      9.72084     10.31802        -0.003582      0.017073      0.030226
      9.15239     13.29755     11.56694        -0.015013     -0.007565      0.005585
      7.33053     15.78638     12.01648        -0.000895      0.018634     -0.012812
      5.87447     10.20582     13.79529         0.008080     -0.089160     -0.002632
      5.05252     16.22330     17.30195         0.055872     -0.000648      0.022352
      7.01334      1.26771     18.59378        -0.009712     -0.010458     -0.024577
      5.36320      3.76939     18.97500         0.020956      0.006431     -0.056543
      5.95438     16.78118     20.82200        -0.005492     -0.011093     -0.039155
      4.23937     15.21506     14.28399        -0.003931     -0.022741      0.156583
      2.51467      3.04492     21.05219         0.001481      0.007010     -0.057190
 -----------------------------------------------------------------------------------
    total drift:                                0.086321     -0.019405      0.051916
```

The slab's point 2, which is its lowest:

```
       N       E                     dE             d eps       ncg     rms          rms(c)
DAV:   1    -0.132726812469E+04   -0.13273E+04   -0.39860E+02  3480   0.568E+01    0.720E+00
DAV:   2    -0.133176088206E+04   -0.44928E+01   -0.40374E+01  2910   0.126E+01    0.283E+00
DAV:   3    -0.133197296907E+04   -0.21209E+00   -0.20306E+00  3705   0.412E+00    0.144E+00
DAV:   4    -0.133197885333E+04   -0.58843E-02   -0.12987E-01  3420   0.128E+00    0.130E+00
DAV:   5    -0.133197081761E+04    0.80357E-02   -0.18457E-02  3690   0.556E-01    0.898E-01
DAV:   6    -0.133197229641E+04   -0.14788E-02   -0.37633E-02  3315   0.491E-01    0.386E-01
DAV:   7    -0.133197433886E+04   -0.20424E-02   -0.73345E-03  3435   0.307E-01    0.251E-01
DAV:   8    -0.133197539666E+04   -0.10578E-02   -0.12355E-03  3510   0.149E-01    0.187E-01
DAV:   9    -0.133197556604E+04   -0.16938E-03   -0.62153E-04  3210   0.963E-02    0.986E-02
DAV:  10    -0.133197570916E+04   -0.14312E-03   -0.11363E-03  3330   0.850E-02    0.350E-02
DAV:  11    -0.133197574583E+04   -0.36666E-04   -0.20894E-04  2760   0.486E-02    0.327E-02
DAV:  12    -0.133197578271E+04   -0.36875E-04   -0.12241E-05  1605   0.170E-02    0.349E-02
DAV:  13    -0.133197582243E+04   -0.39729E-04   -0.83917E-06  1530   0.177E-02    0.253E-02
DAV:  14    -0.133197601675E+04   -0.19431E-03   -0.36487E-05  1605   0.401E-02    0.116E-02
DAV:  15    -0.133197603844E+04   -0.21691E-04   -0.20875E-05  1620   0.213E-02
   1 F= -.13319760E+04 E0= -.13319760E+04  d E =-.376688E-99

  FREE ENERGIE OF THE ION-ELECTRON SYSTEM (eV)
  ---------------------------------------------------
  free  energy   TOTEN  =     -1331.97603844 eV

  energy  without entropy=    -1331.97603844  energy(sigma->0) =    -1331.97603844

 dipolmoment           0.000000      0.000000      0.535817 electrons x Angstroem

 POSITION                                       TOTAL-FORCE (eV/Angst)
 -----------------------------------------------------------------------------------
     10.82638     13.99379      8.38832         0.003636     -0.010400      0.004945
      4.26509     17.21200      8.82246        -0.003405     -0.005244      0.006309
      1.10435      3.38778      9.05447         0.001087     -0.000523      0.001512
      3.19498      6.56597      9.61737        -0.002080     -0.001908      0.003308
      7.56431     15.75449      9.70875         0.003348     -0.021453      0.008990
      3.32166     11.02486      9.81221         0.005868     -0.003798      0.008707
     10.14526      8.92493      9.68570        -0.003860     -0.004236     -0.003785
      7.96646     11.94058     10.07754        -0.009423     -0.011576     -0.003282
      6.42616      4.01986     10.51457         0.003405      0.007385      0.005152
     10.73930     17.11261     10.57780         0.002680      0.007974     -0.002737
      6.84392      8.26816     10.71359        -0.002939     -0.010063      0.011221
      3.65160     14.56488     11.31471        -0.012713     -0.001849      0.001328
      9.78265      5.93172     11.61978         0.004100     -0.000123     -0.002671
      9.31639      2.22751     12.10429        -0.004221     -0.005777      0.003191
      2.89234      3.73359     12.37972         0.005258     -0.000172      0.004823
      3.92176     17.94228     12.57613         0.090309      0.020663     -0.028280
      2.54889      8.16241     12.91659        -0.027153      0.025409      0.007142
      9.14424     10.19425     13.06279         0.005733      0.094015     -0.120621
      5.85631      1.43500     13.13725        -0.035914     -0.030313     -0.040999
     10.40172     14.37113     13.14680        -0.106710     -0.029998     -0.079981
      5.83154     12.40339     13.16944         0.018839      0.111109     -0.037716
      7.35009      4.69717     14.01232        -0.038886      0.056971     -0.054846
      7.18905     15.96170     14.28902        -0.009002      0.010229     -0.119219
      6.00151      8.02564     14.47893         0.011746      0.041091     -0.090376
      8.98774      1.91721     15.79257        -0.014027     -0.012086     -0.005190
      2.15867      5.24084     15.79672        -0.014816     -0.041090     -0.037396
      1.30874     10.09500     16.05099         0.013849     -0.004786      0.029496
      3.22101     13.09214     16.56877         0.044851      0.038311     -0.050647
      5.43567      3.74243     16.66797         0.023996     -0.023862     -0.024223
      3.32465     17.55895     16.68586         0.003948     -0.032662     -0.154511
     10.19064     15.47137     16.70733        -0.045786      0.029897      0.086722
      8.01091     18.46912     16.98448         0.081497     -0.037751      0.110197
      6.45910     10.55796     17.48846        -0.048558      0.058519     -0.142012
      8.70231      5.11285     17.52364        -0.014221     -0.015025     -0.058715
      6.85102     14.86576     17.79199         0.000364      0.001757     -0.003594
      1.79673      2.48017     18.23392        -0.007263      0.001838     -0.004505
      9.73146     12.44151     18.50110         0.002422     -0.005580     -0.005734
      9.31757      8.71291     18.91348         0.003670      0.001808      0.011609
      2.84553     10.33031     19.53176         0.011324     -0.004021     -0.003491
      1.90861      5.78688     19.56395        -0.004100     -0.005304     -0.001236
      2.54691     14.59639     19.89342        -0.001571     -0.003342     -0.002703
      9.21351     16.64631     20.09800        -0.000206      0.000982      0.004891
      6.00465      7.69815     19.86221         0.001185      0.000299     -0.002844
      8.33166      2.30623     20.17218        -0.001506      0.003095      0.004910
      3.86990      0.40421     20.04786         0.002211     -0.015519      0.011088
      7.20299     11.02748     21.05699        -0.003210      0.003037     -0.002848
      5.24664      4.04187     21.23740         0.003984      0.002423      0.014293
      5.94639     14.63909     21.61133        -0.005746     -0.001532     -0.013077
      4.84512      6.13873     12.31062         0.005632      0.003752      0.000294
      4.97503     12.59510     19.40092         0.006513      0.007351     -0.003008
      9.82920     15.17642      9.89376        -0.013323     -0.010303      0.014286
      3.32032     16.72209     10.77091        -0.000036      0.004329     -0.012239
      8.50715      9.86105     10.98460         0.005488     -0.014835     -0.016360
      1.73326      7.48905     10.97313        -0.000982     -0.001361     -0.008441
      0.99307      3.84262     11.22725         0.007865      0.011086     -0.007253
      7.21213      3.04558     12.38895         0.009682     -0.003156     -0.001453
      7.67145      3.63115     16.08498        -0.017489     -0.052620      0.068013
      1.28091      4.60926     17.74841         0.000522      0.002480     -0.010115
      8.53388     16.48457     18.01559        -0.004426     -0.000440      0.003730
      1.70349     13.93582     17.95490         0.001358      0.002146      0.007463
     10.79514     10.35511     18.26643        -0.014257      0.016009     -0.002036
      7.16097      9.54977     19.37350         0.010240     -0.010482      0.004543
      4.70397     13.74636      8.36324         0.009204     -0.003691      0.004347
      8.54810      5.83892      8.51831         0.001920      0.007348      0.001914
      3.91313      1.34234     10.21487         0.009685     -0.018524      0.005429
      2.55811     11.59302     13.09112         0.087400     -0.122952      0.110459
     10.34421     17.70627     14.00772         0.006396      0.089237      0.102218
      9.38083      7.38882     14.93627         0.007347      0.000631      0.053470
      2.88882      1.67798     15.14488         0.011699      0.029215      0.002252
      8.37604     12.64528     15.37310        -0.080658     -0.062366      0.174286
      3.98187      7.85457     17.19015        -0.048864      0.078609      0.121886
      2.60115     18.06575     19.90968        -0.002432      0.001008      0.004399
      8.38484      5.69286     20.88663         0.000936     -0.000003      0.009255
      9.23770     13.62498     21.66867         0.000702      0.006790      0.000050
      5.04315      9.67343     10.37322         0.003642      0.002160      0.014990
      9.13440     13.26591     11.59593         0.000233     -0.018720      0.001311
      7.34070     15.77505     12.01963        -0.005185      0.006764     -0.020947
      5.87447     10.20582     13.79529         0.005765     -0.096569     -0.014475
      5.05252     16.22330     17.30195         0.062434     -0.001255      0.023654
      7.02679      1.27151     18.59065         0.011227     -0.011007     -0.002377
      5.37779      3.76109     18.97826        -0.006169      0.015226     -0.020280
      5.93752     16.76611     20.78822         0.004698     -0.002855     -0.008681
      4.23937     15.21506     14.28399        -0.005504     -0.031347      0.150416
      2.50941      3.04171     21.01853        -0.003255      0.001526      0.006397
 -----------------------------------------------------------------------------------
    total drift:                                0.074456     -0.041358     -0.073751
```

The whole job in r²SCAN+rVV10, with the crystal's run, took 36 minutes on a machine with 60 CPU cores. For each point the relaxation's driver returned the following. Its force is the largest on a free atom, after the crystal's are taken off.

| Point | Energy (eV) | Work added back (eV) | Largest force (eV/Å) | Surface energy (J/m²) | Expected further fall (J/m²) | Electronic cycles |
| --- | --- | --- | --- | --- | --- | --- |
| 1 | −1331.9502 | −0.0004 | 0.083 | 0.2148 | 0.0009 | 10 |
| 2 | −1331.9760 | 0.0004 | 0.020 | 0.2137 | 0.0001 | 15 |

At the lowest point, γ = (E_slab + W − N e_crystal)/2A = (−1331.9760 + (0.0004) − 84 × (−15.91418))/(2 × 180.55) = 0.01334 eV/Å², or 0.214 J/m². PET-MAD gave 0.212. The largest force on a held atom is 0.20 eV/Å. The relaxation ends here, since the forces on free atoms are under 0.04 eV/Å.

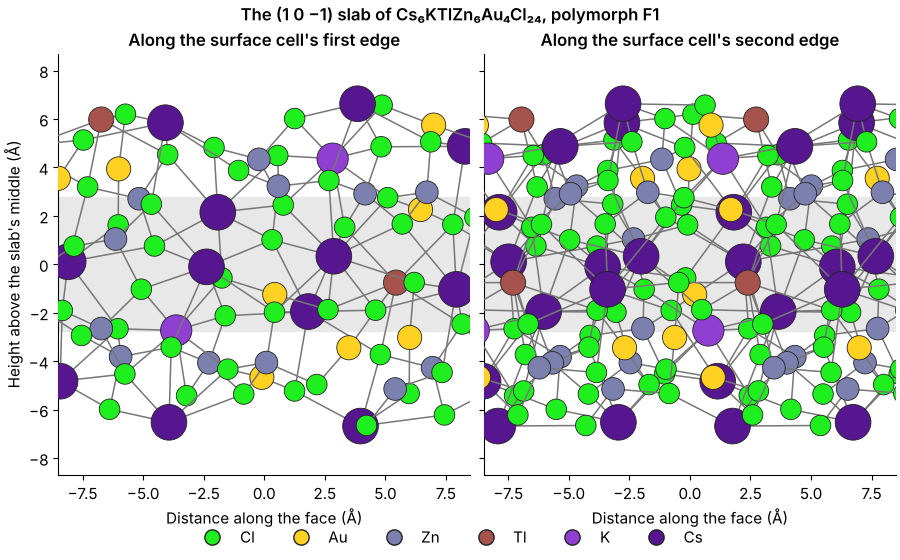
The (1 0 −1) slab at its lowest point in DFT, seen edge on from two directions, with vacuum above and below. The grey band spans the atoms that were held where the crystal has them.

To test the thickness, the same cut is relaxed in PET-MAD with more repeats and a deeper skin of free atoms, in the cut's own symmetry. It returned:

| Atoms | Thickness (Å) | Energy (eV) | Crystal's energy per atom (eV) | γ (J/m²) |
| --- | --- | --- | --- | --- |
| 84 | 13.70 | −286.8314 | −3.471620 | 0.2123 |
| 126 | 20.66 | −432.7905 | −3.471620 | 0.2056 |

Once relaxed it has Cs and Cl outermost. The atom that moved most is Zn 51, by 0.92 Å. The atoms are numbered in the order of VASP's output. In the table x and y lie in the face and z is the height above the slab's middle, all in Å. The move is from the atom's place in the crystal, and a positive outward move is away from the middle. Neighbours are counted out to the bonds' cutoffs.

| Atom | x | y | z | Move | Outward | Neighbours in the crystal, as cut and relaxed |
| --- | --- | --- | --- | --- | --- | --- |
| Cl 1 | 10.826 | 13.994 | −6.652 | 0.490 | +0.449 | 3, 2, 2 |
| Cl 2 | 4.265 | 17.212 | −6.218 | 0.107 | +0.019 | 4, 3, 3 |
| Cl 3 | 1.104 | 3.388 | −5.986 | 0.271 | +0.042 | 5, 3, 3 |
| Cl 4 | 3.195 | 6.566 | −5.423 | 0.066 | −0.003 | 4, 2, 2 |
| Cl 5 | 7.564 | 15.754 | −5.332 | 0.104 | +0.004 | 3, 3, 3 |
| Cl 6 | 3.322 | 11.025 | −5.228 | 0.120 | −0.081 | 5, 3, 3 |
| Cl 7 | 10.145 | 8.925 | −5.355 | 0.100 | +0.067 | 4, 3, 3 |
| Cl 8 | 7.966 | 11.941 | −4.963 | 0.075 | −0.048 | 4, 3, 2 |
| Cl 9 | 6.426 | 4.020 | −4.526 | 0.075 | +0.019 | 4, 4, 4 |
| Cl 10 | 10.739 | 17.113 | −4.463 | 0.046 | −0.009 | 4, 3, 3 |
| Cl 11 | 6.844 | 8.268 | −4.327 | 0.153 | +0.096 | 4, 4, 4 |
| Cl 12 | 3.652 | 14.565 | −3.726 | 0.208 | +0.004 | 4, 4, 4 |
| Cl 13 | 9.783 | 5.932 | −3.421 | 0.109 | 0.000 | 4, 4, 4 |
| Cl 14 | 9.316 | 2.228 | −2.936 | 0.145 | −0.140 | 3, 3, 3 |
| Cl 15 | 2.892 | 3.734 | −2.661 | 0.120 | +0.076 | 4, 4, 4 |
| Cl 16 | 3.922 | 17.942 | −2.464 | held |  | 5, 5, 5 |
| Cl 17 | 2.549 | 8.162 | −2.124 | held |  | 4, 4, 4 |
| Cl 18 | 9.144 | 10.194 | −1.978 | held |  | 4, 4, 4 |
| Cl 19 | 5.856 | 1.435 | −1.903 | held |  | 4, 4, 4 |
| Cl 20 | 10.402 | 14.371 | −1.894 | held |  | 5, 5, 5 |
| Cl 21 | 5.832 | 12.403 | −1.871 | held |  | 4, 4, 4 |
| Cl 22 | 7.350 | 4.697 | −1.028 | held |  | 4, 4, 4 |
| Cl 23 | 7.189 | 15.962 | −0.752 | held |  | 4, 4, 4 |
| Cl 24 | 6.002 | 8.026 | −0.562 | held |  | 4, 4, 4 |
| Cl 25 | 8.988 | 1.917 | 0.752 | held |  | 3, 3, 3 |
| Cl 26 | 2.159 | 5.241 | 0.756 | held |  | 4, 4, 4 |
| Cl 27 | 1.309 | 10.095 | 1.010 | held |  | 5, 5, 5 |
| Cl 28 | 3.221 | 13.092 | 1.528 | held |  | 4, 4, 4 |
| Cl 29 | 5.436 | 3.742 | 1.627 | held |  | 3, 3, 3 |
| Cl 30 | 3.325 | 17.559 | 1.645 | held |  | 5, 5, 5 |
| Cl 31 | 10.191 | 15.471 | 1.667 | held |  | 4, 4, 4 |
| Cl 32 | 8.011 | 18.469 | 1.944 | held |  | 4, 4, 4 |
| Cl 33 | 6.459 | 10.558 | 2.448 | held |  | 4, 4, 4 |
| Cl 34 | 8.702 | 5.113 | 2.483 | held |  | 4, 4, 4 |
| Cl 35 | 6.851 | 14.866 | 2.751 | 0.042 | +0.028 | 4, 4, 4 |
| Cl 36 | 1.797 | 2.480 | 3.193 | 0.060 | −0.040 | 4, 4, 4 |
| Cl 37 | 9.731 | 12.442 | 3.461 | 0.089 | −0.073 | 4, 4, 4 |
| Cl 38 | 9.318 | 8.713 | 3.873 | 0.034 | −0.006 | 3, 3, 3 |
| Cl 39 | 2.846 | 10.330 | 4.491 | 0.144 | +0.121 | 4, 3, 3 |
| Cl 40 | 1.909 | 5.787 | 4.523 | 0.118 | +0.033 | 5, 4, 4 |
| Cl 41 | 2.547 | 14.596 | 4.853 | 0.085 | +0.022 | 4, 4, 4 |
| Cl 42 | 9.214 | 16.646 | 5.057 | 0.084 | +0.080 | 4, 3, 3 |
| Cl 43 | 6.005 | 7.698 | 4.822 | 0.323 | −0.230 | 4, 3, 3 |
| Cl 44 | 8.332 | 2.306 | 5.132 | 0.084 | +0.070 | 5, 4, 3 |
| Cl 45 | 3.870 | 0.404 | 5.007 | 0.112 | −0.076 | 4, 3, 3 |
| Cl 46 | 7.203 | 11.027 | 6.016 | 0.275 | +0.090 | 4, 3, 3 |
| Cl 47 | 5.247 | 4.042 | 6.197 | 0.152 | −0.006 | 4, 3, 3 |
| Cl 48 | 5.946 | 14.639 | 6.571 | 0.257 | +0.178 | 4, 3, 3 |
| K 49 | 4.845 | 6.139 | −2.730 | 0.016 | −0.004 | 7, 7, 7 |
| K 50 | 4.975 | 12.595 | 4.360 | 0.153 | +0.140 | 7, 7, 7 |
| Zn 51 | 9.829 | 15.176 | −5.147 | 0.921 | −0.764 | 4, 3, 3 |
| Zn 52 | 3.320 | 16.722 | −4.270 | 0.075 | +0.025 | 4, 4, 4 |
| Zn 53 | 8.507 | 9.861 | −4.056 | 0.138 | +0.011 | 4, 4, 4 |
| Zn 54 | 1.733 | 7.489 | −4.067 | 0.087 | +0.026 | 4, 4, 4 |
| Zn 55 | 0.993 | 3.843 | −3.813 | 0.122 | +0.058 | 4, 4, 4 |
| Zn 56 | 7.212 | 3.046 | −2.652 | 0.051 | −0.030 | 4, 4, 4 |
| Zn 57 | 7.671 | 3.631 | 1.044 | held |  | 4, 4, 4 |
| Zn 58 | 1.281 | 4.609 | 2.708 | 0.009 | −0.003 | 4, 4, 4 |
| Zn 59 | 8.534 | 16.485 | 2.975 | 0.079 | +0.065 | 4, 4, 4 |
| Zn 60 | 1.703 | 13.936 | 2.914 | 0.051 | +0.001 | 4, 4, 4 |
| Zn 61 | 10.795 | 10.355 | 3.226 | 0.072 | +0.026 | 4, 4, 4 |
| Zn 62 | 7.161 | 9.550 | 4.333 | 0.102 | +0.059 | 4, 4, 4 |
| Cs 63 | 4.704 | 13.746 | −6.677 | 0.277 | −0.173 | 9, 6, 5 |
| Cs 64 | 8.548 | 5.839 | −6.522 | 0.421 | −0.100 | 9, 5, 5 |
| Cs 65 | 3.913 | 1.342 | −4.826 | 0.042 | +0.020 | 7, 6, 6 |
| Cs 66 | 2.558 | 11.593 | −1.949 | held |  | 8, 8, 8 |
| Cs 67 | 10.344 | 17.706 | −1.033 | held |  | 10, 10, 10 |
| Cs 68 | 9.381 | 7.389 | −0.104 | held |  | 8, 8, 8 |
| Cs 69 | 2.889 | 1.678 | 0.104 | held |  | 9, 9, 9 |
| Cs 70 | 8.376 | 12.645 | 0.333 | held |  | 9, 9, 9 |
| Cs 71 | 3.982 | 7.855 | 2.150 | held |  | 7, 7, 7 |
| Cs 72 | 2.601 | 18.066 | 4.869 | 0.139 | −0.136 | 8, 6, 6 |
| Cs 73 | 8.385 | 5.693 | 5.846 | 0.108 | −0.076 | 10, 6, 6 |
| Cs 74 | 9.238 | 13.625 | 6.628 | 0.390 | −0.222 | 8, 5, 5 |
| Au 75 | 5.043 | 9.673 | −4.667 | 0.099 | −0.026 | 2, 2, 2 |
| Au 76 | 9.134 | 13.266 | −3.445 | 0.071 | −0.031 | 2, 2, 2 |
| Au 77 | 7.341 | 15.775 | −3.021 | 0.034 | +0.001 | 2, 2, 2 |
| Au 78 | 5.874 | 10.206 | −1.245 | held |  | 2, 2, 2 |
| Au 79 | 5.053 | 16.223 | 2.261 | held |  | 2, 2, 2 |
| Au 80 | 7.027 | 1.272 | 3.550 | 0.090 | +0.071 | 2, 2, 2 |
| Au 81 | 5.378 | 3.761 | 3.938 | 0.075 | +0.003 | 2, 2, 2 |
| Au 82 | 5.938 | 16.766 | 5.748 | 0.093 | +0.038 | 2, 2, 2 |
| Tl 83 | 4.239 | 15.215 | −0.757 | held |  | 7, 7, 7 |
| Tl 84 | 2.509 | 3.042 | 5.978 | 0.394 | −0.220 | 7, 5, 4 |

These are the cut slab's bonds that have an atom within 2 Å of the outermost ones, with the same pairs of atoms after relaxing.

| Bond | Count | Mean and range as cut (Å) | Relaxed (Å) |
| --- | --- | --- | --- |
| Au–Cl | 7 | 2.297 (2.27 to 2.34) | 2.293 (2.26 to 2.33) |
| Cs–Cl | 36 | 3.558 (3.37 to 3.94) | 3.509 (3.24 to 4.10) |
| K–Cl | 4 | 3.196 (3.09 to 3.36) | 3.181 (3.16 to 3.19) |
| Tl–Cl | 5 | 3.322 (3.04 to 3.86) | 3.244 (2.92 to 4.08) |
| Zn–Cl | 13 | 2.261 (2.18 to 2.33) | 2.250 (2.16 to 2.35) |

The surface stress f is the face's pull on the crystal along it. VASP printed these stresses for the slab's lowest point and then for the crystal, where a negative one is tension. x and y are those of the coordinates above, in which the surface cell's edges are (9.749, 0.000) and (2.099, 18.520) Å.

```
  Direction    XX          YY          ZZ          XY          YZ          ZX
  in kB      -0.65793    -1.07400    -0.26085    -0.26437     0.08552    -0.03418

  Direction    XX          YY          ZZ          XY          YZ          ZX
  in kB      -0.15835    -0.15164    -0.18484    -0.02453     0.02182    -0.05089
```

With the slab's cell of 5431.2 Å³, and the 2511.4 Å³ that its atoms fill in the crystal, f = −0.01 (σ_slab V_slab − σ_crystal V_crystal)/2A in N/m. So f_xx = −0.01 × (−0.658 × 5431.2 − (−0.158) × 2511.4)/(2 × 180.55) = 0.09 N/m, and likewise f_yy = 0.15 and f_xy = 0.04. Its principal values are 0.07 and 0.17 N/m. A positive value means that the face would shrink, and each is the mean of the slab's two sides.

At point 1, one step from the lowest, the slab's stress was:

```
  Direction    XX          YY          ZZ          XY          YZ          ZX
  in kB      -0.99188    -1.43336    -0.71163    -0.20346     0.13391    -0.01949
```

That step changes a principal value by at most 0.06 N/m.

The error bar of this face's principal stresses, in N/m, is 0.057 for the last step and 0.003 for the mesh, as tested on (001), which combine as √(0.057² + 0.003²) = 0.057. It leaves out the thickness and the held atoms.

By Tersoff and Hamann's rule, an STM's current follows the density of the states between the Fermi level and the bias, at the tip. The tip is set to follow the density that those states have on average 2.5 Å above the outermost atom, or 8 times their largest near 5 Å if that is more. From VASP's partial densities the program returned:

| States | Window on the slab's zero (eV) | Levels in it | Density followed (e/Å³) | Lowest and highest tip (Å) | Corrugation (Å) |
| --- | --- | --- | --- | --- | --- |
| filled | −2.97 to −2.46 | 10 | 1.80e−05 | −1.83 and 3.53 | at least 5.36 |

The tip is kept between −2.0 and 5 Å. An image that rests on few levels depends on the k-mesh. A crystal with a gap would have to be doped, or be a thin film on a conductor, to be imaged.

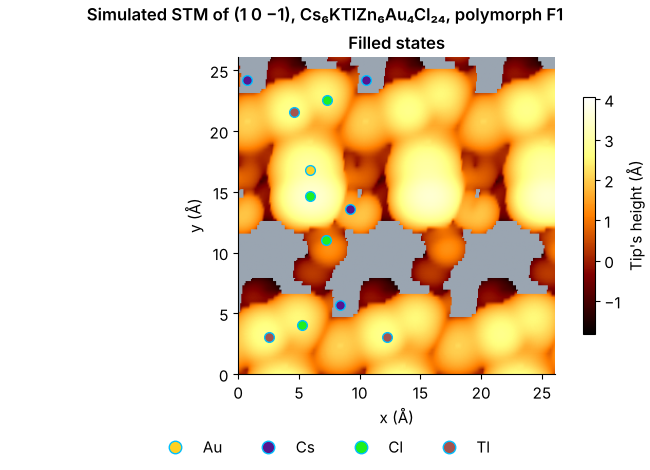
The (1 0 −1) slab's upper side in a simulated constant-current STM, from its filled states within 0.5 eV of the gap. Heights are from the outermost atom, and the atoms within 1.2 Å of that are marked in the left half. In the grey areas the tip came within 1.5 Å of an atom, or within 0.15 Å of its lowest allowed height, before it reached that current, and gaps of under about 1 Å between such areas are grey too.

#### The (001) face

The slab has 42 atoms in 1 repeat of the crystal, and as cut is 13.6 Å thick between its outermost atoms, with 16.4 Å of vacuum. Its surface cell is 9.503 by 9.749 Å at 89.6°, with an area of 92.65 Å², and its k-mesh is 2×2×1. The cut breaks 8 Cs–Cl bonds and 3 Tl–Cl bonds in each surface cell. Its two sides differ, so a dipole correction is applied, and the energy is the mean of the two. The 14 atoms nearest the middle are held.

The crystal itself is calculated first, in a cell with the same surface vectors and a 2×2×1 mesh, so that errors of the mesh cancel. VASP printed:

```
  FREE ENERGIE OF THE ION-ELECTRON SYSTEM (eV)
  ---------------------------------------------------
  free  energy   TOTEN  =      -668.37040890 eV

  energy  without entropy=     -668.37040890  energy(sigma->0) =     -668.37040890

 POSITION                                       TOTAL-FORCE (eV/Angst)
 -----------------------------------------------------------------------------------
      9.21549      7.89610      8.80849        -0.000148      0.004406      0.014628
      3.74149      7.79063      4.89927        -0.001653      0.000212     -0.000333
      3.64381      8.32516      8.61100         0.000237      0.005756      0.000897
      2.23894      3.18487      9.25173         0.000102     -0.002321     -0.003742
     11.23901      7.71144     12.90478        -0.001917     -0.000611     -0.015964
      5.54530      7.83292      1.19047        -0.006060     -0.002105      0.005201
      6.76446      8.68210     11.55491         0.003008     -0.001613      0.005256
      9.67964     11.03554     11.36065         0.000295      0.000467     -0.005081
      4.67408      5.07951     11.09241         0.001784     -0.001913      0.005455
      8.14023      4.45119      9.97323        -0.002671     -0.000640      0.004352
      4.67253      3.15287      0.72783        -0.000962      0.000727      0.002390
      6.37658      2.28751     12.73928        -0.001681     -0.003055      0.000980
      1.93036      3.76990      3.80892        -0.005760     -0.005437     -0.004131
      8.25439      4.06014      5.87237         0.000315     -0.005881     -0.007431
      8.20515      3.73074      2.18661         0.001467     -0.008118      0.005680
      1.85804      7.03780      1.19216         0.006608      0.002460     -0.004556
      5.96536      1.15654      3.44274         0.001552     -0.003971     -0.002647
      9.39393      0.51537      0.80642         0.004665     -0.002264     -0.002428
      9.40776      0.84612      4.60191         0.002181      0.001069      0.002084
      7.89475      7.33983      4.18202        -0.003372      0.002988     -0.015447
      6.61568      9.26359      6.69045         0.000902     -0.001752      0.004499
      5.69942      1.86932      9.27525        -0.002436      0.002072      0.001049
      3.38736      1.46901      6.28944         0.002486      0.002244     -0.007030
      4.84008      4.76765      7.10320        -0.000056      0.003905     -0.001745
      6.34067      6.76726      8.91782         0.001913      0.005582      0.002560
      8.01374     10.33674     12.61103        -0.012117     -0.008806      0.007198
      9.24679      3.18312      4.07726        -0.000475      0.000211      0.006389
      4.06053      2.89116      7.99788        -0.002121     -0.002928      0.007536
      7.40849      9.57920      4.49786         0.003341     -0.009885      0.001442
      6.28444      3.56862     10.80119         0.003614      0.008947     -0.010798
      4.28927      9.10366      6.61907         0.009583     -0.003214     -0.003751
      9.07002      1.52710      8.03077         0.000420     -0.000578      0.000191
     10.60572      4.44252     12.36507         0.004769     -0.001362      0.001333
      3.53194     10.24297     11.58014         0.005516      0.001172      0.004910
      2.79310      0.43680      2.66065         0.003051     -0.000541     -0.003219
     11.06847      5.86295      6.83574        -0.004952      0.004561     -0.009618
      5.35482      4.81135      3.70902         0.002417      0.000560     -0.004218
     10.19987      7.76191     10.86996        -0.007357      0.006733      0.000949
      7.58505      8.98747      1.11920        -0.009749      0.007308     -0.006675
      7.35760      6.89159     12.88440         0.007532      0.009673     -0.004281
      9.55627      7.22149      2.58083        -0.006008     -0.009013      0.026590
      1.32417      4.09191      0.64914         0.001736      0.004953      0.001527
 -----------------------------------------------------------------------------------
    total drift:                                0.009697     -0.005891     -0.011414
```

Its 42 atoms have −668.3704 eV, or −15.91358 eV each, and its largest force is 0.029 eV/Å. Those leftover forces are taken off the slab's, and the work that they do is added back to its energy, so that only the face moves the atoms.

The slab's point 1:

```
       N       E                     dE             d eps       ncg     rms          rms(c)
DAV:   1    -0.665856471358E+03   -0.66586E+03   -0.96323E+00  3120   0.209E+01    0.770E+00
DAV:   2    -0.665863430558E+03   -0.69592E-02   -0.16401E+00  3570   0.954E+00    0.716E+00
DAV:   3    -0.665802533733E+03    0.60897E-01   -0.16701E-01  3645   0.575E+00    0.548E+00
DAV:   4    -0.665760234688E+03    0.42299E-01   -0.30430E-01  3585   0.670E+00    0.135E+00
DAV:   5    -0.665760543834E+03   -0.30915E-03   -0.18994E-01  3555   0.387E+00    0.862E-01
DAV:   6    -0.665751475441E+03    0.90684E-02   -0.27940E-02  3660   0.211E+00    0.503E-01
DAV:   7    -0.665751209016E+03    0.26642E-03   -0.11523E-02  3645   0.545E-01    0.256E-01
DAV:   8    -0.665749468438E+03    0.17406E-02   -0.14390E-03  3660   0.375E-01    0.157E-01
DAV:   9    -0.665748254232E+03    0.12142E-02   -0.13808E-03  3480   0.584E-01    0.852E-02
DAV:  10    -0.665747792512E+03    0.46172E-03   -0.11528E-03  3615   0.539E-01    0.715E-02
DAV:  11    -0.665748767464E+03   -0.97495E-03   -0.20938E-03  3330   0.519E-01    0.611E-02
DAV:  12    -0.665750174286E+03   -0.14068E-02   -0.24234E-03  3570   0.267E-01    0.491E-02
DAV:  13    -0.665750282361E+03   -0.10807E-03   -0.58381E-04  3375   0.871E-02    0.572E-02
DAV:  14    -0.665750512600E+03   -0.23024E-03   -0.25467E-05  1980   0.345E-02    0.512E-02
DAV:  15    -0.665751845987E+03   -0.13334E-02   -0.33206E-04  2730   0.891E-02    0.320E-02
DAV:  16    -0.665752804128E+03   -0.95814E-03   -0.18676E-04  3075   0.708E-02    0.292E-02
DAV:  17    -0.665753196406E+03   -0.39228E-03   -0.33226E-05  2010   0.375E-02    0.243E-02
DAV:  18    -0.665753782322E+03   -0.58592E-03   -0.84834E-05  2730   0.332E-02    0.172E-02
DAV:  19    -0.665754254837E+03   -0.47252E-03   -0.30736E-05  2025   0.225E-02    0.114E-02
DAV:  20    -0.665754382075E+03   -0.12724E-03   -0.72701E-06  1725   0.200E-02    0.865E-03
DAV:  21    -0.665754682663E+03   -0.30059E-03   -0.34751E-05  2250   0.218E-02    0.702E-03
DAV:  22    -0.665754891936E+03   -0.20927E-03   -0.84778E-06  1695   0.212E-02    0.864E-03
DAV:  23    -0.665755169331E+03   -0.27740E-03   -0.47510E-05  2340   0.219E-02    0.122E-02
DAV:  24    -0.665755230226E+03   -0.60895E-04   -0.43776E-06  1755   0.160E-02    0.103E-02
DAV:  25    -0.665755290368E+03   -0.60141E-04   -0.68576E-06  1695   0.132E-02    0.856E-03
DAV:  26    -0.665755306969E+03   -0.16601E-04   -0.34876E-06  1740   0.144E-02    0.550E-03
DAV:  27    -0.665755321687E+03   -0.14718E-04   -0.32407E-06  1635   0.101E-02    0.411E-03
DAV:  28    -0.665755333576E+03   -0.11890E-04   -0.27023E-06  1635   0.113E-02
   1 F= -.66575533E+03 E0= -.66575533E+03  d E =-.452598E-29

  FREE ENERGIE OF THE ION-ELECTRON SYSTEM (eV)
  ---------------------------------------------------
  free  energy   TOTEN  =      -665.75533358 eV

  energy  without entropy=     -665.75533358  energy(sigma->0) =     -665.75533358

 dipolmoment           0.000000      0.000000     -0.641229 electrons x Angstroem

 POSITION                                       TOTAL-FORCE (eV/Angst)
 -----------------------------------------------------------------------------------
      2.17105      6.79844      8.72771         0.021837      0.009663      0.025081
      8.28386      3.73873      9.12346        -0.019062     -0.018559     -0.000102
      5.75185      1.08084     10.35644        -0.016145     -0.010330      0.036321
      1.99065      3.66992     11.07915         0.012198     -0.007432      0.020957
      7.66584      7.42315     10.81448        -0.064147     -0.006462      0.052586
      9.26095      0.87038     11.55404        -0.003868      0.004264      0.070905
      3.73580      7.79597     11.92015         0.007899     -0.000321      0.059317
      8.25439      4.06014     12.87021        -0.093702      0.100840      0.146303
      3.38736      1.46901     13.28728         0.080532     -0.015676      0.253282
      6.61568      9.26359     13.68828        -0.004784     -0.017972     -0.058851
      4.84008      4.76765     14.10104         0.006335     -0.042845      0.143979
      3.64381      8.32516     15.60883        -0.034671     -0.042269      0.249834
      9.21549      7.89610     15.80633        -0.031896     -0.002480      0.280719
      2.23894      3.18487     16.24957         0.013336     -0.018645      0.127065
      5.69942      1.86932     16.27308        -0.008359     -0.043982      0.164325
      8.14023      4.45119     16.97107         0.013259      0.046360      0.085753
      4.72290      5.09728     18.23217         0.035374     -0.026076      0.014125
      9.47846      1.30188     18.36920        -0.009138     -0.005175      0.040874
      6.64633      8.71563     18.77635         0.021504      0.010235     -0.016033
      6.27344      2.36155     19.78679         0.005342     -0.003354      0.034567
      1.59707      7.67684     19.98283        -0.043924     -0.004273     -0.037757
      8.16443      5.22881     21.31209         0.015889     -0.017867     -0.000998
      2.99299      2.36253     21.52086        -0.051141     -0.029584      0.006018
      8.44934      0.24666     21.88055        -0.024146     -0.012586     -0.007980
      6.34067      6.76726     15.91565        -0.002154      0.069354     -0.116651
      9.28059      3.32744     11.01767         0.008129     -0.007962     -0.082445
      7.29060      9.61468     11.42457         0.028009     -0.029502     -0.038368
      4.28927      9.10366     13.61691         0.076214      0.052150     -0.218440
      4.06053      2.89116     14.99572        -0.012170     -0.011566     -0.411012
      6.30238      3.53428     17.76509        -0.027349     -0.006132     -0.059174
      7.88127      0.65900     19.72488        -0.026381      0.010177      0.001226
      2.52439      0.36042      9.63592         0.001853     -0.006256     -0.069147
      5.30401      4.69147     10.62386         0.019699      0.006851     -0.027501
      1.56535      5.86296     13.83358        -0.008726     -0.008460     -0.197159
      9.07002      1.52710     15.02860        -0.013215      0.006222     -0.293505
      3.31195      0.45153     18.51344         0.017026      0.012900     -0.038297
      1.25414      4.38655     19.24511         0.018722      0.011174     -0.016903
      0.19841      7.07629      9.78842         0.027884      0.014257      0.023120
      0.57508      7.73297     17.92691        -0.013360      0.016155     -0.029155
      7.55096      6.95272     19.95833         0.017418     -0.017348     -0.008976
      0.98280      1.31469     21.73642         0.071130      0.047605     -0.074295
      5.18127      5.01733     21.21086        -0.011252     -0.005094     -0.033608
 -----------------------------------------------------------------------------------
    total drift:                                0.020941      0.003441     -0.002694
```

The slab's point 2, which is its lowest:

```
       N       E                     dE             d eps       ncg     rms          rms(c)
DAV:   1    -0.662350874123E+03   -0.66235E+03   -0.24071E+02  3375   0.680E+01    0.541E+00
DAV:   2    -0.665597159134E+03   -0.32463E+01   -0.29400E+01  2955   0.153E+01    0.142E+00
DAV:   3    -0.665769586017E+03   -0.17243E+00   -0.16248E+00  3750   0.505E+00    0.992E-01
DAV:   4    -0.665775507828E+03   -0.59218E-02   -0.86905E-02  3510   0.144E+00    0.905E-01
DAV:   5    -0.665772409264E+03    0.30986E-02   -0.94175E-03  3840   0.476E-01    0.700E-01
DAV:   6    -0.665771794914E+03    0.61435E-03   -0.28251E-02  3615   0.720E-01    0.272E-01
DAV:   7    -0.665772584180E+03   -0.78927E-03   -0.66484E-03  3555   0.282E-01    0.213E-01
DAV:   8    -0.665772623919E+03   -0.39739E-04   -0.50749E-04  3720   0.126E-01    0.167E-01
DAV:   9    -0.665772528244E+03    0.95675E-04   -0.34826E-04  3405   0.168E-01    0.947E-02
DAV:  10    -0.665772476783E+03    0.51461E-04   -0.53534E-04  3540   0.112E-01    0.541E-02
DAV:  11    -0.665772482810E+03   -0.60271E-05   -0.10629E-04  3150   0.515E-02
   1 F= -.66577248E+03 E0= -.66577248E+03  d E =-.310810E-17

  FREE ENERGIE OF THE ION-ELECTRON SYSTEM (eV)
  ---------------------------------------------------
  free  energy   TOTEN  =      -665.77248281 eV

  energy  without entropy=     -665.77248281  energy(sigma->0) =     -665.77248281

 dipolmoment           0.000000      0.000000     -0.568238 electrons x Angstroem

 POSITION                                       TOTAL-FORCE (eV/Angst)
 -----------------------------------------------------------------------------------
      2.18678      6.79474      8.79821        -0.001603     -0.002069      0.002398
      8.26100      3.67044      9.11372         0.000974     -0.011276      0.008375
      5.73579      1.05541     10.38766         0.000311     -0.001763      0.002376
      1.98470      3.65649     11.08334        -0.003496     -0.005108     -0.002612
      7.66586      7.39721     10.86987         0.003496     -0.001117     -0.000997
      9.27122      0.85474     11.58955        -0.000281      0.004714      0.002233
      3.72986      7.78938     11.93419        -0.002891      0.002209     -0.000578
      8.25439      4.06014     12.87021        -0.065860      0.074822      0.066885
      3.38736      1.46901     13.28728         0.080291     -0.013554      0.267910
      6.61568      9.26359     13.68828        -0.019881     -0.019692     -0.004665
      4.84008      4.76765     14.10104         0.005397     -0.046480      0.135977
      3.64381      8.32516     15.60883        -0.035791     -0.053323      0.246904
      9.21549      7.89610     15.80633        -0.052898      0.005499      0.209497
      2.23894      3.18487     16.24957         0.020451     -0.024177      0.098049
      5.69942      1.86932     16.27308        -0.010192     -0.083855      0.115651
      8.14023      4.45119     16.97107         0.027914      0.050820      0.072660
      4.73251      5.09678     18.21632         0.002236     -0.002620     -0.009295
      9.47153      1.32421     18.37656         0.003943      0.002522     -0.005772
      6.65975      8.70935     18.76292         0.004972     -0.006544      0.000618
      6.25423      2.35830     19.78551         0.000959     -0.004165     -0.004993
      1.56812      7.70174     19.98718        -0.004601      0.002958     -0.016539
      8.17655      5.19135     21.26669         0.005932     -0.002470     -0.005957
      2.99830      2.37283     21.47702         0.007403     -0.002651     -0.008090
      8.46159      0.24977     21.86005        -0.006220     -0.001582     -0.000740
      6.34067      6.76726     15.91565         0.004148      0.073354     -0.119714
      9.27482      3.31415     11.00835        -0.000456      0.005148      0.003636
      7.30437      9.60268     11.42808        -0.007824     -0.018466      0.005784
      4.28927      9.10366     13.61691         0.094551      0.075704     -0.201871
      4.06053      2.89116     14.99572        -0.015390     -0.009806     -0.427643
      6.30365      3.52659     17.75598         0.003077      0.012382      0.000759
      7.86626      0.66941     19.71661         0.004985     -0.014229      0.010266
      2.51812      0.36287      9.59093         0.002248      0.000390     -0.001260
      5.30646      4.68975     10.61400        -0.001637     -0.003174      0.004186
      1.56535      5.86296     13.83358        -0.014846     -0.009472     -0.187056
      9.07002      1.52710     15.02860        -0.015518      0.005476     -0.263818
      3.30580      0.45677     18.47350         0.006935      0.001638      0.007507
      1.28525      4.41496     19.21792         0.002478     -0.001633     -0.000213
      0.21062      7.07014      9.85504        -0.007822     -0.012603      0.021365
      0.56204      7.74800     17.92710        -0.007885      0.005305     -0.003472
      7.57185      6.93025     19.92537         0.002427      0.016243     -0.008231
      0.99505      1.32288     21.68624        -0.006173      0.008418     -0.014764
      5.18802      5.02325     21.17630        -0.003861      0.004228      0.005243
 -----------------------------------------------------------------------------------
    total drift:                                0.029261      0.010041      0.127105
```

The whole job in r²SCAN+rVV10, with the crystal's run, took 38 minutes on a machine with 60 CPU cores. For each point the relaxation's driver returned the following. Its force is the largest on a free atom, after the crystal's are taken off.

| Point | Energy (eV) | Work added back (eV) | Largest force (eV/Å) | Surface energy (J/m²) | Expected further fall (J/m²) | Electronic cycles |
| --- | --- | --- | --- | --- | --- | --- |
| 1 | −665.7553 | 0.0118 | 0.112 | 0.2271 | 0.0013 | 28 |
| 2 | −665.7725 | 0.0136 | 0.018 | 0.2258 | 0.0001 | 11 |

At the lowest point, γ = (E_slab + W − N e_crystal)/2A = (−665.7725 + (0.0136) − 42 × (−15.91358))/(2 × 92.65) = 0.01409 eV/Å², or 0.226 J/m². PET-MAD gave 0.213. The largest force on a held atom is 0.43 eV/Å. The relaxation ends here, since the forces on free atoms are under 0.04 eV/Å.

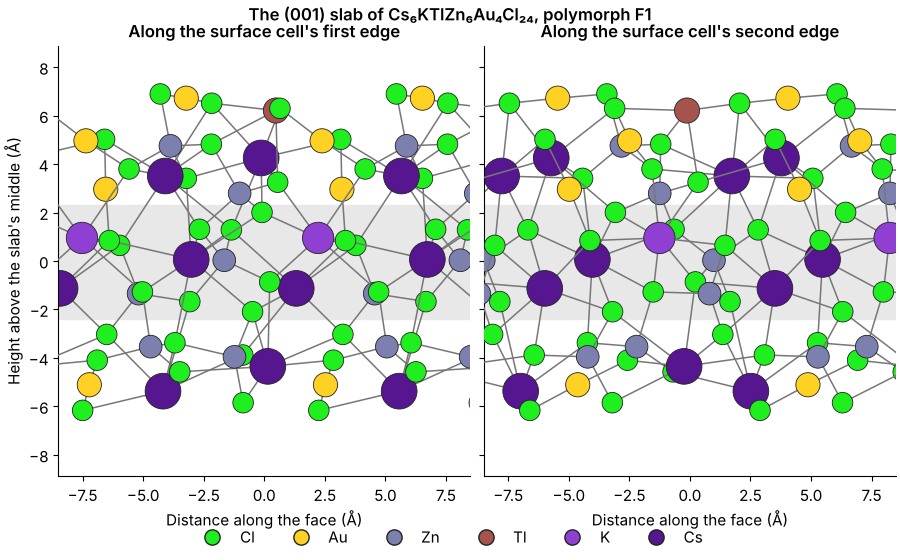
The (001) slab at its lowest point in DFT, seen edge on from two directions, with vacuum above and below. The grey band spans the atoms that were held where the crystal has them.

To test the thickness, the same cut is relaxed in PET-MAD with more repeats and a deeper skin of free atoms, in the cut's own symmetry. It returned:

| Atoms | Thickness (Å) | Energy (eV) | Crystal's energy per atom (eV) | γ (J/m²) |
| --- | --- | --- | --- | --- |
| 42 | 13.55 | −143.3469 | −3.471598 | 0.2127 |
| 84 | 27.11 | −289.2122 | −3.471598 | 0.2077 |
| 126 | 40.66 | −435.0323 | −3.471598 | 0.2066 |

To test the mesh, the first point is run again on 3×3×1, with the crystal on 3×3×2. The crystal's energy and then the slab's:

```
  FREE ENERGIE OF THE ION-ELECTRON SYSTEM (eV)
  ---------------------------------------------------
  free  energy   TOTEN  =      -668.37335874 eV

  energy  without entropy=     -668.37335874  energy(sigma->0) =     -668.37335874

  FREE ENERGIE OF THE ION-ELECTRON SYSTEM (eV)
  ---------------------------------------------------
  free  energy   TOTEN  =      -665.75556333 eV

  energy  without entropy=     -665.75556333  energy(sigma->0) =     -665.75556333
```

With 0.0111 eV of work added back, they give 0.2273 J/m² against 0.2271, a change of +0.0002.

Once relaxed it has Cl and Au outermost on top and Cl below. The atom that moved most is Tl 42, by 1.30 Å. The atoms are numbered in the order of VASP's output. In the table x and y lie in the face and z is the height above the slab's middle, all in Å. The move is from the atom's place in the crystal, and a positive outward move is away from the middle. Neighbours are counted out to the bonds' cutoffs.

| Atom | x | y | z | Move | Outward | Neighbours in the crystal, as cut and relaxed |
| --- | --- | --- | --- | --- | --- | --- |
| Cl 1 | 2.187 | 6.795 | −6.168 | 0.733 | −0.608 | 4, 2, 2 |
| Cl 2 | 8.261 | 3.670 | −5.852 | 0.108 | +0.071 | 4, 2, 2 |
| Cl 3 | 5.736 | 1.055 | −4.578 | 0.256 | +0.053 | 3, 3, 3 |
| Cl 4 | 1.985 | 3.656 | −3.883 | 0.304 | −0.277 | 5, 4, 4 |
| Cl 5 | 7.666 | 7.397 | −4.096 | 0.390 | +0.310 | 3, 3, 3 |
| Cl 6 | 9.271 | 0.855 | −3.377 | 0.137 | +0.010 | 4, 4, 4 |
| Cl 7 | 3.730 | 7.789 | −3.032 | 0.039 | −0.037 | 4, 4, 4 |
| Cl 8 | 8.254 | 4.060 | −2.096 | held |  | 4, 4, 4 |
| Cl 9 | 3.387 | 1.469 | −1.679 | held |  | 3, 3, 3 |
| Cl 10 | 6.616 | 9.264 | −1.278 | held |  | 4, 4, 4 |
| Cl 11 | 4.840 | 4.768 | −0.865 | held |  | 4, 4, 4 |
| Cl 12 | 3.644 | 8.325 | 0.643 | held |  | 4, 4, 4 |
| Cl 13 | 9.215 | 7.896 | 0.840 | held |  | 4, 4, 4 |
| Cl 14 | 2.239 | 3.185 | 1.283 | held |  | 5, 5, 5 |
| Cl 15 | 5.699 | 1.869 | 1.307 | held |  | 4, 4, 4 |
| Cl 16 | 8.140 | 4.451 | 2.005 | held |  | 4, 4, 4 |
| Cl 17 | 4.733 | 5.097 | 3.250 | 0.140 | +0.126 | 4, 4, 4 |
| Cl 18 | −0.032 | 1.324 | 3.410 | 0.144 | +0.018 | 4, 4, 4 |
| Cl 19 | 6.660 | 8.709 | 3.797 | 0.236 | +0.210 | 4, 4, 4 |
| Cl 20 | 6.254 | 2.358 | 4.819 | 0.149 | +0.048 | 4, 3, 4 |
| Cl 21 | 1.568 | 7.702 | 5.021 | 0.188 | +0.085 | 4, 4, 3 |
| Cl 22 | 8.177 | 5.191 | 6.301 | 0.374 | −0.013 | 5, 3, 3 |
| Cl 23 | 2.998 | 2.373 | 6.511 | 0.193 | +0.119 | 5, 4, 4 |
| Cl 24 | 8.462 | 0.250 | 6.894 | 0.245 | +0.118 | 4, 2, 2 |
| K 25 | 6.341 | 6.767 | 0.950 | held |  | 7, 7, 7 |
| Zn 26 | 9.275 | 3.314 | −3.958 | 0.150 | +0.067 | 4, 4, 4 |
| Zn 27 | 7.304 | 9.603 | −3.538 | 0.126 | +0.068 | 4, 4, 4 |
| Zn 28 | 4.289 | 9.104 | −1.349 | held |  | 4, 4, 4 |
| Zn 29 | 4.061 | 2.891 | 0.030 | held |  | 4, 4, 4 |
| Zn 30 | 6.304 | 3.527 | 2.790 | 0.063 | −0.043 | 4, 4, 4 |
| Zn 31 | 7.866 | 0.669 | 4.750 | 0.155 | +0.108 | 4, 4, 4 |
| Cs 32 | 2.518 | 0.363 | −5.375 | 0.293 | +0.068 | 10, 6, 6 |
| Cs 33 | 5.306 | 4.690 | −4.352 | 0.160 | +0.093 | 9, 7, 7 |
| Cs 34 | 1.565 | 5.863 | −1.133 | held |  | 7, 7, 7 |
| Cs 35 | 9.070 | 1.527 | 0.062 | held |  | 8, 8, 8 |
| Cs 36 | 3.306 | 0.457 | 3.507 | 0.191 | −0.104 | 9, 8, 8 |
| Cs 37 | 1.285 | 4.415 | 4.252 | 0.235 | −0.145 | 8, 7, 7 |
| Au 38 | 0.211 | 7.070 | −5.111 | 0.352 | −0.276 | 2, 2, 2 |
| Au 39 | 0.562 | 7.748 | 2.961 | 0.148 | +0.059 | 2, 2, 2 |
| Au 40 | 7.572 | 6.930 | 4.959 | 0.222 | +0.043 | 2, 2, 2 |
| Au 41 | 0.995 | 1.323 | 6.720 | 0.167 | +0.015 | 2, 2, 2 |
| Tl 42 | 5.188 | 5.023 | 6.210 | 1.302 | −0.025 | 7, 4, 4 |

These are the cut slab's bonds that have an atom within 2 Å of the outermost ones, with the same pairs of atoms after relaxing.

| Bond | Count | Mean and range as cut (Å) | Relaxed (Å) |
| --- | --- | --- | --- |
| Au–Cl | 7 | 2.299 (2.27 to 2.34) | 2.290 (2.26 to 2.31) |
| Cs–Cl | 18 | 3.522 (3.35 to 3.82) | 3.551 (3.39 to 3.96) |
| Tl–Cl | 4 | 3.508 (3.28 to 3.86) | 3.525 (2.99 to 4.66) |
| Zn–Cl | 3 | 2.232 (2.18 to 2.29) | 2.209 (2.18 to 2.26) |

The surface stress f is the face's pull on the crystal along it. VASP printed these stresses for the slab's lowest point and then for the crystal, where a negative one is tension. x and y are those of the coordinates above, in which the surface cell's edges are (9.503, 0.000) and (0.071, 9.749) Å.

```
  Direction    XX          YY          ZZ          XY          YZ          ZX
  in kB      -0.51584    -0.90994    -0.17692     0.06714     0.09337    -0.05956

  Direction    XX          YY          ZZ          XY          YZ          ZX
  in kB      -0.12017    -0.12664    -0.13035    -0.05251     0.02762     0.01961
```

With the slab's cell of 2773.1 Å³, and the 1255.7 Å³ that its atoms fill in the crystal, f = −0.01 (σ_slab V_slab − σ_crystal V_crystal)/2A in N/m. So f_xx = −0.01 × (−0.516 × 2773.1 − (−0.120) × 1255.7)/(2 × 92.65) = 0.07 N/m, and likewise f_yy = 0.13 and f_xy = −0.01. Its principal values are 0.07 and 0.13 N/m. A positive value means that the face would shrink, and each is the mean of the slab's two sides.

At point 1, one step from the lowest, the slab's stress was:

```
  Direction    XX          YY          ZZ          XY          YZ          ZX
  in kB      -0.58556    -1.04779    -0.70401    -0.00246    -0.01872    -0.08505
```

That step changes a principal value by at most 0.02 N/m.

At the starting geometry the slab's stress and the crystal's on the finer mesh were:

```
  Direction    XX          YY          ZZ          XY          YZ          ZX
  in kB      -0.58742    -1.05039    -0.70971    -0.00230    -0.01856    -0.08503

  Direction    XX          YY          ZZ          XY          YZ          ZX
  in kB      -0.14834    -0.16996    -0.19044    -0.05435     0.01729     0.02156
```

There f_xx, f_yy and f_xy are 0.08, 0.15 and 0.00 N/m on the usual mesh, and 0.08, 0.15 and 0.00 on the finer. The largest change of a principal value is 0.00 N/m.

The error bar of this face's principal stresses, in N/m, is 0.018 for the last step and 0.003 for the mesh, which combine as √(0.018² + 0.003²) = 0.018. It leaves out the thickness and the held atoms.

By Tersoff and Hamann's rule, an STM's current follows the density of the states between the Fermi level and the bias, at the tip. The tip is set to follow the density that those states have on average 2.5 Å above the outermost atom, or 8 times their largest near 5 Å if that is more. From VASP's partial densities the program returned:

| States | Window on the slab's zero (eV) | Levels in it | Density followed (e/Å³) | Lowest and highest tip (Å) | Corrugation (Å) |
| --- | --- | --- | --- | --- | --- |
| empty | −0.06 to 0.45 | 7 | 1.24e−04 | 1.54 and 3.14 | 1.60 |

The tip is kept between −2.0 and 5 Å. An image that rests on few levels depends on the k-mesh. A crystal with a gap would have to be doped, or be a thin film on a conductor, to be imaged.

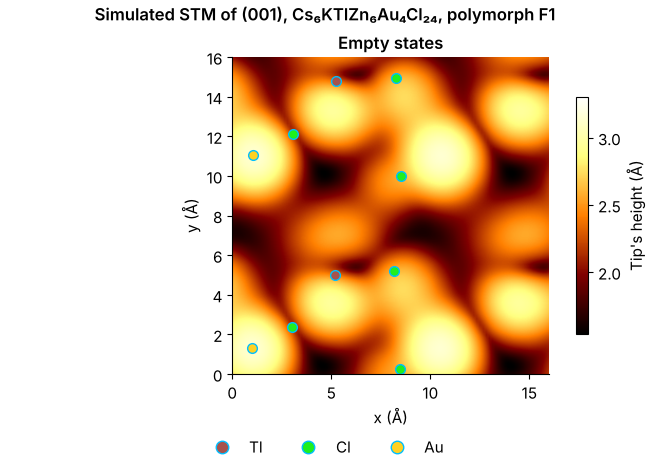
The (001) slab's upper side in a simulated constant-current STM, from its empty states within 0.5 eV of the gap. Heights are from the outermost atom, and the atoms within 1.2 Å of that are marked up to x = 9 Å.

#### The (111) face

The slab has 84 atoms in 2 repeats of the crystal, and as cut is 13.3 Å thick between its outermost atoms, with 16.4 Å of vacuum. Its surface cell is 13.565 by 15.111 Å at 67.1°, with an area of 188.86 Å², and its k-mesh is 1×1×1. The cut breaks 12 Cs–Cl bonds, 1 Au–Cl bond, 2 Zn–Cl bonds, 2 Tl–Cl bonds and 3 K–Cl bonds in each surface cell. For speed the projectors are applied in real space, here and in the crystal's run. Its two sides differ, so a dipole correction is applied, and the energy is the mean of the two. The 33 atoms nearest the middle are held.

The crystal itself is calculated first, in a cell with the same surface vectors and a 1×1×2 mesh, so that errors of the mesh cancel. VASP printed:

```
  FREE ENERGIE OF THE ION-ELECTRON SYSTEM (eV)
  ---------------------------------------------------
  free  energy   TOTEN  =      -668.39447576 eV

  energy  without entropy=     -668.39447576  energy(sigma->0) =     -668.39447576

 POSITION                                       TOTAL-FORCE (eV/Angst)
 -----------------------------------------------------------------------------------
      5.87477      8.57311      5.30462         0.003624      0.012581      0.005191
      9.60526      5.68359      0.50964         0.000247     -0.000950     -0.000612
     10.05735      9.22810      1.65171         0.004481      0.000044      0.004959
      0.73207      9.33843      3.98450        -0.001666     -0.003152     -0.001922
      5.06988     -0.10345      0.88305         0.000702     -0.016978     -0.005922
      8.38140      1.76992      0.95239         0.006779      0.008410     -0.002857
      8.14396     11.52456      4.74972        -0.003064      0.003966      0.006395
     14.41619     12.04375      1.68919        -0.000318     -0.003806     -0.002010
      7.00837     11.99047      0.74277        -0.003994      0.006643      0.002472
      4.14666     10.43131      2.48665         0.000678      0.002079     -0.000218
     -0.98310      0.64552      3.71676        -0.000485      0.001550      0.000461
     17.38308     13.75783      0.42045         0.000058      0.001758     -0.004279
      1.36709      3.99747      2.92029         0.006263     -0.003596     -0.012536
      3.78623      6.48247      1.36427        -0.004642     -0.006270     -0.005007
      3.58373      2.95478      0.26421        -0.004277      0.005704     -0.003580
      3.76595      0.94240      4.48358        -0.012635     -0.006404      0.003745
     10.24830      3.39345      3.89060        -0.003227     -0.004169     -0.001484
      7.40348      0.36555      5.25264        -0.004663     -0.004353      0.001320
      7.63156      4.00567      6.35394        -0.002692      0.000850      0.004419
      6.39335      4.37461      2.94631        -0.000170     -0.017165     -0.000966
      8.66531      6.72094      3.92713         0.000122      0.005796      0.000197
     10.94548      9.00188      5.52046         0.004120      0.002823     -0.000667
     12.26545      6.53867      2.94924        -0.002942     -0.010000      0.001656
      0.06090      6.56781      6.38461         0.000628     -0.002446      0.003882
      7.06247      9.33134      2.55412         0.002628      0.000739      0.006073
     15.07234     13.64582      0.33647         0.005101      0.008081     -0.004347
      2.46588      4.71127      1.05453        -0.002560      0.010272     -0.005144
     -0.74564      7.86518      4.77350         0.001647      0.010000      0.005557
      8.34086      4.40598      4.19419         0.001904      0.003245     -0.011873
      4.80278     11.68256      0.78012        -0.004202     -0.013495      0.005478
     10.16802      7.05912      2.17489        -0.005535     -0.001495     -0.004743
     14.96373      8.85236      0.71370         0.001823      0.000200      0.000319
      2.42606     12.35609      4.75258        -0.003231      0.001755      0.003983
     11.51342     11.83212      3.55047        -0.003829      0.003377      0.005313
     11.93684      3.26771      1.00513        -0.004292     -0.002056      0.005492
      3.12513      6.67137      4.77376         0.004780     -0.007913     -0.001016
     -0.26561      3.17200      5.99835        -0.007562     -0.002948     -0.001872
      5.09384     10.43958      6.37379         0.010846      0.000775     -0.000558
      7.79282      1.18186      3.14474         0.013454     -0.004415     -0.004415
      0.57167     -0.91663      4.25662         0.001373     -0.005759      0.009938
      5.15298      2.56164      3.66261        -0.000646      0.025414     -0.003196
      2.02003      0.96978      1.99176         0.005374      0.001309      0.002375
 -----------------------------------------------------------------------------------
    total drift:                               -0.001935     -0.010298     -0.012397
```

Its 42 atoms have −668.3945 eV, or −15.91415 eV each, and its largest force is 0.026 eV/Å. Those leftover forces are taken off the slab's, and the work that they do is added back to its energy, so that only the face moves the atoms.

The slab's point 1:

```
       N       E                     dE             d eps       ncg     rms          rms(c)
DAV:   1    -0.133131375268E+04   -0.13313E+04   -0.19695E+01  1530   0.215E+01    0.103E+01
DAV:   2    -0.133134813647E+04   -0.34384E-01   -0.31661E+00  1740   0.948E+00    0.104E+01
DAV:   3    -0.133131977697E+04    0.28360E-01   -0.22315E-01  1770   0.237E+00    0.972E+00
DAV:   4    -0.133121041245E+04    0.10936E+00   -0.11880E-01  1740   0.334E+00    0.612E+00
DAV:   5    -0.133115705479E+04    0.53358E-01   -0.48881E-01  1725   0.507E+00    0.216E+00
DAV:   6    -0.133117395310E+04   -0.16898E-01   -0.24439E-01  1650   0.133E+00    0.199E+00
DAV:   7    -0.133117473144E+04   -0.77834E-03   -0.14101E-02  1785   0.449E-01    0.201E+00
DAV:   8    -0.133117759562E+04   -0.28642E-02   -0.19511E-03  1770   0.263E-01    0.212E+00
DAV:   9    -0.133115307655E+04    0.24519E-01   -0.87188E-02  1620   0.300E+00    0.961E-01
DAV:  10    -0.133116537064E+04   -0.12294E-01   -0.89031E-02  1725   0.109E+00    0.143E+00
DAV:  11    -0.133115861202E+04    0.67586E-02   -0.10320E-02  1620   0.835E-01    0.107E+00
DAV:  12    -0.133115513037E+04    0.34816E-02   -0.12727E-02  1710   0.507E-01    0.607E-01
DAV:  13    -0.133115411543E+04    0.10149E-02   -0.55883E-03  1785   0.383E-01    0.293E-01
DAV:  14    -0.133115432659E+04   -0.21116E-03   -0.37556E-03  1710   0.472E-01    0.199E-01
DAV:  15    -0.133115521216E+04   -0.88558E-03   -0.62995E-03  1890   0.256E-01    0.290E-01
DAV:  16    -0.133115503508E+04    0.17709E-03   -0.20213E-03  1665   0.359E-01    0.965E-02
DAV:  17    -0.133115678460E+04   -0.17495E-02   -0.15281E-03  1605   0.344E-01    0.162E-01
DAV:  18    -0.133115847994E+04   -0.16953E-02   -0.21270E-03  1755   0.365E-01    0.118E-01
DAV:  19    -0.133115900761E+04   -0.52767E-03   -0.24184E-03  1575   0.103E-01    0.163E-01
DAV:  20    -0.133115902445E+04   -0.16834E-04   -0.13923E-04  1215   0.464E-02
   1 F= -.13311590E+04 E0= -.13311590E+04  d E =-.390991-112

  FREE ENERGIE OF THE ION-ELECTRON SYSTEM (eV)
  ---------------------------------------------------
  free  energy   TOTEN  =     -1331.15902445 eV

  energy  without entropy=    -1331.15902445  energy(sigma->0) =    -1331.15902445

 dipolmoment           0.000000      0.000000      0.976058 electrons x Angstroem

 POSITION                                       TOTAL-FORCE (eV/Angst)
 -----------------------------------------------------------------------------------
      5.99110      4.76240      8.45305        -0.007230      0.037034     -0.001781
     13.00700      1.19128      8.60093         0.016464     -0.018381     -0.013866
      8.99419      2.94913      8.06792         0.039524     -0.001352     -0.021140
      9.23082      6.55641      9.29092        -0.023182     -0.086273     -0.014211
     14.94390      9.61274      9.07920        -0.014505     -0.001364      0.022644
      3.90973      0.91138      9.71258        -0.011938     -0.019939     -0.012417
      7.98905     11.68501      9.96837         0.030202     -0.025962     -0.005028
     13.33384     13.42809     10.62392        -0.000900      0.037735     -0.026236
      6.00974      8.72939     10.40563         0.017941      0.015181      0.002475
     11.45196      9.11635     10.58752        -0.045034      0.010122      0.007482
      7.67478      3.94741     11.51914         0.012091     -0.019726     -0.040323
     13.96983      6.78857     11.50241        -0.002246     -0.022435      0.002614
     10.49020      1.46734     11.92868        -0.027949      0.035153     -0.025239
     10.71510     12.14185     12.29698         0.003343     -0.009748     -0.022390
      3.03740      4.15401     12.34822         0.003180     -0.012482     -0.015898
     13.96554     10.42906     12.63527         0.536646     -0.259941     -0.265267
     17.90009     12.25780     12.77555        -0.121817     -0.057873     -0.075909
      1.77348      0.20852     12.84489        -0.036459      0.150979     -0.011808
     10.74339      4.92106     13.25678         0.075125     -0.011716     -0.031901
      3.44943      7.66669     13.54421         0.045799      0.070500     -0.077401
      7.80828     10.48235     13.58169        -0.036894     -0.090003     -0.022547
     11.10382      8.86991     14.37916         0.110509      0.046469     -0.334570
      8.32425      2.43606     14.81279         0.132330     -0.010933     -0.228892
     13.35051      2.81320     14.83882        -0.068941      0.016414     -0.074707
      5.65754      4.97726     14.84174        -0.077626     -0.005168     -0.158183
     11.84711     13.00676     15.60926        -0.004468      0.066809     -0.104755
      3.64038      1.83205     15.78310         0.036466     -0.017620     -0.072012
     15.62247      5.15953     15.81964         0.065360      0.054033     -0.066528
      7.68924      7.77702     15.87700         0.033552     -0.027796      0.014340
     16.59616     13.30364     16.37609         0.065222      0.122507     -0.201698
     15.10112      9.96315     16.64222        -0.019049      0.051014      0.042106
      6.66861     12.72680     17.14515        -0.106737      0.060350     -0.124663
     12.83193      7.01171     17.19712         0.055428     -0.123483      0.022865
      4.38174      7.43999     17.48119         0.016548     -0.001482     -0.003224
     14.55156      2.43001     18.20854         0.013401      0.015243     -0.007439
      7.01734      4.88791     18.17922        -0.015278      0.002958     -0.010280
      9.69558     13.58516     18.76590        -0.024536      0.009179     -0.012654
     17.70056     10.69909     19.01047        -0.022717      0.009620     -0.017961
      9.87934      2.77951     19.23657        -0.022945     -0.030947     -0.029322
      7.33655      9.11947     19.28321        -0.013254      0.010489     -0.010737
     11.43759     10.73876     19.44209        -0.014187     -0.033392     -0.033533
     14.71882     12.69518     19.34815        -0.002144      0.015568     -0.042033
      4.11483      3.08811     19.97668        -0.011828      0.015133     -0.008511
     10.48346      6.27104     20.22888        -0.003729      0.034952     -0.019311
     14.78290      8.90017     20.24759        -0.013622     -0.031490      0.045079
      4.64707      7.39207     21.12068         0.001043      0.027603     -0.058335
      1.50614      0.45638     21.28090         0.038542     -0.010547     -0.036891
     12.94374      3.48239     21.26935         0.011993      0.020080      0.009644
     14.01963      7.76993     14.44662         0.031091     -0.086474      0.339372
      7.47975      6.38940     20.74488         0.024949     -0.013068      0.060352
      8.16462      4.67189      9.34795        -0.037171     -0.001212      0.042564
     13.76148      8.86441     10.76694         0.015801      0.039494     -0.031160
      8.38788     12.08319     12.20703         0.001128     -0.010488     -0.007316
     11.75994     10.12115     12.67262        -0.855312      0.102792      0.326782
      9.42304      3.14986     12.94703        -0.088113      0.008762      0.158508
      3.56011      5.49771     14.06740        -0.017848     -0.062246      0.215355
      1.73294      2.84457     16.08670         0.093046     -0.001699      0.178492
      6.21152      6.30378     16.66601        -0.082742      0.042788      0.093570
     15.29684     10.60464     19.01423         0.012976      0.028221     -0.021818
      5.10824      8.68600     19.38695         0.027938     -0.043673      0.036827
      2.68822      1.42791     19.63126        -0.041106     -0.000100      0.022134
     11.16461      4.20960     20.32284        -0.008444     -0.002906      0.042915
     11.13506     11.89956      8.59865         0.042793      0.077760      0.028634
     16.63439     12.72919      9.67781        -0.055041     -0.054297     -0.003295
      3.48846      6.70512     10.06709        -0.019600     -0.009739      0.007889
     13.35724      3.24224     11.38008         0.012028      0.004688      0.025696
      8.35582      7.29096     12.60621        -0.014426      0.008195     -0.138186
      5.32892      1.70631     12.89764         0.066605     -0.121411      0.052731
      4.90551     10.27071     15.44297        -0.044907     -0.000623      0.191464
      9.38323     10.79468     16.64508         0.076767     -0.031653      0.145753
     10.08229      5.10996     16.66626         0.017066      0.048323     -0.044298
      6.70716      1.36741     18.16629        -0.005404      0.007694     -0.032600
     15.38753      5.67744     19.60894         0.001379     -0.009917     -0.020286
     12.10608      0.20186     19.56322         0.000689      0.006194      0.013124
      8.06759      1.25505      9.30640        -0.005463      0.039507      0.077402
      5.05310      2.76005      9.09033         0.048690      0.048695      0.034225
      6.66773     13.44368      9.30498         0.013054      0.064406      0.045483
      5.11169     10.44687     11.60594         0.030754      0.025820      0.020635
      7.05795     13.54311     15.03725        -0.005592     -0.038265      0.145397
     12.11014      1.00023     15.55512        -0.045754     -0.072062      0.009440
     13.40188     11.44461     16.14912         0.140483     -0.072186      0.059012
     12.12233      8.88411     18.31513        -0.002931     -0.015922     -0.036961
     14.85023     13.33102     13.88427         0.074831      0.081077      0.163574
      8.87064     11.66223     20.81585        -0.013708      0.008451     -0.031056
 -----------------------------------------------------------------------------------
    total drift:                               -0.030333      0.010312     -0.052229
```

The slab's point 2, which is its lowest:

```
       N       E                     dE             d eps       ncg     rms          rms(c)
DAV:   1    -0.132463482489E+04   -0.13246E+04   -0.59883E+02  1710   0.683E+01    0.100E+01
DAV:   2    -0.133088053968E+04   -0.62457E+01   -0.57851E+01  1410   0.151E+01    0.344E+00
DAV:   3    -0.133119695071E+04   -0.31641E+00   -0.29770E+00  1830   0.485E+00    0.189E+00
DAV:   4    -0.133120498048E+04   -0.80298E-02   -0.16989E-01  1755   0.152E+00    0.179E+00
DAV:   5    -0.133119547467E+04    0.95058E-02   -0.23158E-02  1740   0.511E-01    0.127E+00
DAV:   6    -0.133119678425E+04   -0.13096E-02   -0.62102E-02  1620   0.608E-01    0.436E-01
DAV:   7    -0.133119910812E+04   -0.23239E-02   -0.13144E-02  1755   0.320E-01    0.351E-01
DAV:   8    -0.133120015053E+04   -0.10424E-02   -0.10118E-03  1815   0.107E-01    0.305E-01
DAV:   9    -0.133120078096E+04   -0.63043E-03   -0.15597E-03  1635   0.132E-01    0.173E-01
DAV:  10    -0.133120127024E+04   -0.48928E-03   -0.93043E-04  1755   0.695E-02    0.113E-01
DAV:  11    -0.133120137905E+04   -0.10881E-03   -0.63873E-05  1020   0.329E-02    0.910E-02
DAV:  12    -0.133120164837E+04   -0.26932E-03   -0.20135E-05   795   0.287E-02    0.530E-02
DAV:  13    -0.133120203121E+04   -0.38284E-03   -0.11995E-04  1125   0.324E-02    0.149E-02
DAV:  14    -0.133120222582E+04   -0.19461E-03   -0.31321E-05   900   0.229E-02    0.129E-02
DAV:  15    -0.133120236588E+04   -0.14006E-03   -0.16999E-05   765   0.174E-02    0.117E-02
DAV:  16    -0.133120248671E+04   -0.12084E-03   -0.19085E-05   825   0.206E-02    0.115E-02
DAV:  17    -0.133120273115E+04   -0.24444E-03   -0.50208E-05   870   0.224E-02    0.887E-03
DAV:  18    -0.133120283051E+04   -0.99362E-04   -0.17479E-05   795   0.186E-02    0.620E-03
DAV:  19    -0.133120293174E+04   -0.10122E-03   -0.14584E-05   735   0.176E-02    0.120E-02
DAV:  20    -0.133120300121E+04   -0.69478E-04   -0.18191E-05   780   0.176E-02    0.875E-03
DAV:  21    -0.133120304905E+04   -0.47835E-04   -0.13015E-05   765   0.176E-02    0.954E-03
DAV:  22    -0.133120310196E+04   -0.52909E-04   -0.16061E-05   780   0.149E-02    0.879E-03
DAV:  23    -0.133120310950E+04   -0.75456E-05   -0.97270E-06   810   0.156E-02
   1 F= -.13312031E+04 E0= -.13312031E+04  d E =-.411292-112

  FREE ENERGIE OF THE ION-ELECTRON SYSTEM (eV)
  ---------------------------------------------------
  free  energy   TOTEN  =     -1331.20310950 eV

  energy  without entropy=    -1331.20310950  energy(sigma->0) =    -1331.20310950

 dipolmoment           0.000000      0.000000      0.933377 electrons x Angstroem

 POSITION                                       TOTAL-FORCE (eV/Angst)
 -----------------------------------------------------------------------------------
      6.00036      4.83632      8.47545         0.001765      0.004098      0.011318
     13.00230      1.17086      8.63564        -0.002375     -0.001756      0.008688
      9.01805      2.98282      8.06972        -0.000676      0.006067      0.007614
      9.25935      6.55534      9.29824        -0.007073     -0.043586      0.010871
     14.88608      9.63752      9.06359        -0.005589      0.003144      0.009825
      3.93884      0.95960      9.69697        -0.011499      0.002923      0.010576
      8.04129     11.69279      9.95985         0.003996      0.007390      0.013729
     13.33957     13.51458     10.68745         0.000762      0.011043      0.009116
      6.03762      8.75061     10.39404         0.007490      0.013255      0.009241
     11.41565      9.13108     10.58949        -0.001607     -0.001913      0.014041
      7.67259      3.94827     11.52329        -0.001516      0.005145      0.002948
     13.94981      6.79833     11.49203        -0.004779     -0.004418      0.005605
     10.48912      1.48222     11.91099        -0.005834      0.006999     -0.003528
     10.72293     12.14671     12.30379        -0.001912      0.007059      0.002218
      3.04848      4.16171     12.33760         0.003338      0.000360      0.002754
     13.96554     10.42906     12.63527         0.520016     -0.266005     -0.289999
     17.90009     12.25780     12.77555        -0.115830     -0.038041     -0.067917
      1.77348      0.20852     12.84489        -0.023853      0.120921     -0.011637
     10.74339      4.92106     13.25678         0.074564     -0.005581     -0.022092
      3.44943      7.66669     13.54421         0.041553      0.079756     -0.074709
      7.80828     10.48235     13.58169        -0.029176     -0.084785     -0.020041
     11.10382      8.86991     14.37916         0.112266      0.043623     -0.333813
      8.32425      2.43606     14.81279         0.132411     -0.010774     -0.226800
     13.35051      2.81320     14.83882        -0.071680      0.017464     -0.069727
      5.65754      4.97726     14.84174        -0.072478     -0.014041     -0.155013
     11.84711     13.00676     15.60926        -0.009605      0.066044     -0.117420
      3.64038      1.83205     15.78310         0.026368     -0.004722     -0.081064
     15.62247      5.15953     15.81964         0.068403      0.057454     -0.085858
      7.68924      7.77702     15.87700         0.040551     -0.030126     -0.003694
     16.59616     13.30364     16.37609         0.084637      0.134885     -0.212906
     15.10112      9.96315     16.64222        -0.021157      0.026235      0.031770
      6.66861     12.72680     17.14515        -0.120136      0.058285     -0.116659
     12.83193      7.01171     17.19712         0.062828     -0.146752     -0.008684
      4.37762      7.44440     17.46116         0.001696      0.002879     -0.000561
     14.53884      2.44870     18.20477        -0.002135      0.003152      0.004294
      7.01145      4.90722     18.19580         0.001051     -0.002450      0.005698
      9.68014     13.61765     18.74075        -0.003152      0.009538     -0.011022
     17.68742     10.69525     19.00653        -0.002453      0.000095     -0.007614
      9.86183      2.78135     19.25114         0.001782      0.001543     -0.003697
      7.33855      9.10198     19.26284        -0.005617      0.004983     -0.000236
     11.40907     10.74393     19.40689         0.002604     -0.022495     -0.008381
     14.69626     12.70596     19.28342         0.003762      0.006734     -0.009062
      4.09269      3.12071     19.96418        -0.010441     -0.002013     -0.009678
     10.45981      6.29274     20.19426        -0.001621     -0.001997     -0.004918
     14.75255      8.92707     20.27854        -0.005073     -0.003436      0.000912
      4.63371      7.38879     21.08981        -0.002918      0.003839     -0.009435
      1.50310      0.46124     21.26986         0.002930      0.005429     -0.007959
     12.93166      3.53721     21.27935        -0.000206      0.000676     -0.001550
     14.01963      7.76993     14.44662         0.027849     -0.084873      0.331834
      7.47598      6.38071     20.79804        -0.000406      0.001296      0.007334
      8.16710      4.68894      9.36593         0.000716     -0.001420     -0.003438
     13.72553      8.87311     10.75715        -0.000143      0.008439     -0.004640
      8.39299     12.07926     12.20551         0.014791      0.005202     -0.013384
     11.75994     10.12115     12.67262        -0.873750      0.108624      0.353057
      9.42304      3.14986     12.94703        -0.080404      0.019080      0.155933
      3.56011      5.49771     14.06740        -0.013774     -0.072961      0.211460
      1.73294      2.84457     16.08670         0.093693     -0.002315      0.173815
      6.21152      6.30378     16.66601        -0.080023      0.059969      0.087624
     15.28312     10.60732     19.01413         0.000676     -0.000275     -0.001220
      5.11535      8.68252     19.36754        -0.011695     -0.011341      0.005471
      2.67432      1.45112     19.63072         0.001695      0.014594     -0.009319
     11.13785      4.22892     20.33244         0.009844     -0.007331      0.005683
     11.20680     11.96345      8.64492         0.029844      0.050276     -0.009188
     16.59990     12.69869      9.68671        -0.015028     -0.003737     -0.004915
      3.48107      6.74401     10.08843        -0.005044     -0.000792     -0.003242
     13.37495      3.24220     11.39793        -0.005127     -0.001843     -0.002140
      8.35582      7.29096     12.60621        -0.008912      0.009070     -0.140820
      5.32892      1.70631     12.89764         0.058016     -0.111849      0.058963
      4.90551     10.27071     15.44297        -0.045116      0.005821      0.186061
      9.38323     10.79468     16.64508         0.056125     -0.027767      0.099107
     10.08229      5.10996     16.66626         0.004300      0.046599     -0.040417
      6.68694      1.40389     18.11451        -0.007983      0.003662     -0.006438
     15.36816      5.70477     19.57870         0.000613      0.005170     -0.005388
     12.09735      0.20988     19.56303        -0.007882     -0.000317      0.002111
      8.09077      1.32210      9.35290         0.004869      0.014799      0.008643
      5.07762      2.82485      9.10824         0.013775      0.026151     -0.001241
      6.69086     13.44803      9.33739         0.003249      0.005068      0.011288
      5.13997     10.46381     11.60143         0.014751      0.009116     -0.010556
      7.05795     13.54311     15.03725        -0.001302     -0.035545      0.136918
     12.11014      1.00023     15.55512        -0.052755     -0.080613      0.004432
     13.40188     11.44461     16.14912         0.135658     -0.064738      0.055044
     12.10469      8.88792     18.29023         0.014892      0.001876      0.006676
     14.85023     13.33102     13.88427         0.078423      0.087607      0.166706
      8.82827     11.67216     20.74775        -0.008812     -0.000831      0.002646
 -----------------------------------------------------------------------------------
    total drift:                                0.011571      0.019380     -0.053626
```

The whole job in r²SCAN+rVV10, with the crystal's run, took 46 minutes on a machine with 60 CPU cores. For each point the relaxation's driver returned the following. Its force is the largest on a free atom, after the crystal's are taken off.

| Point | Energy (eV) | Work added back (eV) | Largest force (eV/Å) | Surface energy (J/m²) | Expected further fall (J/m²) | Electronic cycles |
| --- | --- | --- | --- | --- | --- | --- |
| 1 | −1331.1590 | 0.0041 | 0.093 | 0.2390 | 0.0012 | 20 |
| 2 | −1331.2031 | 0.0046 | 0.059 | 0.2371 | 0.0016 | 23 |

At the lowest point, γ = (E_slab + W − N e_crystal)/2A = (−1331.2031 + (0.0046) − 84 × (−15.91415))/(2 × 188.86) = 0.01480 eV/Å², or 0.237 J/m². PET-MAD gave 0.240. The largest force on a held atom is 0.95 eV/Å. The relaxation ends here, since a further step is expected to gain under 0.004 J/m².

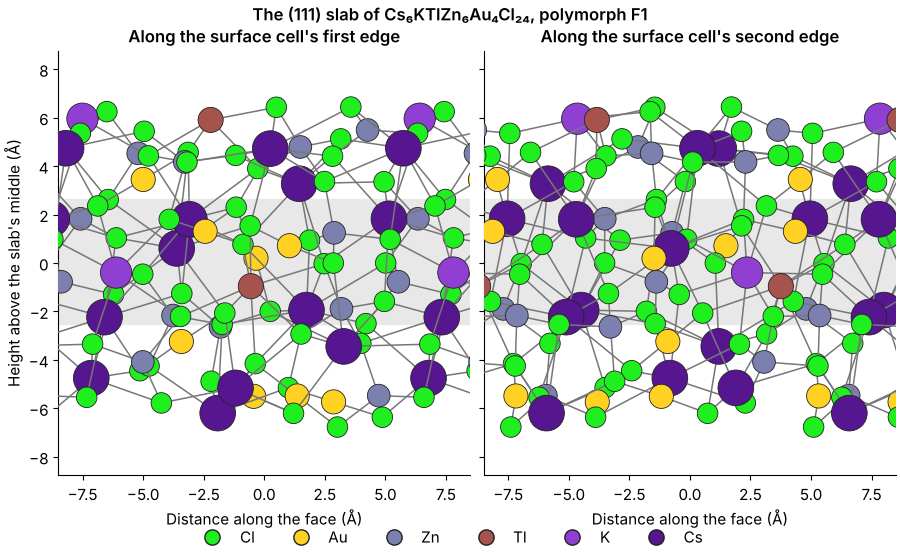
The (111) slab at its lowest point in DFT, seen edge on from two directions, with vacuum above and below. The grey band spans the atoms that were held where the crystal has them.

To test the thickness, the same cut is relaxed in PET-MAD with more repeats and a deeper skin of free atoms, in the cut's own symmetry. It returned:

| Atoms | Thickness (Å) | Energy (eV) | Crystal's energy per atom (eV) | γ (J/m²) |
| --- | --- | --- | --- | --- |
| 84 | 13.30 | −285.9959 | −3.472055 | 0.2399 |
| 126 | 19.95 | −431.9970 | −3.472055 | 0.2325 |

Once relaxed it has Cl, K and Tl outermost on top and Cl and Cs below. The atom that moved most is Cl 3, by 1.68 Å. The atoms are numbered in the order of VASP's output. In the table x and y lie in the face and z is the height above the slab's middle, all in Å. The move is from the atom's place in the crystal, and a positive outward move is away from the middle. Neighbours are counted out to the bonds' cutoffs.

| Atom | x | y | z | Move | Outward | Neighbours in the crystal, as cut and relaxed |
| --- | --- | --- | --- | --- | --- | --- |
| Cl 1 | 6.000 | 4.836 | −6.365 | 0.670 | −0.285 | 3, 2, 3 |
| Cl 2 | 13.002 | 1.171 | −6.205 | 0.747 | +0.325 | 5, 3, 3 |
| Cl 3 | 9.018 | 2.983 | −6.771 | 1.678 | +1.065 | 3, 2, 2 |
| Cl 4 | 9.259 | 6.555 | −5.542 | 0.630 | −0.127 | 4, 2, 2 |
| Cl 5 | 14.886 | 9.638 | −5.777 | 0.681 | +0.165 | 5, 4, 3 |
| Cl 6 | 3.939 | 0.960 | −5.143 | 0.176 | +0.030 | 4, 3, 3 |
| Cl 7 | 8.041 | 11.693 | −4.880 | 0.200 | +0.034 | 4, 3, 3 |
| Cl 8 | 7.467 | −0.408 | −4.153 | 0.799 | −0.191 | 5, 5, 5 |
| Cl 9 | 6.038 | 8.751 | −4.446 | 0.286 | +0.154 | 4, 3, 3 |
| Cl 10 | 11.416 | 9.131 | −4.251 | 0.518 | +0.175 | 4, 4, 3 |
| Cl 11 | 7.673 | 3.948 | −3.317 | 0.102 | +0.074 | 4, 4, 4 |
| Cl 12 | 13.950 | 6.798 | −3.348 | 0.420 | +0.136 | 4, 4, 4 |
| Cl 13 | 10.489 | 1.482 | −2.929 | 0.266 | +0.246 | 4, 4, 4 |
| Cl 14 | 10.723 | 12.147 | −2.536 | 0.073 | +0.009 | 4, 4, 4 |
| Cl 15 | 3.048 | 4.162 | −2.503 | 0.091 | +0.065 | 4, 4, 4 |
| Cl 16 | 13.966 | 10.429 | −2.205 | held |  | 4, 4, 4 |
| Cl 17 | 17.900 | 12.258 | −2.065 | held |  | 4, 4, 4 |
| Cl 18 | 1.773 | 0.209 | −1.995 | held |  | 4, 4, 4 |
| Cl 19 | 10.743 | 4.921 | −1.584 | held |  | 4, 4, 4 |
| Cl 20 | 3.449 | 7.667 | −1.296 | held |  | 4, 4, 4 |
| Cl 21 | 7.808 | 10.482 | −1.259 | held |  | 4, 4, 4 |
| Cl 22 | 11.104 | 8.870 | −0.461 | held |  | 4, 4, 4 |
| Cl 23 | 8.324 | 2.436 | −0.027 | held |  | 5, 5, 5 |
| Cl 24 | 13.351 | 2.813 | −0.001 | held |  | 3, 3, 3 |
| Cl 25 | 5.658 | 4.977 | 0.001 | held |  | 3, 3, 3 |
| Cl 26 | 11.847 | 13.007 | 0.769 | held |  | 5, 5, 5 |
| Cl 27 | 3.640 | 1.832 | 0.943 | held |  | 3, 3, 3 |
| Cl 28 | 15.622 | 5.160 | 0.979 | held |  | 4, 4, 4 |
| Cl 29 | 7.689 | 7.777 | 1.037 | held |  | 5, 5, 5 |
| Cl 30 | 16.596 | 13.304 | 1.536 | held |  | 4, 4, 4 |
| Cl 31 | 15.101 | 9.963 | 1.802 | held |  | 4, 4, 4 |
| Cl 32 | 6.669 | 12.727 | 2.305 | held |  | 5, 5, 4 |
| Cl 33 | 12.832 | 7.012 | 2.357 | held |  | 4, 4, 4 |
| Cl 34 | 4.378 | 7.444 | 2.621 | 0.063 | +0.048 | 4, 4, 4 |
| Cl 35 | 14.539 | 2.449 | 3.364 | 0.065 | −0.042 | 4, 4, 4 |
| Cl 36 | 7.011 | 4.907 | 3.356 | 0.128 | −0.081 | 4, 4, 4 |
| Cl 37 | 9.680 | 13.618 | 3.900 | 0.197 | −0.065 | 4, 4, 4 |
| Cl 38 | 17.687 | 10.695 | 4.166 | 0.087 | +0.045 | 4, 4, 4 |
| Cl 39 | 9.862 | 2.781 | 4.411 | 0.312 | +0.200 | 4, 4, 4 |
| Cl 40 | 7.339 | 9.102 | 4.423 | 0.236 | −0.021 | 4, 4, 4 |
| Cl 41 | 11.409 | 10.744 | 4.567 | 0.127 | −0.017 | 4, 3, 3 |
| Cl 42 | 14.696 | 12.706 | 4.443 | 0.267 | −0.210 | 4, 3, 3 |
| Cl 43 | 4.093 | 3.121 | 5.124 | 0.250 | +0.059 | 4, 3, 3 |
| Cl 44 | 10.460 | 6.293 | 5.354 | 0.195 | +0.001 | 4, 3, 3 |
| Cl 45 | 14.753 | 8.927 | 5.438 | 0.050 | +0.048 | 4, 2, 2 |
| Cl 46 | 4.634 | 7.389 | 6.250 | 0.171 | +0.062 | 4, 3, 3 |
| Cl 47 | 1.503 | 0.461 | 6.430 | 0.503 | −0.192 | 5, 3, 3 |
| Cl 48 | 12.932 | 3.537 | 6.439 | 0.400 | −0.211 | 3, 2, 3 |
| K 49 | 14.020 | 7.770 | −0.394 | held |  | 7, 7, 7 |
| K 50 | 7.476 | 6.381 | 5.958 | 0.350 | −0.297 | 7, 4, 4 |
| Zn 51 | 8.167 | 4.689 | −5.474 | 0.340 | +0.072 | 4, 4, 4 |
| Zn 52 | 13.726 | 8.873 | −4.083 | 1.544 | −0.740 | 4, 3, 4 |
| Zn 53 | 8.393 | 12.079 | −2.635 | 0.075 | +0.023 | 4, 4, 4 |
| Zn 54 | 11.760 | 10.121 | −2.168 | held |  | 4, 4, 4 |
| Zn 55 | 9.423 | 3.150 | −1.893 | held |  | 4, 4, 4 |
| Zn 56 | 3.560 | 5.498 | −0.773 | held |  | 4, 4, 4 |
| Zn 57 | 1.733 | 2.845 | 1.246 | held |  | 4, 4, 4 |
| Zn 58 | 6.212 | 6.304 | 1.826 | held |  | 4, 4, 4 |
| Zn 59 | 15.283 | 10.607 | 4.174 | 0.212 | +0.136 | 4, 4, 4 |
| Zn 60 | 5.115 | 8.683 | 4.527 | 0.136 | +0.046 | 4, 4, 4 |
| Zn 61 | 2.674 | 1.451 | 4.790 | 0.200 | +0.035 | 4, 4, 4 |
| Zn 62 | 11.138 | 4.229 | 5.492 | 0.786 | −0.384 | 4, 3, 3 |
| Cs 63 | 11.207 | 11.963 | −6.195 | 0.365 | +0.149 | 9, 6, 5 |
| Cs 64 | 16.600 | 12.699 | −5.154 | 0.764 | +0.310 | 8, 6, 5 |
| Cs 65 | 3.481 | 6.744 | −4.752 | 0.370 | −0.071 | 7, 5, 6 |
| Cs 66 | 13.375 | 3.242 | −3.442 | 0.187 | −0.156 | 9, 8, 7 |
| Cs 67 | 8.356 | 7.291 | −2.234 | held |  | 8, 8, 7 |
| Cs 68 | 5.329 | 1.706 | −1.943 | held |  | 10, 10, 10 |
| Cs 69 | 4.906 | 10.271 | 0.603 | held |  | 9, 9, 9 |
| Cs 70 | 9.383 | 10.795 | 1.805 | held |  | 8, 8, 8 |
| Cs 71 | 10.082 | 5.110 | 1.826 | held |  | 7, 7, 7 |
| Cs 72 | 6.687 | 1.404 | 3.274 | 0.305 | +0.224 | 9, 8, 8 |
| Cs 73 | 15.368 | 5.705 | 4.738 | 0.329 | +0.324 | 8, 7, 8 |
| Cs 74 | 12.097 | 0.210 | 4.723 | 0.200 | +0.017 | 10, 8, 8 |
| Au 75 | 8.091 | 1.322 | −5.487 | 1.019 | −0.964 | 2, 1, 2 |
| Au 76 | 5.078 | 2.825 | −5.732 | 0.340 | −0.202 | 2, 2, 2 |
| Au 77 | 6.691 | 13.448 | −5.503 | 0.532 | +0.163 | 2, 2, 2 |
| Au 78 | 5.140 | 10.464 | −3.239 | 0.055 | +0.016 | 2, 2, 2 |
| Au 79 | 7.058 | 13.543 | 0.197 | held |  | 2, 2, 2 |
| Au 80 | 12.110 | 1.000 | 0.715 | held |  | 2, 2, 2 |
| Au 81 | 13.402 | 11.445 | 1.309 | held |  | 2, 2, 2 |
| Au 82 | 12.105 | 8.888 | 3.450 | 0.060 | +0.024 | 2, 2, 2 |
| Tl 83 | 14.850 | 13.331 | −0.956 | held |  | 7, 7, 7 |
| Tl 84 | 8.828 | 11.672 | 5.907 | 0.632 | +0.215 | 7, 5, 4 |

These are the cut slab's bonds that have an atom within 2 Å of the outermost ones, with the same pairs of atoms after relaxing.

| Bond | Count | Mean and range as cut (Å) | Relaxed (Å) |
| --- | --- | --- | --- |
| Au–Cl | 6 | 2.292 (2.27 to 2.31) | 2.279 (2.26 to 2.30) |
| Cs–Cl | 36 | 3.580 (3.37 to 3.94) | 3.659 (3.34 to 5.49) |
| K–Cl | 4 | 3.138 (3.09 to 3.22) | 3.057 (3.03 to 3.13) |
| Tl–Cl | 5 | 3.370 (3.06 to 3.86) | 3.349 (2.92 to 4.33) |
| Zn–Cl | 19 | 2.275 (2.18 to 2.40) | 2.255 (2.14 to 2.43) |

No surface stress is taken from this slab, since a held atom is under more than 0.5 eV/Å or has lost a neighbour.

By Tersoff and Hamann's rule, an STM's current follows the density of the states between the Fermi level and the bias, at the tip. The tip is set to follow the density that those states have on average 2.5 Å above the outermost atom, or 8 times their largest near 5 Å if that is more. From VASP's partial densities the program returned:

| States | Window on the slab's zero (eV) | Levels in it | Density followed (e/Å³) | Lowest and highest tip (Å) | Corrugation (Å) |
| --- | --- | --- | --- | --- | --- |
| filled | −3.28 to −2.77 | 4 | 6.67e−06 | −1.84 and 3.14 | at least 4.98 |
| empty | 0.49 to 1.00 | 2 | 3.41e−06 | −1.38 and 3.75 | at least 5.13 |

The tip is kept between −2.0 and 5 Å. An image that rests on few levels depends on the k-mesh. Narrow numerical spikes, at 1 grid point, were replaced by the median around them. A crystal with a gap would have to be doped, or be a thin film on a conductor, to be imaged.

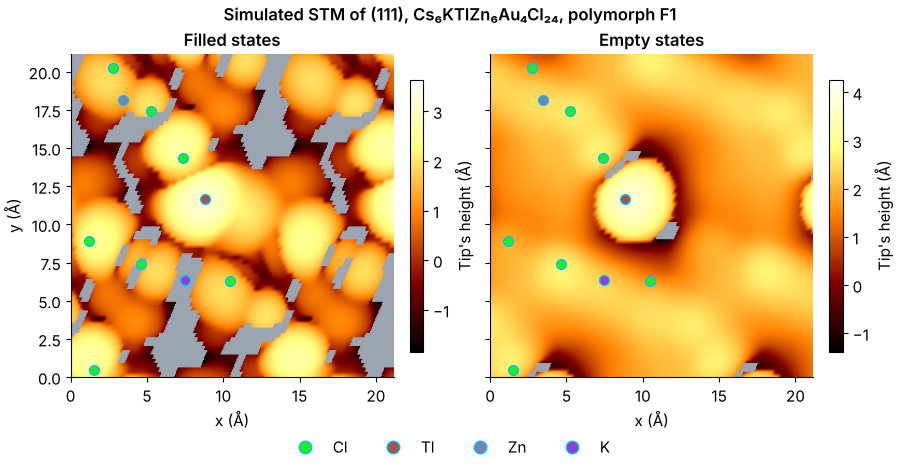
The (111) slab's upper side in a simulated constant-current STM, from its filled and empty states within 0.5 eV of the gap. Heights are from the outermost atom, and the atoms within 1.2 Å of that are marked in the left half. In the grey areas the tip came within 1.5 Å of an atom, or within 0.15 Å of its lowest allowed height, before it reached that current, and gaps of under about 1 Å between such areas are grey too.

### What the slabs give

| Face | DFT (J/m²) | PET-MAD (J/m²) | Ratio | 2γ in DFT (meV/Å²) |
| --- | --- | --- | --- | --- |
| (1 0 −1) | 0.214 | 0.212 | 1.01 | 26.7 |
| (001) | 0.226 | 0.213 | 1.06 | 28.2 |
| (111) | 0.237 | 0.240 | 0.99 | 29.6 |

The errors of (1 0 −1) in J/m² are 0.000 for further relaxation, 0.007 for the thickness and 0.000 for the mesh, which combine as √(0.000² + 0.007² + 0.000²) = 0.007. The errors of (001) in J/m² are 0.000 for further relaxation, 0.006 for the thickness and 0.000 for the mesh, which combine as √(0.000² + 0.006² + 0.000²) = 0.006. The errors of (111) in J/m² are 0.002 for further relaxation, 0.007 for the thickness and 0.000 for the mesh, which combine as √(0.002² + 0.007² + 0.000²) = 0.007. The mesh's was found on (001), and is taken for every face. The error bars cover further relaxation, the thickness and the mesh. They don't cover the functional's own error.

The least work that parts the crystal along (1 0 −1) is that of making two faces, 2γ = 0.427 J/m². A real crack takes more.

### Result

Of the 3 faces calculated in r²SCAN+rVV10, the lowest is (1 0 −1) at 0.21 ± 0.01 J/m², with Cs and Cl outermost. Its cut breaks 17 Cs–Cl bonds, 1 Zn–Cl bond and 2 Tl–Cl bonds in each surface cell. Making two such faces takes 2γ = 0.43 J/m², or 27 meV/Å². Next come (001) at 0.23 ± 0.01 and (111) at 0.24 ± 0.01 J/m². Within the error bars (1 0 −1) ties with (001). PET-MAD gives 0.21, 0.21 and 0.24 for these. The error bars cover further relaxation, the thickness and the mesh. They don't cover the functional's own error. In PET-MAD the 10 faces run from 0.21 to 0.27 J/m².

By PET-MAD's energies the equilibrium crystal has the most area on (001) (20% of its area), (1 0 −1) (14%) and (111) (12%), with a mean of 0.24 J/m².

### Limits

The faces are clean, in vacuum and at 0 K, and have the crystal's own composition. A rearrangement that one shake missed, a reconstruction in a larger cell, another termination or adsorbed molecules could lower them. The two sides of (1 0 −1) differ, so its energy is their mean. The two sides of (001) differ, so its energy is their mean. The two sides of (111) differ, so its energy is their mean. In PET-MAD an atom moves over 2 Å on (100), (0 1 −1), (1 −1 0) and (110), which may be a reaction. DFT didn't check that, and the ranking depends on it. Spin–orbit coupling is left out, though it is strong in Au and Tl.

On (001) the slab's unlike sides leave an electric field in its middle, so γ in DFT may change with the thickness by more than PET-MAD's test and the ± show.

Further known sources of error: the slab's atoms that were held still.

## Adsorption of small molecules on Cs₆KTlZn₆Au₄Cl₂₄, polymorph F1

### Set-up

The slabs are cut from polymorph F1, in its state F1-1, as DFT relaxed it. Its indices are those of the surface energies.

The adsorption energy is E = E_both − E_slab − E_molecule, which is negative where the molecule binds. It bears on how the crystal takes to air, and on its use as a sensor or a catalyst.

The face is (1 0 −1), on its best cut. It is the upper side of the (1 0 −1) slab, whose other side differs and isn't searched. It is in a slab of 84 atoms whose surface cell is 9.75 by 18.64 Å at 83.5°, with one molecule in it. The sites are searched in PET-MAD, an open machine-learned potential trained on r²SCAN, with the D3 dispersion correction added. In each try the molecule is turned at random, lowered at a random place until it touches, and relaxed together with 27 of the slab's atoms. Those over 4 Å under the top are held. Water is also started split, as OH and H. A molecule counts as split if its own bonds have changed. After each try the molecule is taken away and the face relaxed again. If that lies over 0.05 eV under the clean face, the molecule has also set off a change of the face, and E_slab is the changed face's energy. A try doesn't count if it gains over 6 eV, if it only swaps an H with the slab, or if the molecule or a piece of it ends over 4.5 Å from the slab.

### The search

PET-MAD returned −286.8432 eV for the clean slab, and the following for the molecules alone.

| Molecule | Energy (eV) | Bonds (Å) |
| --- | --- | --- |
| H₂O | −15.3019 | O–H 0.96, O–H 0.96 |
| CO₂ | −24.7570 | C–O 1.16, C–O 1.16 |
| CO | −16.0395 | O–C 1.13 |
| NH₃ | −20.7768 | N–H 1.01, N–H 1.01, N–H 1.01 |

#### H₂O

The contacts are the shortest distance from each of the molecule's elements to the slab, and name the molecule's atom first. The height is its mean above the face's outermost atom.

| Started | Ended | Energy (eV) | E_slab (eV) | Adsorption energy (eV) | Its bonds (Å) | Closest contacts (Å) | Height (Å) | Face's largest move (Å) | Counts |
| --- | --- | --- | --- | --- | --- | --- | --- | --- | --- |
| whole | whole | −302.7056 | −286.8432 | −0.561 | O–H 0.96, O–H 0.97 | H–Cl 2.44, O–Cs 3.12 | 0.05 | 0.32 | yes |
| split | whole | −302.6541 | −286.8432 | −0.509 | O–H 0.96, O–H 0.96 | H–Cl 2.41, O–Cs 3.15 | −0.06 | 0.16 | yes |
| whole | whole | −302.6528 | −286.8432 | −0.508 | O–H 0.96, O–H 0.97 | H–Cl 2.42, O–Cs 3.15 | −0.05 | 0.15 | yes |
| whole | whole | −302.6429 | −286.8432 | −0.498 | O–H 0.96, O–H 0.97 | H–Cl 2.43, O–Cs 3.09 | 1.25 | 0.20 | yes |
| whole | whole | −302.6422 | −286.8432 | −0.497 | O–H 0.96, O–H 0.97 | H–Cl 2.42, O–Cs 3.10 | 1.27 | 0.18 | yes |
| whole | whole | −302.6393 | −286.8432 | −0.494 | O–H 0.96, O–H 0.97 | H–Cl 2.28, O–Cs 3.08 | 1.76 | 0.17 | yes |
| split | whole | −302.6296 | −286.8432 | −0.484 | O–H 0.96, O–H 0.97 | H–Cl 2.25, O–Cl 3.12 | 0.83 | 0.29 | yes |
| split | whole | −302.6187 | −286.8432 | −0.474 | O–H 0.96, O–H 0.97 | H–Cl 2.49, O–Cs 3.09 | 0.93 | 0.13 | yes |
| whole | whole | −302.6177 | −286.8432 | −0.473 | O–H 0.96, O–H 0.97 | H–Cl 2.44, O–Cs 3.08 | 0.94 | 0.16 | yes |
| whole | whole | −302.6067 | −286.8432 | −0.462 | O–H 0.96, O–H 0.97 | H–Cl 2.24, O–Cl 3.12 | 0.75 | 0.13 | yes |
| whole | whole | −302.6058 | −286.8432 | −0.461 | O–H 0.96, O–H 0.97 | H–Cl 2.22, O–Cl 3.10 | 0.76 | 0.16 | yes |
| whole | whole | −302.6051 | −286.8432 | −0.460 | O–H 0.96, O–H 0.97 | H–Cl 2.25, O–Cs 3.05 | 2.46 | 0.21 | yes |
| split | whole | −302.6034 | −286.8432 | −0.458 | O–H 0.96, O–H 0.97 | H–Cl 2.24, O–Cl 3.10 | 0.77 | 0.17 | yes |
| split | whole | −302.5881 | −286.8432 | −0.443 | O–H 0.96, O–H 0.97 | H–Cl 2.29, O–Cl 3.17 | 0.42 | 0.31 | yes, though still falling |
| whole | whole | −302.5849 | −286.8432 | −0.440 | O–H 0.96, O–H 0.97 | H–Cl 2.42, O–Cs 3.17 | 1.18 | 0.22 | yes |
| whole | whole | −302.5833 | −286.8432 | −0.438 | O–H 0.96, O–H 0.97 | H–Cl 2.39, O–Tl 3.16 | 1.12 | 0.16 | yes |
| whole | whole | −302.5820 | −286.8432 | −0.437 | O–H 0.96, O–H 0.97 | H–Cl 2.33, O–Cs 3.10 | 1.36 | 0.22 | yes, though still falling |
| whole | whole | −302.5526 | −286.8432 | −0.407 | O–H 0.96, O–H 0.97 | H–Cl 2.23, O–Cl 3.10 | 1.31 | 0.18 | yes |
| split | whole | −302.4913 | −286.8432 | −0.346 | O–H 0.96, O–H 0.97 | H–Cl 2.28, O–Cs 3.03 | 1.81 | 0.25 | yes, though still falling |
| whole | whole | −302.4815 | −286.8432 | −0.336 | O–H 0.96, O–H 0.97 | H–Cl 2.32, O–Cs 3.05 | 1.97 | 0.18 | yes |
| split | whole | −302.0282 | −286.8432 | 0.117 | O–H 0.96, O–H 1.04 | H–Cl 1.77, O–Zn 2.01 | −1.36 | 1.70 | yes |
| split | whole | −301.8528 | −286.8432 | 0.292 | O–H 0.96, O–H 1.05 | H–Cl 1.77, O–Au 2.09 | 0.21 | 1.78 | yes |
| split | whole | −301.8492 | −286.8432 | 0.296 | O–H 0.96, O–H 1.05 | H–Cl 1.76, O–Au 2.09 | 0.17 | 1.83 | yes |
| split | split | −300.7708 | −286.8432 | 1.374 | O–H 0.96 | H–Cl 1.31, O–Au 2.01 | −0.18 | 2.42 | yes |
| split | split | −300.4811 | −286.8432 | 1.664 | O–H 0.96 | H–Cl 1.37, O–Tl 2.25 | −0.25 | 1.42 | yes |
| split | split | −300.3228 | −286.8432 | 1.822 | O–H 0.96 | H–Cl 1.52, O–Tl 2.32 | 0.18 | 0.97 | yes |
| split | split | −299.5326 | −286.8432 | 2.613 | O–H 0.96 | H–Au 1.55, O–Cs 2.81 | 0.41 | 0.86 | yes, though still falling |
| split | split | −298.7926 | −286.8432 | 3.353 | H–H 0.74 | O–Cl 1.69, H–Cl 2.91 | 0.14 | 0.96 | yes |

#### CO₂

| Started | Ended | Energy (eV) | E_slab (eV) | Adsorption energy (eV) | Its bonds (Å) | Closest contacts (Å) | Height (Å) | Face's largest move (Å) | Counts |
| --- | --- | --- | --- | --- | --- | --- | --- | --- | --- |
| whole | whole | −312.1267 | −286.8432 | −0.526 | C–O 1.16, C–O 1.16 | O–Cs 3.28, C–Cl 3.44 | 0.72 | 0.08 | yes |
| whole | whole | −312.0397 | −286.8432 | −0.439 | C–O 1.16, C–O 1.16 | C–Cl 3.24, O–Cs 3.30 | 0.71 | 0.17 | yes |
| whole | whole | −312.0346 | −286.8432 | −0.434 | C–O 1.16, C–O 1.16 | O–Cs 3.29, C–Cl 3.33 | 1.29 | 0.09 | yes |
| whole | whole | −312.0067 | −286.8432 | −0.407 | C–O 1.16, C–O 1.16 | O–Cs 3.22, C–Cl 3.52 | 2.27 | 0.08 | yes |
| whole | whole | −312.0056 | −286.8432 | −0.405 | C–O 1.16, C–O 1.16 | O–Cs 3.25, C–Cl 3.63 | 2.32 | 0.06 | yes |
| whole | whole | −311.9947 | −286.8432 | −0.395 | C–O 1.16, C–O 1.16 | O–Cs 3.24, C–Cl 3.66 | 2.47 | 0.14 | yes, though still falling |
| whole | whole | −311.9946 | −286.8432 | −0.394 | C–O 1.15, C–O 1.17 | O–Cs 3.31, C–Cl 3.33 | 0.88 | 0.12 | yes |
| whole | whole | −311.9646 | −286.8432 | −0.364 | C–O 1.16, C–O 1.16 | C–Au 3.31, O–Au 3.48 | 1.96 | 0.10 | yes |
| whole | whole | −311.9490 | −286.8432 | −0.349 | C–O 1.16, C–O 1.16 | O–Cs 3.18, C–Au 3.46 | 2.00 | 0.23 | yes |
| whole | whole | −311.9453 | −286.8432 | −0.345 | C–O 1.16, C–O 1.16 | C–Cl 3.17, O–Cs 3.24 | 2.47 | 0.09 | yes |
| whole | whole | −311.8547 | −286.8432 | −0.255 | C–O 1.16, C–O 1.16 | O–Cs 3.31, C–Cs 4.33 | 3.31 | 0.22 | yes |
| whole | whole | −311.8491 | −286.8432 | −0.249 | C–O 1.16, C–O 1.16 | O–Cs 3.34, C–Tl 3.78 | 2.57 | 0.08 | yes |
| whole | whole | −311.8488 | −286.8432 | −0.249 | C–O 1.16, C–O 1.16 | O–Cs 3.32, C–Tl 3.74 | 2.52 | 0.06 | yes |
| whole | whole | −311.8311 | −286.8432 | −0.231 | C–O 1.16, C–O 1.16 | O–Cs 3.23, C–Cs 4.31 | 2.91 | 0.14 | yes |

#### CO

| Started | Ended | Energy (eV) | E_slab (eV) | Adsorption energy (eV) | Its bonds (Å) | Closest contacts (Å) | Height (Å) | Face's largest move (Å) | Counts |
| --- | --- | --- | --- | --- | --- | --- | --- | --- | --- |
| whole | whole | −303.0908 | −286.8432 | −0.208 | O–C 1.12 | O–Cl 3.50, C–Cl 3.50 | 0.62 | 0.08 | yes |
| whole | whole | −303.0824 | −286.8432 | −0.200 | O–C 1.12 | O–Cl 3.41, C–Cl 3.43 | 0.55 | 0.08 | yes |
| whole | whole | −303.0814 | −286.8432 | −0.199 | O–C 1.13 | C–Au 3.18, O–Au 3.65 | 1.98 | 0.17 | yes |
| whole | whole | −303.0796 | −286.8432 | −0.197 | O–C 1.13 | C–Au 3.11, O–Au 3.58 | 1.90 | 0.10 | yes |
| whole | whole | −303.0638 | −286.8432 | −0.181 | O–C 1.13 | C–Cl 3.31, O–Cl 3.62 | 1.13 | 0.09 | yes |
| whole | whole | −303.0634 | −286.8432 | −0.181 | O–C 1.12 | C–Cl 3.29, O–Cl 3.64 | 1.40 | 0.10 | yes |
| whole | whole | −303.0538 | −286.8432 | −0.171 | O–C 1.13 | C–Au 3.19, O–Cl 3.71 | 1.99 | 0.13 | yes |
| whole | whole | −303.0525 | −286.8432 | −0.170 | O–C 1.13 | C–Cl 3.30, O–Cl 3.66 | 2.73 | 0.15 | yes |
| whole | whole | −303.0445 | −286.8432 | −0.162 | O–C 1.13 | C–Au 3.52, O–Cl 3.71 | 2.56 | 0.10 | yes |
| whole | whole | −303.0390 | −286.8432 | −0.156 | O–C 1.13 | C–Au 3.47, O–Au 3.72 | 2.16 | 0.08 | yes |
| whole | whole | −302.9838 | −286.8432 | −0.101 | O–C 1.12 | C–Cl 3.33, O–Cl 3.57 | 2.64 | 0.08 | yes |
| whole | whole | −302.9175 | −286.8432 | −0.035 | O–C 1.13 | C–Tl 3.75, O–Cs 3.82 | 2.48 | 0.10 | yes |
| whole | whole | −302.9170 | −286.8432 | −0.034 | O–C 1.13 | O–Cs 3.80, C–Tl 3.83 | 2.56 | 0.09 | yes |
| whole | whole | −302.8917 | −286.8432 | −0.009 | O–C 1.13 | O–Tl 4.15, C–Cs 4.18 | 2.75 | 0.07 | yes |

#### NH₃

| Started | Ended | Energy (eV) | E_slab (eV) | Adsorption energy (eV) | Its bonds (Å) | Closest contacts (Å) | Height (Å) | Face's largest move (Å) | Counts |
| --- | --- | --- | --- | --- | --- | --- | --- | --- | --- |
| whole | whole | −308.1319 | −286.8432 | −0.512 | N–H 1.01, N–H 1.01, N–H 1.01 | H–Cl 2.61, N–Cs 3.17 | 0.39 | 0.17 | yes |
| whole | whole | −308.1194 | −286.8432 | −0.499 | N–H 1.01, N–H 1.01, N–H 1.01 | H–Cl 2.72, N–Cs 3.23 | 0.47 | 0.16 | yes |
| whole | whole | −308.0602 | −286.8432 | −0.440 | N–H 1.01, N–H 1.01, N–H 1.01 | H–Cl 2.73, N–Cs 3.19 | 1.85 | 0.17 | yes |
| whole | whole | −308.0567 | −286.8432 | −0.437 | N–H 1.01, N–H 1.01, N–H 1.01 | H–Cl 2.86, N–Cs 3.24 | 1.84 | 0.17 | yes |
| whole | whole | −308.0559 | −286.8432 | −0.436 | N–H 1.01, N–H 1.01, N–H 1.02 | H–Cl 2.64, N–Cs 3.22 | 1.81 | 0.21 | yes |
| whole | whole | −308.0130 | −286.8432 | −0.393 | N–H 1.01, N–H 1.01, N–H 1.02 | H–Cl 2.55, N–Cs 3.22 | 1.71 | 0.14 | yes |
| whole | whole | −307.9716 | −286.8432 | −0.352 | N–H 1.01, N–H 1.01, N–H 1.01 | H–Cl 2.76, N–Tl 2.96 | 1.16 | 0.32 | yes |
| whole | whole | −307.8580 | −286.8432 | −0.238 | N–H 1.01, N–H 1.01, N–H 1.01 | H–Tl 3.13, N–Cs 3.32 | 2.17 | 0.13 | yes |
| whole | whole | −307.8414 | −286.8432 | −0.221 | N–H 1.01, N–H 1.01, N–H 1.01 | N–Cs 3.29, H–Cs 3.71 | 2.67 | 0.09 | yes |
| whole | whole | −307.8290 | −286.8432 | −0.209 | N–H 1.01, N–H 1.01, N–H 1.01 | H–Cl 2.60, N–Cl 3.60 | 2.88 | 0.10 | yes |
| whole | whole | −307.8220 | −286.8432 | −0.202 | N–H 1.01, N–H 1.01, N–H 1.01 | H–Cl 2.60, N–Cl 3.55 | 1.53 | 0.17 | yes |
| whole | whole | −307.7658 | −286.8432 | −0.146 | N–H 1.01, N–H 1.01, N–H 1.01 | H–Cl 2.81, N–Au 3.50 | 1.85 | 0.14 | yes |
| whole | whole | −307.7558 | −286.8432 | −0.136 | N–H 1.01, N–H 1.01, N–H 1.01 | H–Cl 2.60, N–Cl 3.61 | 2.67 | 0.07 | yes |
| whole | whole | −307.7167 | −286.8432 | −0.097 | N–H 1.01, N–H 1.01, N–H 1.01 | H–Au 3.03, N–Au 3.57 | 2.08 | 0.07 | yes |

For the most strongly bound try, H₂O, E = −302.7056 − (−286.8432) − (−15.3019) = −0.561 eV. The whole search took 7 minutes on a machine with 60 CPU cores.

### The check in DFT

These lowest tries are run as they are in r²SCAN+rVV10, with a dipole correction, a 600 eV cutoff and a 1×1×1 mesh. Forces remain, since DFT relaxes nothing here and the held atoms never moved. For the clean slab VASP printed:

```
       N       E                     dE             d eps       ncg     rms          rms(c)
DAV:   1    -0.133205280686E+04   -0.13321E+04   -0.18928E+01  1380   0.169E+01    0.122E+01
DAV:   2    -0.133192639034E+04    0.12642E+00   -0.17680E+00  1635   0.148E+01    0.799E+00
DAV:   3    -0.133193684865E+04   -0.10458E-01   -0.40484E-01  1770   0.495E+00    0.134E+00
DAV:   4    -0.133194188398E+04   -0.50353E-02   -0.10621E-01  1665   0.167E+00    0.698E-01
DAV:   5    -0.133193917156E+04    0.27124E-02   -0.16781E-02  1725   0.783E-01    0.478E-01
DAV:   6    -0.133193971623E+04   -0.54467E-03   -0.60910E-03  1740   0.447E-01    0.276E-01
DAV:   7    -0.133194016273E+04   -0.44650E-03   -0.21644E-03  1635   0.226E-01    0.814E-02
DAV:   8    -0.133194022067E+04   -0.57945E-04   -0.27238E-04  1005   0.134E-01
   1 F= -.13319402E+04 E0= -.13319402E+04  d E =-.588866E-27

  FREE ENERGIE OF THE ION-ELECTRON SYSTEM (eV)
  ---------------------------------------------------
  free  energy   TOTEN  =     -1331.94022067 eV

  energy  without entropy=    -1331.94022067  energy(sigma->0) =    -1331.94022067

 dipolmoment           0.000000      0.000000      0.616161 electrons x Angstroem
```

With H₂O:

```
       N       E                     dE             d eps       ncg     rms          rms(c)
DAV:   1    -0.134771283291E+04   -0.13477E+04   -0.19821E+01  1455   0.184E+01    0.121E+01
DAV:   2    -0.134754595656E+04    0.16688E+00   -0.19273E+00  1590   0.169E+01    0.811E+00
DAV:   3    -0.134756071121E+04   -0.14755E-01   -0.44494E-01  1755   0.519E+00    0.131E+00
DAV:   4    -0.134756381502E+04   -0.31038E-02   -0.10661E-01  1695   0.178E+00    0.682E-01
DAV:   5    -0.134756107577E+04    0.27392E-02   -0.20244E-02  1740   0.866E-01    0.425E-01
DAV:   6    -0.134756172456E+04   -0.64879E-03   -0.63403E-03  1680   0.467E-01    0.270E-01
DAV:   7    -0.134756206130E+04   -0.33674E-03   -0.15747E-03  1650   0.162E-01    0.852E-02
DAV:   8    -0.134756216908E+04   -0.10777E-03   -0.17732E-04   810   0.127E-01    0.551E-02
DAV:   9    -0.134756223683E+04   -0.67753E-04   -0.15361E-04   810   0.914E-02
   1 F= -.13475622E+04 E0= -.13475622E+04  d E =-.204563E-27

  FREE ENERGIE OF THE ION-ELECTRON SYSTEM (eV)
  ---------------------------------------------------
  free  energy   TOTEN  =     -1347.56223683 eV

  energy  without entropy=    -1347.56223683  energy(sigma->0) =    -1347.56223683

 dipolmoment           0.000000      0.000000      0.789453 electrons x Angstroem

 POSITION                                       TOTAL-FORCE (eV/Angst)
 -----------------------------------------------------------------------------------
     10.44822      8.59511     21.72510         0.063985      0.039851     -0.082404
      9.07200      9.13582     22.09323        -0.019647      0.045987     -0.024314
      9.69210      8.42074     22.29398        -0.066869     -0.069640      0.099551
     10.80875     14.06947      8.62158        -0.017761     -0.006251      0.001973
      4.26326     17.22364      9.11877        -0.029504      0.009743     -0.036732
      1.09370      3.39256      9.35411        -0.010089      0.016029     -0.002668
      3.20127      6.58401      9.90342        -0.033839      0.008433      0.012907
      7.53590     15.79147      9.99651         0.014634     -0.034837      0.014919
      3.26689     11.05850     10.08157         0.048152     -0.032636     -0.006222
     10.14758      8.93647      9.97783        -0.013910      0.025878     -0.031338
      7.97852     11.97622     10.35313        -0.007066     -0.030557     -0.032779
      6.44121      4.01365     10.80486         0.020110      0.018116     -0.011781
     10.72907     17.12833     10.89173         0.026214      0.007339     -0.018717
      6.82654      8.33781     10.96341        -0.016163     -0.005664     -0.006849
      3.66765     14.57240     11.61325        -0.005959     -0.008358     -0.065081
      9.77318      5.94552     11.90494         0.018405     -0.002792     -0.029211
      9.33002      2.23260     12.42246         0.004243      0.008855     -0.016302
      2.89612      3.74310     12.67488         0.002203      0.012143     -0.036036
      3.92176     17.94228     12.87190         0.099710      0.019468     -0.042821
      2.54889      8.16241     13.21236        -0.035187      0.037869     -0.037039
      9.14424     10.19425     13.35856        -0.019826      0.106564     -0.167784
      5.85631      1.43500     13.43302        -0.044794     -0.039513     -0.076423
     10.40172     14.37113     13.44257        -0.070346      0.024725     -0.049046
      5.83154     12.40339     13.46521         0.040527      0.117523     -0.046657
      7.35009      4.69717     14.30809        -0.045050      0.048769     -0.082102
      7.18905     15.96170     14.58479        -0.032811     -0.015772     -0.151249
      6.00151      8.02564     14.77470         0.014205      0.048242     -0.093571
      8.98774      1.91721     16.08834        -0.008859     -0.023700     -0.004155
      2.15867      5.24084     16.09249        -0.021666     -0.048723     -0.055330
      1.30874     10.09500     16.34676         0.139181      0.049882     -0.141348
      3.22101     13.09214     16.86454         0.074404     -0.010606     -0.057715
      5.43567      3.74243     16.96374         0.030077     -0.040759     -0.025317
      3.32465     17.55895     16.98163         0.010368     -0.050034     -0.156820
     10.19064     15.47137     17.00310         0.007494      0.008588      0.053579
      8.01091     18.46912     17.28025         0.071283     -0.073492      0.159428
      6.45910     10.55796     17.78423        -0.084401      0.046412     -0.105618
      8.70231      5.11285     17.81941        -0.037280     -0.043648      0.006624
      6.84739     14.86869     18.09895        -0.037811     -0.030274     -0.022489
      1.79975      2.47299     18.55882         0.012369      0.042408     -0.009189
      9.73738     12.42229     18.78117        -0.020429     -0.007479      0.016713
      9.31552      8.58879     18.95917        -0.036311     -0.013680      0.017358
      2.71111     10.24127     19.96041        -0.022770     -0.002704     -0.036116
      1.93334      5.80064     19.83950        -0.005391     -0.028051     -0.031954
      2.56430     14.53919     20.19866        -0.000995      0.001850     -0.046352
      9.22057     16.55936     20.39472        -0.025997      0.007594     -0.013180
      6.01686      7.61252     20.10266         0.016714     -0.007331      0.001187
      8.33331      2.25320     20.49212         0.040135      0.051918      0.046965
      3.81706      0.30607     20.50661         0.050774      0.049011     -0.026771
      7.44854     10.79903     21.34045         0.004172     -0.031102     -0.027410
      5.31590      3.98307     21.53617        -0.073769     -0.004268      0.046697
      6.01249     14.48507     21.91323        -0.007955      0.005845      0.004315
      4.85756      6.15813     12.58600         0.010575     -0.011824      0.006934
      4.95141     12.48126     19.72778         0.021362      0.033733      0.018944
      9.79668     15.23206     10.13233         0.007658     -0.046556      0.070191
      3.31905     16.72652     11.06470        -0.001004      0.000660      0.058321
      8.51935      9.90050     11.26817        -0.021868     -0.022591      0.007271
      1.73132      7.50397     11.26059         0.025047     -0.040804      0.015013
      0.99032      3.85607     11.52941         0.006611     -0.006426      0.020030
      7.22027      3.03865     12.68579        -0.024808      0.002149      0.032783
      7.67145      3.63115     16.38075        -0.029594     -0.029073      0.097400
      1.26629      4.59942     18.03687         0.036885     -0.019771      0.061146
      8.53602     16.48336     18.30587        -0.019886      0.015579      0.086628
      1.70246     13.93739     18.24321        -0.012313      0.022043      0.064151
     10.76598     10.32517     18.54295         0.013175      0.038396      0.072906
      7.20570      9.41424     19.56713         0.022667      0.016615      0.057299
      4.65026     13.76659      8.60704         0.010884      0.005020      0.050014
      8.54264      5.85282      8.78317         0.010307      0.001272      0.053702
      3.91723      1.39166     10.43762         0.005488     -0.024368      0.082674
      2.55811     11.59302     13.38689         0.094461     -0.152761      0.105500
     10.34421     17.70627     14.30349         0.004995      0.088105      0.125528
      9.38083      7.38882     15.23204         0.013031     -0.032743      0.067356
      2.88882      1.67798     15.44065         0.011191      0.043394      0.026989
      8.37604     12.64528     15.66887        -0.086756     -0.036803      0.148102
      3.98187      7.85457     17.48592        -0.099832      0.031002      0.087605
      2.60090     18.01936     20.22056        -0.011525     -0.004841      0.009444
      8.46829      5.71684     21.31889        -0.016802     -0.022215     -0.019933
      9.32250     13.52890     21.99024        -0.004477      0.043161      0.005402
      5.01084      9.72084     10.61379         0.000747      0.021093      0.033653
      9.15239     13.29755     11.86271        -0.018209     -0.015362      0.008534
      7.33053     15.78638     12.31225         0.018384      0.026122     -0.016711
      5.87447     10.20582     14.09106         0.001847     -0.081212     -0.009926
      5.05252     16.22330     17.59772         0.055564      0.006231      0.014559
      7.03930      1.22822     18.90950        -0.038567     -0.014898     -0.054562
      5.39949      3.73744     19.27499         0.037883      0.026502     -0.056793
      5.93278     16.65189     21.18991         0.023186     -0.047541     -0.052939
      4.23937     15.21506     14.57976        -0.005058     -0.010291      0.166605
      2.54281      3.08189     21.34772         0.001847      0.001834     -0.019146
 -----------------------------------------------------------------------------------
    total drift:                                0.050616     -0.015500     -0.079184
```

For H₂O alone:

```
  FREE ENERGIE OF THE ION-ELECTRON SYSTEM (eV)
  ---------------------------------------------------
  free  energy   TOTEN  =       -15.06444121 eV

  energy  without entropy=      -15.06444121  energy(sigma->0) =      -15.06444121
```

So E = −1347.5622 − (−1331.9402) − (−15.0644) = −0.558 eV, against PET-MAD's −0.561. The largest force on the molecule's atoms is 0.14 eV/Å.

With CO₂:

```
       N       E                     dE             d eps       ncg     rms          rms(c)
DAV:   1    -0.135768101303E+04   -0.13577E+04   -0.19523E+01  1455   0.171E+01    0.121E+01
DAV:   2    -0.135753336940E+04    0.14764E+00   -0.18200E+00  1680   0.151E+01    0.808E+00
DAV:   3    -0.135754518719E+04   -0.11818E-01   -0.43050E-01  1770   0.514E+00    0.126E+00
DAV:   4    -0.135754891206E+04   -0.37249E-02   -0.11328E-01  1710   0.176E+00    0.715E-01
DAV:   5    -0.135754599401E+04    0.29180E-02   -0.17705E-02  1800   0.784E-01    0.485E-01
DAV:   6    -0.135754654247E+04   -0.54846E-03   -0.62909E-03  1800   0.446E-01    0.290E-01
DAV:   7    -0.135754692264E+04   -0.38018E-03   -0.21590E-03  1695   0.205E-01    0.847E-02
DAV:   8    -0.135754699047E+04   -0.67829E-04   -0.25773E-04   945   0.147E-01
   1 F= -.13575470E+04 E0= -.13575470E+04  d E =-.231051E-36

  FREE ENERGIE OF THE ION-ELECTRON SYSTEM (eV)
  ---------------------------------------------------
  free  energy   TOTEN  =     -1357.54699047 eV

  energy  without entropy=    -1357.54699047  energy(sigma->0) =    -1357.54699047

 dipolmoment           0.000000      0.000000      0.628753 electrons x Angstroem

 POSITION                                       TOTAL-FORCE (eV/Angst)
 -----------------------------------------------------------------------------------
     10.00952      9.48682     22.69511        -0.055512      0.072651      0.009023
      9.70316      8.37090     22.65925        -0.077257     -0.314833     -0.046399
     10.32050     10.59977     22.77179         0.115372      0.254970     -0.017060
     10.80875     14.06947      8.62158        -0.016665     -0.004942      0.004984
      4.26326     17.22364      9.11877        -0.028951      0.011372     -0.033471
      1.09370      3.39256      9.35411        -0.009493      0.016317      0.003086
      3.20127      6.58401      9.90342        -0.034166      0.005970      0.016223
      7.53590     15.79147      9.99651         0.014383     -0.034668      0.018506
      3.26689     11.05850     10.08157         0.050360     -0.034273     -0.006527
     10.14758      8.93647      9.97783        -0.012452      0.022335     -0.029322
      7.97852     11.97622     10.35313        -0.005871     -0.029576     -0.028564
      6.44121      4.01365     10.80486         0.020485      0.017216     -0.006064
     10.72907     17.12833     10.89173         0.026706      0.008059     -0.017605
      6.82654      8.33781     10.96341        -0.019569     -0.004917     -0.007740
      3.66765     14.57240     11.61325        -0.006159     -0.006354     -0.066346
      9.77318      5.94552     11.90494         0.017491     -0.005314     -0.026405
      9.33002      2.23260     12.42246         0.002815      0.010575     -0.014858
      2.89612      3.74310     12.67488         0.002761      0.012078     -0.034141
      3.92176     17.94228     12.87190         0.099956      0.024507     -0.043230
      2.54889      8.16241     13.21236        -0.037831      0.033041     -0.039126
      9.14424     10.19425     13.35856        -0.019702      0.102665     -0.172026
      5.85631      1.43500     13.43302        -0.044942     -0.035628     -0.075616
     10.40172     14.37113     13.44257        -0.072007      0.024538     -0.053030
      5.83154     12.40339     13.46521         0.040156      0.116505     -0.049045
      7.35009      4.69717     14.30809        -0.044457      0.047509     -0.069695
      7.18905     15.96170     14.58479        -0.030764     -0.013590     -0.157142
      6.00151      8.02564     14.77470         0.016435      0.046345     -0.101855
      8.98774      1.91721     16.08834        -0.024711     -0.015896     -0.003022
      2.15867      5.24084     16.09249        -0.024142     -0.051061     -0.056283
      1.30874     10.09500     16.34676         0.038233     -0.009447     -0.033260
      3.22101     13.09214     16.86454         0.071766      0.019771     -0.078528
      5.43567      3.74243     16.96374         0.016140     -0.036421     -0.014279
      3.32465     17.55895     16.98163         0.004269     -0.049835     -0.155253
     10.19064     15.47137     17.00310         0.003047      0.031312      0.052491
      8.01091     18.46912     17.28025         0.069075     -0.038536      0.117679
      6.45910     10.55796     17.78423        -0.030429      0.051200     -0.152955
      8.70231      5.11285     17.81941        -0.039572     -0.013009     -0.030604
      6.85583     14.87753     18.09112        -0.030075     -0.026362      0.000118
      1.76945      2.47035     18.54627         0.019585      0.028649      0.011285
      9.75062     12.43642     18.79440        -0.006221     -0.002453      0.014575
      9.34826      8.72919     19.22077        -0.036080     -0.039850      0.023057
      2.87077     10.30176     19.83077        -0.030883     -0.008846     -0.001191
      1.91462      5.79044     19.84806         0.006963     -0.029699     -0.009365
      2.56333     14.58503     20.19168         0.003348     -0.002870     -0.024918
      9.21248     16.61253     20.39794        -0.025098      0.020278     -0.015318
      6.03209      7.66027     20.11963         0.016405     -0.030296      0.017988
      8.30943      2.25262     20.50848         0.049339      0.048719      0.052755
      3.83337      0.36978     20.40163         0.051013      0.051204     -0.009924
      7.21475     10.97948     21.35798         0.007030     -0.031387     -0.001357
      5.27878      3.99107     21.53603        -0.072803     -0.008457      0.035803
      5.97231     14.60188     21.94933        -0.025622      0.015050     -0.001552
      4.85756      6.15813     12.58600         0.008712     -0.007196      0.005150
      4.99123     12.57662     19.70178         0.003105      0.042240      0.014968
      9.79668     15.23206     10.13233         0.006867     -0.049935      0.072058
      3.31905     16.72652     11.06470        -0.000564     -0.003051      0.057953
      8.51935      9.90050     11.26817        -0.022293     -0.020317      0.012083
      1.73132      7.50397     11.26059         0.028063     -0.035863      0.014589
      0.99032      3.85607     11.52941         0.006629     -0.006242      0.015219
      7.22027      3.03865     12.68579        -0.025744     -0.002833      0.024116
      7.67145      3.63115     16.38075        -0.026667     -0.047051      0.071518
      1.27401      4.60319     18.03901         0.041573     -0.010844      0.024248
      8.54802     16.48963     18.30681        -0.022191     -0.009332      0.062327
      1.71240     13.94409     18.24961        -0.023035      0.014598      0.045815
     10.82153     10.35815     18.55568         0.008931      0.069892      0.052356
      7.16801      9.52194     19.64767         0.019456      0.011079      0.030666
      4.65026     13.76659      8.60704         0.010494      0.004003      0.052163
      8.54264      5.85282      8.78317         0.010054      0.002303      0.054676
      3.91723      1.39166     10.43762         0.005439     -0.025909      0.081490
      2.55811     11.59302     13.38689         0.094579     -0.153691      0.112612
     10.34421     17.70627     14.30349         0.004533      0.081793      0.123215
      9.38083      7.38882     15.23204         0.013579     -0.015181      0.063550
      2.88882      1.67798     15.44065         0.011857      0.036475      0.018683
      8.37604     12.64528     15.66887        -0.079573     -0.051968      0.176736
      3.98187      7.85457     17.48592        -0.055213      0.048202      0.106188
      2.59641     18.02915     20.21620        -0.004589     -0.004553      0.003566
      8.41419      5.65229     21.21693        -0.006316      0.024996     -0.000714
      9.26215     13.60176     21.98383         0.013195     -0.018829      0.011694
      5.01084      9.72084     10.61379        -0.001522      0.023200      0.027621
      9.15239     13.29755     11.86271        -0.021006     -0.020774      0.011063
      7.33053     15.78638     12.31225         0.015057      0.028671     -0.013544
      5.87447     10.20582     14.09106         0.003534     -0.079411     -0.007925
      5.05252     16.22330     17.59772         0.060998      0.020711      0.012661
      7.02160      1.23652     18.91417        -0.030670     -0.025492     -0.062647
      5.37678      3.73834     19.27468         0.042418      0.027887     -0.063722
      5.92633     16.74197     21.16092         0.026268     -0.068660     -0.042595
      4.23937     15.21506     14.57976        -0.007122     -0.019189      0.169831
      2.52468      3.02551     21.34218        -0.010534      0.025948     -0.032163
 -----------------------------------------------------------------------------------
    total drift:                                0.062305      0.006808     -0.072815
```

For CO₂ alone:

```
  FREE ENERGIE OF THE ION-ELECTRON SYSTEM (eV)
  ---------------------------------------------------
  free  energy   TOTEN  =       -25.19075556 eV

  energy  without entropy=      -25.19075556  energy(sigma->0) =      -25.19075556
```

So E = −1357.5470 − (−1331.9402) − (−25.1908) = −0.416 eV, against PET-MAD's −0.526. The largest force on the molecule's atoms is 0.33 eV/Å.

With NH₃:

```
       N       E                     dE             d eps       ncg     rms          rms(c)
DAV:   1    -0.135276915032E+04   -0.13528E+04   -0.19141E+01  1395   0.176E+01    0.122E+01
DAV:   2    -0.135263710547E+04    0.13204E+00   -0.18308E+00  1635   0.155E+01    0.788E+00
DAV:   3    -0.135264788265E+04   -0.10777E-01   -0.38982E-01  1725   0.499E+00    0.135E+00
DAV:   4    -0.135265304298E+04   -0.51603E-02   -0.10065E-01  1740   0.163E+00    0.692E-01
DAV:   5    -0.135265060601E+04    0.24370E-02   -0.15261E-02  1725   0.770E-01    0.469E-01
DAV:   6    -0.135265116166E+04   -0.55565E-03   -0.61112E-03  1740   0.463E-01    0.270E-01
DAV:   7    -0.135265158938E+04   -0.42772E-03   -0.17662E-03  1605   0.246E-01    0.827E-02
DAV:   8    -0.135265167056E+04   -0.81182E-04   -0.21908E-04   885   0.119E-01
   1 F= -.13526517E+04 E0= -.13526517E+04  d E =-.229060E-38

  FREE ENERGIE OF THE ION-ELECTRON SYSTEM (eV)
  ---------------------------------------------------
  free  energy   TOTEN  =     -1352.65167056 eV

  energy  without entropy=    -1352.65167056  energy(sigma->0) =    -1352.65167056

 dipolmoment           0.000000      0.000000      0.685253 electrons x Angstroem

 POSITION                                       TOTAL-FORCE (eV/Angst)
 -----------------------------------------------------------------------------------
      9.55070     10.38771     22.04053        -0.072085     -0.066286     -0.065477
      1.42325     10.50437     21.93512         0.095463     -0.055645     -0.090100
     10.46287     10.22361     23.37065         0.041184     -0.092118      0.147021
     10.37452     10.74618     22.51136        -0.035247      0.208458      0.006283
     10.80875     14.06947      8.62158        -0.016859     -0.004295      0.006391
      4.26326     17.22364      9.11877        -0.029481      0.011344     -0.032837
      1.09370      3.39256      9.35411        -0.009399      0.017492      0.005443
      3.20127      6.58401      9.90342        -0.035352      0.007083      0.017911
      7.53590     15.79147      9.99651         0.016382     -0.035530      0.019344
      3.26689     11.05850     10.08157         0.051650     -0.035603     -0.005912
     10.14758      8.93647      9.97783        -0.010255      0.021118     -0.027451
      7.97852     11.97622     10.35313        -0.004663     -0.030707     -0.026692
      6.44121      4.01365     10.80486         0.022059      0.017364     -0.005118
     10.72907     17.12833     10.89173         0.027790      0.006507     -0.018531
      6.82654      8.33781     10.96341        -0.020119     -0.003134     -0.007016
      3.66765     14.57240     11.61325        -0.006156     -0.005418     -0.068175
      9.77318      5.94552     11.90494         0.019596     -0.005006     -0.026331
      9.33002      2.23260     12.42246         0.003401      0.014386     -0.015923
      2.89612      3.74310     12.67488         0.001148      0.013646     -0.034919
      3.92176     17.94228     12.87190         0.100498      0.023948     -0.045744
      2.54889      8.16241     13.21236        -0.038163      0.032886     -0.038434
      9.14424     10.19425     13.35856        -0.019846      0.101961     -0.171755
      5.85631      1.43500     13.43302        -0.042600     -0.032368     -0.077694
     10.40172     14.37113     13.44257        -0.072714      0.022645     -0.055717
      5.83154     12.40339     13.46521         0.041661      0.114003     -0.049117
      7.35009      4.69717     14.30809        -0.043145      0.047220     -0.068180
      7.18905     15.96170     14.58479        -0.031786     -0.014670     -0.158437
      6.00151      8.02564     14.77470         0.016975      0.046547     -0.102581
      8.98774      1.91721     16.08834        -0.019336     -0.008267     -0.003345
      2.15867      5.24084     16.09249        -0.021258     -0.047940     -0.059835
      1.30874     10.09500     16.34676        -0.006465     -0.025417      0.047777
      3.22101     13.09214     16.86454         0.037447      0.029749     -0.071120
      5.43567      3.74243     16.96374         0.018703     -0.035093     -0.030141
      3.32465     17.55895     16.98163         0.008105     -0.051915     -0.168178
     10.19064     15.47137     17.00310         0.021238     -0.003053      0.047633
      8.01091     18.46912     17.28025         0.058600     -0.030941      0.101138
      6.45910     10.55796     17.78423        -0.017749      0.050914     -0.180360
      8.70231      5.11285     17.81941        -0.038053     -0.013058     -0.049848
      6.85431     14.88594     18.10659        -0.017535     -0.038081     -0.010565
      1.77620      2.46908     18.54934         0.021770      0.026999     -0.008788
      9.74146     12.43459     18.82791         0.023721      0.009885     -0.012070
      9.35916      8.76703     19.34261        -0.044122      0.010275     -0.027261
      2.90723     10.31193     19.79215        -0.040613      0.005028     -0.051391
      1.88928      5.78559     19.85748         0.010202     -0.035300     -0.043586
      2.55001     14.59028     20.19293        -0.004340     -0.001022     -0.048473
      9.19891     16.63782     20.39798        -0.020200      0.035566     -0.016997
      6.04816      7.65819     20.13249        -0.008214     -0.011641     -0.019795
      8.32744      2.25172     20.49800         0.027121      0.040424      0.036364
      3.84115      0.40757     20.45318         0.054986      0.031061     -0.025260
      7.09770     11.01432     21.36876         0.004763     -0.003023     -0.028194
      5.24750      3.95190     21.53436        -0.058529     -0.000080      0.042467
      5.90395     14.63975     21.99402        -0.028136      0.003785     -0.015500
      4.85756      6.15813     12.58600         0.010935     -0.007482      0.004022
      4.98445     12.63811     19.68727         0.012687      0.023452      0.022662
      9.79668     15.23206     10.13233         0.006788     -0.049740      0.072881
      3.31905     16.72652     11.06470        -0.000150     -0.002754      0.058782
      8.51935      9.90050     11.26817        -0.023559     -0.018078      0.010440
      1.73132      7.50397     11.26059         0.028120     -0.035917      0.011654
      0.99032      3.85607     11.52941         0.006892     -0.007934      0.014470
      7.22027      3.03865     12.68579        -0.026832     -0.005806      0.023531
      7.67145      3.63115     16.38075        -0.034753     -0.054052      0.072507
      1.27475      4.59711     18.03442         0.044363     -0.001049      0.067459
      8.55862     16.48944     18.30473        -0.048658      0.004636      0.085194
      1.70616     13.93263     18.25532        -0.029330      0.000488      0.063356
     10.81391     10.36679     18.55766         0.006109      0.051249      0.089436
      7.14607      9.55272     19.66576        -0.005219     -0.023936      0.095567
      4.65026     13.76659      8.60704         0.010877      0.004824      0.052270
      8.54264      5.85282      8.78317         0.010472      0.002311      0.054134
      3.91723      1.39166     10.43762         0.005696     -0.026619      0.081733
      2.55811     11.59302     13.38689         0.096635     -0.150569      0.111597
     10.34421     17.70627     14.30349         0.004188      0.080563      0.125498
      9.38083      7.38882     15.23204         0.011276     -0.017401      0.055400
      2.88882      1.67798     15.44065         0.014477      0.032266      0.019053
      8.37604     12.64528     15.66887        -0.075130     -0.047214      0.207948
      3.98187      7.85457     17.48592        -0.032629      0.040392      0.121086
      2.59727     18.01530     20.21489         0.004229     -0.004939      0.017676
      8.38126      5.60806     21.19680        -0.011462      0.014171     -0.003199
      9.21118     13.65908     22.07785         0.027440     -0.031373     -0.000148
      5.01084      9.72084     10.61379        -0.000218      0.024077      0.028723
      9.15239     13.29755     11.86271        -0.021025     -0.019921      0.011866
      7.33053     15.78638     12.31225         0.016393      0.026326     -0.013175
      5.87447     10.20582     14.09106         0.004340     -0.077418     -0.008124
      5.05252     16.22330     17.59772         0.048792      0.037893      0.014091
      7.03134      1.23616     18.90543        -0.023021     -0.011458     -0.032109
      5.36134      3.71546     19.27297         0.048489      0.031069     -0.064847
      5.90501     16.77636     21.20695         0.020625     -0.043608     -0.049416
      4.23937     15.21506     14.57976        -0.007517     -0.018325      0.174580
      2.48065      3.02024     21.35213        -0.012366      0.017190     -0.011519
 -----------------------------------------------------------------------------------
    total drift:                                0.027281     -0.007814     -0.046453
```

For NH₃ alone:

```
  FREE ENERGIE OF THE ION-ELECTRON SYSTEM (eV)
  ---------------------------------------------------
  free  energy   TOTEN  =       -20.19720939 eV

  energy  without entropy=      -20.19720939  energy(sigma->0) =      -20.19720939
```

So E = −1352.6517 − (−1331.9402) − (−20.1972) = −0.514 eV, against PET-MAD's −0.512. The largest force on the molecule's atoms is 0.21 eV/Å.

### Result

| Molecule | PET-MAD (eV) | DFT at that geometry, where checked (eV) | Closest contacts (Å) |
| --- | --- | --- | --- |
| H₂O | −0.56 | −0.56 | H–Cl 2.44, O–Cs 3.12 |
| CO₂ | −0.53 | −0.42 | O–Cs 3.28, C–Cl 3.44 |
| NH₃ | −0.51 | −0.51 | H–Cl 2.61, N–Cs 3.17 |
| CO | −0.21 |  | O–Cl 3.50, C–Cl 3.50 |
| H₂O, split | 1.37 |  | H–Cl 1.31, O–Au 2.01 |

DFT differs from PET-MAD by 0.00, +0.11 and 0.00 eV. The largest in size, 0.11 eV, is taken as PET-MAD's error bar for the molecules that were checked.

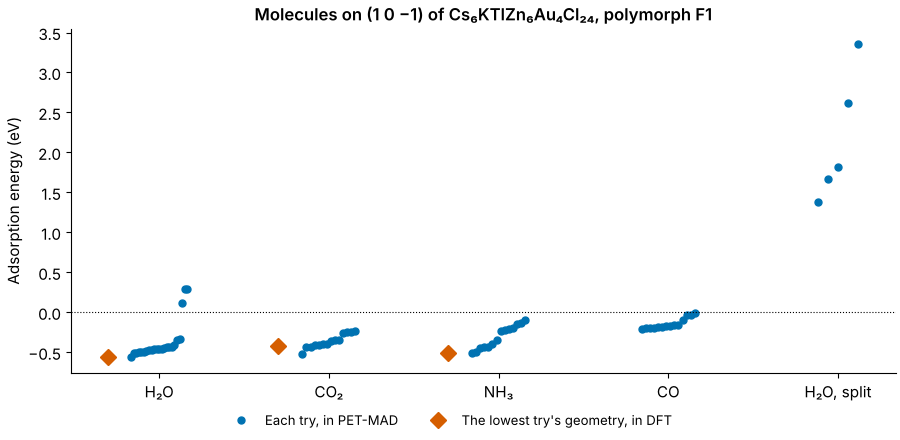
The adsorption energy at the end of each try that counts. Below zero the molecule is bound.

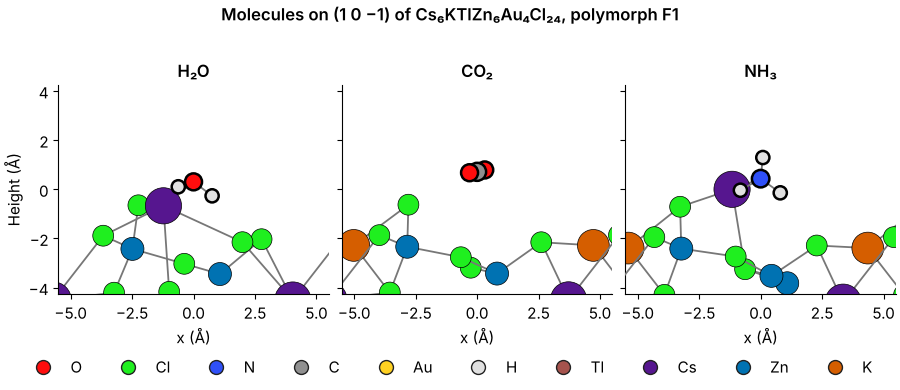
The geometries of the most strongly bound molecules in PET-MAD, seen along y, with a slice of the slab 7.2 Å deep. The molecule's atoms have heavy outlines and are drawn in front, and heights are from the face's outermost atom, which can lie outside the slice.

### Limits

These are static energies at 0 K for one molecule in each cell, with no zero-point energy or entropy. No barrier to splitting was calculated, and a search from random starts can miss the lowest site. Molecules with a spin, such as O₂, were left out, as PET-MAD has none. CO₂ was only started straight, and its lowest try stayed nearly so. Bent and bonded to the face, it might bind far more strongly. Under H₂O, split, an atom of the face moves 2.4 Å. Spin–orbit coupling is left out, though it is strong in Au and Tl.
